# Simulated properties of Ta5Sb4As5Se8N18, polymorph F1

The nominal charges in Ta5Sb4As5Se8N18 are Ta +5, Sb +5, As +5, Se -2 and N -3. A structure search gave the polymorphs and their orderings their names. “The learned potential” is the interatomic potential of that search. PET-MAD and PET-OMat are open learned potentials, and are named wherever they're used. Our DFT code, like VASP, is a plane-wave DFT code. These logs supplement a report on the compound, whose other calculations supply the inputs that aren't derived here.

F1-1, one ordering of polymorph F1, as partly relaxed in r²SCAN+rVV10 with no U, in fractional coordinates:
P1; a 3.563, b 11.622, c 21.603, α 96.2, β 93.7, γ 98.8
Ta 0.156 0.951 0.812
Ta 0.500 0.630 0.825
Ta 0.874 0.440 0.745
Ta 0.343 0.302 0.844
Ta 0.723 0.134 0.751
Sb 0.324 0.010 0.162
Sb 0.225 0.215 0.652
Sb 0.067 0.616 0.021
Sb 0.987 0.405 0.083
As 0.730 0.948 0.005
As 0.315 0.084 0.048
As 0.659 0.656 0.207
As 0.728 0.024 0.903
As 0.084 0.509 0.199
Se 0.343 0.452 0.652
Se 0.915 0.161 0.204
Se 0.476 0.506 0.925
Se 0.125 0.985 0.691
Se 0.102 0.780 0.893
Se 0.844 0.235 0.931
Se 0.561 0.803 0.759
Se 0.658 0.730 0.106
N 0.485 0.007 0.358
N 0.992 0.700 0.614
N 0.559 0.512 0.476
N 0.826 0.302 0.798
N 0.540 0.313 0.334
N 0.314 0.949 0.319
N 0.970 0.604 0.782
N 0.196 0.166 0.473
N 0.397 0.449 0.792
N 0.071 0.228 0.447
N 0.681 0.919 0.493
N 0.191 0.674 0.359
N 0.105 0.704 0.405
N 0.621 0.957 0.539
N 0.602 0.408 0.334
N 0.690 0.451 0.503
N 0.117 0.717 0.570
N 0.245 0.131 0.809
Ta has 5 to 7 Se/N at 1.95–2.78 Å; Sb has 2 to 6 Se at 2.57–4.13 Å (uncounted ones from 3.53, among them N); As has 0 or 1 Se at 2.43 Å; N–N contacts of 1.10 Å; As–As contacts of 2.44–2.48 Å.
By those neighbours, the Ta polyhedra share corners and edges with one another and form sheets; the Sb polyhedra share corners, edges and faces with one another and form isolated groups and chains; no two As share an anion. All the bonds between cations and anions together form isolated groups and sheets.

A calculation below may use another cell or other axes, or relax the structure again.

## Elastic constants of Ta5Sb4As5Se8N18, polymorph F1

The elastic tensor says how hard the crystal is to deform in each way, and so whether it is mechanically stable, how stiff a polycrystal or a film of it would be, and how fast sound travels in it. It is found here by straining the cell a little, relaxing the atoms and reading the stress.

The values are for this polymorph's structure F1-1.

### The set-up

The calculations are in VASP, with the projector augmented-wave method, plane waves up to 600 eV and r²SCAN+rVV10. The cell has 40 atoms, and its k-mesh is 12×4×2, centred on Γ. Since it is treated as a metal, as this cell has no gap at rest in this functional without spin polarisation, the levels are filled by linear tetrahedra, without Blöchl's correction and ignoring SIGMA, and the strains are twice the usual ones. Both lessen the swing of the shear constants with the mesh. There is no spin polarisation or spin–orbit coupling. Every distorted cell keeps that mesh and the same Fourier grids, of which the finer is 54×180×320, so that the errors of the grids cancel between cells. VASP calculates one fixed geometry at a time, which is called a point, and a quasi-Newton optimiser outside it moves the atoms between points, with a first guess at the curvatures that it corrects as it goes. The first point of a run starts from rough orbitals in PBE.

These settings move the minimum a little, so the cell was relaxed again, from where an earlier relaxation had ended, and then the atoms alone. The points' volumes were 875.93, 860.46, 875.64, 875.64, 860.15, 860.15, 875.63, 876.00, 876.00, 860.38, 875.80, 875.43, 875.08, 874.98, 874.77, 873.85, 873.85, 858.70, 873.22, 873.45, 873.38, 873.38, 873.38, 873.38, 873.38, 873.38, 873.38, 873.38, 873.38, 873.38, 873.38, 873.38, 873.38, 873.38 and 873.38 Å³. A soft crystal's stress depends strongly on where its atoms sit, so the limit on forces is 3 meV/Å, or 6 after eight points. A relaxation that never meets its limits ends by calculating its best geometry again. VASP's input for the last of these points was:

```
ENCUT = 600
PREC = Normal
LASPH = True
GGA_COMPAT = False
LMAXMIX = 6
LREAL = False
ISIF = 2
ALGO = Normal
EDIFF = 2e-06
NELM = 100
NELMIN = 14
NBANDS = 205
ISMEAR = -4
SIGMA = 0.03
NGXF = 54
NGYF = 180
NGZF = 320
NGX = 24
NGY = 72
NGZ = 144
AMIX = 0.4
AMIX_MAG = 0.6
BMIX_MAG = 0.3
AMIN = 0.1
METAGGA = R2SCAN
LUSE_VDW = True
IVDW_NL = 2
BPARAM = 11.95
CPARAM = 0.0093
```

The run was last resumed at point 17, which starts the electrons afresh. There they settled in these cycles, whose columns are the step, the energy in eV, its change, the change of the band energy, the number of evaluations, and the residuals of the orbitals and of the density:

```
DAV:   1    -0.715815247227E+03   -0.71582E+03   -0.11686E+01 38370   0.182E+01    0.802E+01
DAV:   2    -0.715753715933E+03    0.61531E-01   -0.11086E+00 39885   0.615E+00    0.519E+01
DAV:   3    -0.715826385407E+03   -0.72669E-01   -0.68413E-01 38325   0.533E+00    0.348E+00
DAV:   4    -0.715746953662E+03    0.79432E-01   -0.34582E-01 39285   0.341E+00    0.106E+00
DAV:   5    -0.715751133455E+03   -0.41798E-02   -0.50919E-02 39345   0.885E-01    0.618E-01
DAV:   6    -0.715750808656E+03    0.32480E-03   -0.10210E-02 42945   0.455E-01    0.295E-01
DAV:   7    -0.715750624676E+03    0.18398E-03   -0.23062E-03 35130   0.194E-01    0.193E-01
DAV:   8    -0.715750600378E+03    0.24298E-04   -0.48290E-04 42570   0.140E-01    0.628E-02
DAV:   9    -0.715750595557E+03    0.48204E-05   -0.15695E-04 36210   0.417E-02    0.221E-02
DAV:  10    -0.715750592928E+03    0.26294E-05   -0.28374E-05 34455   0.286E-02    0.160E-02
DAV:  11    -0.715750591804E+03    0.11241E-05   -0.50954E-06 20925   0.147E-02
```

For each point the next listing has VASP's last cycle, its energy in eV and its stress, and then the largest force. The stress is in kbar, in the order xx, yy, zz, xy, yz, zx, and is positive in compression. Below, stresses are multiplied by −0.1, to be in GPa and positive in tension, and are put in the order xx, yy, zz, yz, xz, xy.

```
point 1
DAV:  15    -0.715724398275E+03   -0.14303E-05   -0.11792E-05 19272   0.243E-02
   1 F= -.71572440E+03 E0= -.71572440E+03  d E =0.000000E+00
  in kB      -2.26798    -1.29663    -1.06414     0.06128     0.64337    -0.06578
  largest force 351.8 meV/Å
point 2
DAV:  12    -0.715708775640E+03    0.82877E-06   -0.10028E-05 22104   0.228E-02
   1 F= -.71570878E+03 E0= -.71570878E+03  d E =0.000000E+00
  in kB       1.78972     2.81788     2.31520     0.03254     0.63563    -0.21486
  largest force 350.8 meV/Å
point 3
DAV:  13    -0.715741114294E+03    0.12432E-05   -0.12411E-05 23064   0.263E-02
   1 F= -.71574111E+03 E0= -.71574111E+03  d E =0.000000E+00
  in kB      -1.07725    -1.06353    -1.71922    -0.00411    -0.03222    -0.02289
  largest force 291.7 meV/Å
point 4
DAV:  14    -0.715741111722E+03   -0.14424E-05   -0.12235E-05 20320   0.213E-02
   1 F= -.71574111E+03 E0= -.71574111E+03  d E =0.000000E+00
  in kB      -1.11208    -1.09900    -1.79679    -0.00329    -0.03335    -0.02375
  largest force 291.7 meV/Å
point 5
DAV:  11    -0.715724948046E+03    0.15251E-05   -0.19501E-05 28328   0.270E-02
   1 F= -.71572495E+03 E0= -.71572495E+03  d E =0.000000E+00
  in kB       3.02740     3.05149     1.68228    -0.00605    -0.10598    -0.14223
  largest force 293.1 meV/Å
point 6
DAV:  14    -0.715724944495E+03   -0.81245E-06   -0.13127E-05 19584   0.246E-02
   1 F= -.71572494E+03 E0= -.71572494E+03  d E =0.000000E+00
  in kB       2.95338     2.97632     1.64576    -0.00687    -0.10761    -0.14118
  largest force 294.0 meV/Å
point 7
DAV:  13    -0.715740184041E+03    0.12674E-05   -0.92220E-06 20720   0.239E-02
   1 F= -.71574018E+03 E0= -.71574018E+03  d E =0.000000E+00
  in kB      -1.03110    -0.93176    -1.22399     0.00126    -0.03210    -0.12453
  largest force 291.4 meV/Å
point 8
DAV:  11    -0.715744554125E+03   -0.61527E-06   -0.93679E-06 18984   0.222E-02
   1 F= -.71574455E+03 E0= -.71574455E+03  d E =0.000000E+00
  in kB      -1.48053    -1.34838    -1.32303     0.01751     0.14501    -0.07357
  largest force 226.5 meV/Å
point 9
DAV:  14    -0.715744552523E+03   -0.79130E-06   -0.12995E-05 18976   0.207E-02
   1 F= -.71574455E+03 E0= -.71574455E+03  d E =0.000000E+00
  in kB      -1.48946    -1.36468    -1.35302     0.01800     0.14645    -0.07846
  largest force 224.5 meV/Å
point 10
DAV:  12    -0.715729999143E+03    0.19208E-05   -0.96904E-06 23288   0.243E-02
   1 F= -.71573000E+03 E0= -.71573000E+03  d E =0.000000E+00
  in kB       2.58355     2.74130     1.75714    -0.00947     0.07636    -0.19279
  largest force 195.4 meV/Å
point 11
DAV:  13    -0.715745400780E+03    0.17750E-05   -0.60561E-06 20680   0.210E-02
   1 F= -.71574540E+03 E0= -.71574540E+03  d E =0.000000E+00
  in kB      -1.56378    -1.62288    -2.18133     0.00165    -0.13297    -0.03204
  largest force 203.3 meV/Å
point 12
DAV:   9    -0.715749565741E+03   -0.78524E-06   -0.12887E-05 23088   0.287E-02
   1 F= -.71574957E+03 E0= -.71574957E+03  d E =0.000000E+00
  in kB      -1.42678    -1.43222    -1.44951    -0.00249     0.02763    -0.03131
  largest force 16.4 meV/Å
point 13
DAV:   9    -0.715749721720E+03   -0.29885E-06   -0.20309E-06 17400   0.248E-02
   1 F= -.71574972E+03 E0= -.71574972E+03  d E =0.000000E+00
  in kB      -1.44815    -1.45998    -1.61707     0.00718     0.00202    -0.01991
  largest force 19.9 meV/Å
point 14
DAV:   7    -0.715750107167E+03    0.79096E-06   -0.12237E-05 26104   0.309E-02
   1 F= -.71575011E+03 E0= -.71575011E+03  d E =0.000000E+00
  in kB      -1.47880    -1.45374    -1.69346     0.00271    -0.03789    -0.00581
  largest force 33.7 meV/Å
point 15
DAV:   9    -0.715750712524E+03   -0.20227E-06   -0.39119E-06 20544   0.220E-02
   1 F= -.71575071E+03 E0= -.71575071E+03  d E =0.000000E+00
  in kB      -1.67171    -1.70434    -1.88097    -0.02225    -0.09625    -0.01129
  largest force 131.2 meV/Å
point 16
DAV:   9    -0.715750588601E+03   -0.45318E-06   -0.79959E-06 21640   0.226E-02
   1 F= -.71575059E+03 E0= -.71575059E+03  d E =0.000000E+00
  in kB      -1.89576    -1.97245    -2.40618    -0.04191    -0.25891    -0.03100
  largest force 350.9 meV/Å
point 17
DAV:  11    -0.715750591804E+03    0.11241E-05   -0.50954E-06 20925   0.147E-02
   1 F= -.71575059E+03 E0= -.71575059E+03  d E =0.000000E+00
  in kB      -1.87830    -1.94739    -2.41439    -0.04355    -0.24465    -0.04786
  largest force 349.5 meV/Å
point 18
DAV:  12    -0.715737323889E+03    0.54196E-06   -0.18053E-06 18135   0.169E-02
   1 F= -.71573732E+03 E0= -.71573732E+03  d E =0.000000E+00
  in kB       2.00127     1.90606     0.86750    -0.07865    -0.29994    -0.13385
  largest force 317.6 meV/Å
point 19
DAV:  11    -0.715751504035E+03    0.37104E-06   -0.29487E-06 19020   0.116E-02
   1 F= -.71575150E+03 E0= -.71575150E+03  d E =0.000000E+00
  in kB      -1.64326    -1.71579    -1.69826     0.00069    -0.00749     0.00170
  largest force 28.6 meV/Å
point 20
DAV:   8    -0.715751703768E+03    0.11605E-05   -0.43547E-06 22395   0.155E-02
   1 F= -.71575170E+03 E0= -.71575170E+03  d E =0.000000E+00
  in kB      -1.41342    -1.34303    -1.33429     0.00771     0.06249     0.00348
  largest force 62.6 meV/Å
point 21
DAV:   7    -0.715751753870E+03   -0.16626E-05   -0.75454E-06 25020   0.185E-02
   1 F= -.71575175E+03 E0= -.71575175E+03  d E =0.000000E+00
  in kB      -1.46630    -1.44539    -1.46895     0.00661     0.01783    -0.00312
  largest force 12.0 meV/Å
point 22
DAV:   5    -0.715751754530E+03    0.32232E-08   -0.37994E-07 14535   0.103E-02
   1 F= -.71575175E+03 E0= -.71575175E+03  d E =0.000000E+00
  in kB      -1.44387    -1.42492    -1.44498     0.00627     0.01844    -0.00360
  largest force 11.9 meV/Å
point 23
DAV:   7    -0.715751804898E+03    0.97026E-06   -0.75832E-06 25935   0.159E-02
   1 F= -.71575180E+03 E0= -.71575180E+03  d E =0.000000E+00
  in kB      -1.46327    -1.42912    -1.56299    -0.00580     0.01807    -0.05333
  largest force 8.1 meV/Å
point 24
DAV:  14    -0.715739613272E+03   -0.57260E-06   -0.59834E-06 23880   0.144E-02
   1 F= -.71573961E+03 E0= -.71573961E+03  d E =0.000000E+00
  in kB      -2.19862    -2.04678    -3.87184    -0.12378    -0.06485    -0.61663
  largest force 260.9 meV/Å
point 25
DAV:  12    -0.715751728696E+03    0.84348E-06   -0.52354E-06 22620   0.167E-02
   1 F= -.71575173E+03 E0= -.71575173E+03  d E =0.000000E+00
  in kB      -1.55199    -1.54616    -1.83704    -0.02601     0.02812    -0.13338
  largest force 19.6 meV/Å
point 26
DAV:  14    -0.715751088043E+03   -0.32109E-07   -0.30670E-07 15465   0.873E-03
   1 F= -.71575109E+03 E0= -.71575109E+03  d E =0.000000E+00
  in kB      -1.58515    -1.54633    -1.97812    -0.02114     0.13743    -0.19218
  largest force 44.2 meV/Å
point 27
DAV:  14    -0.715751768183E+03   -0.94427E-07   -0.40678E-07 15480   0.103E-02
   1 F= -.71575177E+03 E0= -.71575177E+03  d E =0.000000E+00
  in kB      -1.53963    -1.51633    -1.78649    -0.01103     0.09867    -0.10956
  largest force 20.6 meV/Å
point 28
DAV:  14    -0.715751766993E+03   -0.33368E-07   -0.32269E-07 14430   0.922E-03
   1 F= -.71575177E+03 E0= -.71575177E+03  d E =0.000000E+00
  in kB      -1.50805    -1.54880    -1.75913    -0.00486     0.15696    -0.11197
  largest force 45.2 meV/Å
point 29
DAV:  14    -0.715751950293E+03   -0.34917E-07   -0.35582E-07 12975   0.839E-03
   1 F= -.71575195E+03 E0= -.71575195E+03  d E =0.000000E+00
  in kB      -1.49568    -1.50796    -1.68852     0.00122     0.11848    -0.09898
  largest force 40.1 meV/Å
point 30
DAV:  14    -0.715751997090E+03   -0.29228E-07   -0.24459E-07 13110   0.721E-03
   1 F= -.71575200E+03 E0= -.71575200E+03  d E =0.000000E+00
  in kB      -1.50122    -1.51273    -1.72371    -0.00503     0.16373    -0.14612
  largest force 18.8 meV/Å
point 31
DAV:  14    -0.715752087976E+03   -0.15592E-07   -0.20614E-07 13410   0.724E-03
   1 F= -.71575209E+03 E0= -.71575209E+03  d E =0.000000E+00
  in kB      -1.47330    -1.49613    -1.68392    -0.00167     0.18231    -0.09966
  largest force 6.9 meV/Å
point 32
DAV:  14    -0.715752186140E+03   -0.19267E-07   -0.12008E-07 14040   0.594E-03
   1 F= -.71575219E+03 E0= -.71575219E+03  d E =0.000000E+00
  in kB      -1.50332    -1.50871    -1.75451     0.00031     0.13288    -0.08249
  largest force 19.8 meV/Å
point 33
DAV:  14    -0.715752198645E+03   -0.22592E-07   -0.22356E-07 14985   0.698E-03
   1 F= -.71575220E+03 E0= -.71575220E+03  d E =0.000000E+00
  in kB      -1.53095    -1.55897    -1.86217     0.00225     0.09958    -0.05709
  largest force 47.2 meV/Å
point 34
DAV:  14    -0.715752223660E+03   -0.31410E-07   -0.21157E-07 13140   0.701E-03
   1 F= -.71575222E+03 E0= -.71575222E+03  d E =0.000000E+00
  in kB      -1.50362    -1.52828    -1.79130     0.00257     0.11096    -0.07188
  largest force 4.4 meV/Å
point 35
DAV:  14    -0.715752223753E+03   -0.56534E-08   -0.77233E-08 13140   0.421E-03
   1 F= -.71575222E+03 E0= -.71575222E+03  d E =0.000000E+00
  in kB      -1.50563    -1.53126    -1.79379     0.00349     0.11029    -0.07191
  largest force 4.1 meV/Å
```

The last point's cell, and its atoms' positions in Å and forces in eV/Å, follow. The atoms are in the order 18 N, 5 As, 8 Se, 4 Sb and 5 Ta.

```
  volume of cell :      873.38
      direct lattice vectors                 reciprocal lattice vectors
     3.557629235  0.000243786 -0.007275171     0.281132120  0.043213698  0.023969552
    -1.769831966 11.492889165  0.037813297     0.000014914  0.086979035  0.010207696
    -1.435605912 -2.506035453 21.355843485     0.000095745 -0.000139286  0.046815683

 POSITION                                       TOTAL-FORCE (eV/Angst)
 -----------------------------------------------------------------------------------
      1.23431     -0.78697      7.55418        -0.001828      0.001160     -0.000153
      1.38273      6.53632     13.12111         0.000147     -0.000418      0.000966
      0.43223      4.70917     10.21277         0.000011     -0.002475      0.001696
      1.23811      1.47452     17.04256        -0.000186      0.000055     -0.001066
      0.91149      2.74419      7.14232         0.000016      0.001144     -0.001889
     -1.06901     10.05328      6.88884         0.001763     -0.000035     -0.000485
      1.23909      4.98136     16.70744         0.000143     -0.000031     -0.000105
     -0.23823      0.69701     10.06426        -0.000251      0.000144      0.000001
     -0.53992      3.18349     16.89935        -0.000366      0.001200      0.000028
     -0.76677      1.49710      9.53079        -0.000388     -0.000416      0.002852
      0.10723      9.33739     10.54634        -0.001163      0.002489      0.001983
     -0.94468      6.77027      7.74361        -0.002568     -0.000182      0.002572
     -1.44600      7.11287      8.65776         0.001590      0.000182     -0.003630
     -0.29415      9.66174     11.51504         0.001346     -0.001447      0.000097
      0.99858      3.83860      7.16617        -0.000387     -0.001160     -0.001621
      0.96439      3.89730     10.72490        -0.000907      0.000265     -0.001277
     -1.68959      6.82883     12.18793         0.000044     -0.000026      0.000424
     -0.54081     -0.50635     17.27419        -0.000284      0.000474     -0.000342
      0.91023     10.86878      0.14812        -0.000207     -0.000023      0.000382
      0.90322      0.83070      1.03387         0.000192     -0.000638      0.000615
      0.91341      6.98865      4.47649        -0.000419     -0.001478      0.000301
      1.24076     -1.99039     19.28014        -0.001990     -0.000010      0.000050
     -0.86495      5.32527      4.29492        -0.000024     -0.000884     -0.000222
     -0.54492      3.56645     13.90420        -0.000979      0.000102     -0.000149
      2.68820      1.36479      4.33644        -0.001667      0.001216     -0.000430
     -0.53435      3.48785     19.76068         0.000124      0.000032     -0.000487
     -2.31714      9.60034     14.77562        -0.000647      0.000124     -0.000471
     -2.31144      6.72839     19.08982        -0.000567      0.000118      0.000778
      1.24328      0.37303     19.88210        -0.000472      0.000405     -0.001068
     -0.53630      7.33722     16.22622        -0.000993     -0.000633      0.000044
      0.90894      8.12892      2.32417         0.000758     -0.002532      0.000133
      0.90766     -0.27598      3.48512         0.000583     -0.000695      0.001539
     -0.54892      0.85207     13.88766         0.002088     -0.000329     -0.003500
     -0.87446      7.01791      0.53457         0.001006     -0.002100     -0.000410
      2.68565      4.43932      1.80345         0.001325      0.000741      0.000007
     -2.31234      8.90184     17.36957         0.002587      0.001174      0.000019
     -0.53810      5.17168     17.64213         0.000372      0.002441      0.001540
      1.23689      3.20242     15.90700         0.000559      0.001590     -0.000244
     -0.53872      1.38630     18.02966         0.000217     -0.000521      0.000753
      1.23503     -0.33890     16.04633         0.001421      0.000975      0.000768
 -----------------------------------------------------------------------------------
    total drift:                               -0.006472      0.016650     -0.005140
```

This is the unstrained structure of polymorph F1. Reduced by its symmetry, with the conventional cell in Å and degrees and one atom of each site, it is:

```
P1; a 3.558, b 11.628, c 21.550, α 95.8, β 93.9, γ 98.8
Ta 0.151 0.952 0.812
Ta 0.495 0.630 0.825
Ta 0.867 0.441 0.744
Ta 0.341 0.305 0.844
Ta 0.717 0.134 0.751
Sb 0.327 0.012 0.163
Sb 0.215 0.216 0.650
Sb 0.070 0.616 0.024
Sb 0.990 0.405 0.084
As 0.729 0.947 0.006
As 0.315 0.083 0.048
As 0.666 0.654 0.209
As 0.725 0.024 0.903
As 0.090 0.507 0.200
Se 0.334 0.452 0.650
Se 0.919 0.163 0.203
Se 0.474 0.505 0.925
Se 0.118 0.986 0.690
Se 0.099 0.780 0.893
Se 0.842 0.235 0.931
Se 0.555 0.804 0.759
Se 0.663 0.731 0.108
N 0.494 0.009 0.354
N 0.986 0.702 0.613
N 0.570 0.514 0.478
N 0.820 0.302 0.798
N 0.546 0.312 0.334
N 0.299 0.945 0.321
N 0.964 0.604 0.782
N 0.204 0.163 0.471
N 0.391 0.449 0.791
N 0.078 0.227 0.446
N 0.686 0.920 0.492
N 0.213 0.668 0.361
N 0.108 0.707 0.404
N 0.611 0.958 0.538
N 0.618 0.407 0.335
N 0.697 0.448 0.502
N 0.112 0.718 0.569
N 0.240 0.132 0.809
Ta has 5 to 7 Se/N at 1.95–2.77 Å; Sb has 2 to 6 Se at 2.57–4.14 Å; As has 0 or 1 Se at 2.44 Å; N–N contacts of 1.10 Å; As–As contacts of 2.44–2.48 Å.
```

Tensors and directions refer to the frame that has x along a. In it the conventional cell's vectors, in Å, are:

```
a = 3.5576 0.0002 -0.0073
b = -1.7698 11.4929 0.0378
c = -1.4356 -2.5060 21.3558
```

### The strained cells

Hooke's law in Voigt's notation is σ = C ε, where the indices 1 to 6 stand for xx, yy, zz, yz, xz and xy, and a shear is the engineering strain, twice the tensor's entry. The symmetry of this cell leaves 21 independent constants. Each strain gives six stresses, and 6 strains fix them all. Each is taken with both signs, and half the difference of the two stresses is used, which cancels the stress at rest and the term of second order. In each run the first point has the atoms carried along by the strain, and the later ones relax them at a fixed cell. The last geometry is calculated again, from its own orbitals, since the stress settles later than the energy. The forces' change between such repeats is their noise, and can take them a little over the limit.

Strain 1 is ε₄ = 3%.

```
point 1
DAV:  11    -0.715603407051E+03    0.17976E-05   -0.42335E-06 22185   0.145E-02
   1 F= -.71560341E+03 E0= -.71560341E+03  d E =0.000000E+00
  in kB      -3.45071     0.96640    -3.55906    -2.88444   -18.35036     1.42098
  largest force 1910.5 meV/Å
point 2
DAV:  16    -0.715736763185E+03   -0.73894E-06   -0.74918E-06 21600   0.151E-02
   1 F= -.71573676E+03 E0= -.71573676E+03  d E =0.000000E+00
  in kB      -1.05362     0.23220    -0.34403    -0.40977    -1.35732     0.05239
  largest force 215.2 meV/Å
point 3
DAV:  10    -0.715743473211E+03   -0.36026E-06   -0.34492E-06 21090   0.163E-02
   1 F= -.71574347E+03 E0= -.71574347E+03  d E =0.000000E+00
  in kB      -1.50614    -1.03483    -1.49068     0.12425    -1.02743    -0.26049
  largest force 127.4 meV/Å
point 4
DAV:   8    -0.715745550699E+03   -0.77249E-06   -0.13305E-05 27345   0.223E-02
   1 F= -.71574555E+03 E0= -.71574555E+03  d E =0.000000E+00
  in kB      -1.58781    -1.36852    -1.64953    -0.02071    -1.10188    -0.12482
  largest force 46.1 meV/Å
point 5
DAV:  14    -0.715746227818E+03   -0.55959E-07   -0.40182E-07 15360   0.865E-03
   1 F= -.71574623E+03 E0= -.71574623E+03  d E =0.000000E+00
  in kB      -1.62538    -1.36064    -1.69903    -0.04544    -1.09154    -0.15187
  largest force 107.8 meV/Å
point 6
DAV:  14    -0.715746762078E+03   -0.43139E-07   -0.36537E-07 15360   0.911E-03
   1 F= -.71574676E+03 E0= -.71574676E+03  d E =0.000000E+00
  in kB      -1.59483    -1.30721    -1.66460    -0.04863    -0.96654     0.04613
  largest force 171.1 meV/Å
point 7
DAV:  14    -0.715747189332E+03   -0.15847E-07   -0.34069E-07 15300   0.821E-03
   1 F= -.71574719E+03 E0= -.71574719E+03  d E =0.000000E+00
  in kB      -1.54601    -1.34254    -1.64865    -0.01700    -0.76450     0.12476
  largest force 185.4 meV/Å
point 8
DAV:  14    -0.715747547593E+03   -0.16284E-07   -0.21322E-07 15180   0.734E-03
   1 F= -.71574755E+03 E0= -.71574755E+03  d E =0.000000E+00
  in kB      -1.44440    -1.30921    -1.27787    -0.11505    -0.62825    -0.08358
  largest force 70.7 meV/Å
point 9
DAV:  14    -0.715748043449E+03   -0.34604E-07   -0.32942E-07 15270   0.882E-03
   1 F= -.71574804E+03 E0= -.71574804E+03  d E =0.000000E+00
  in kB      -1.53793    -1.36377    -1.46113    -0.08143    -0.79879    -0.07804
  largest force 46.9 meV/Å
point 10
DAV:  14    -0.715747259995E+03   -0.72701E-07   -0.66880E-07 15570   0.975E-03
   1 F= -.71574726E+03 E0= -.71574726E+03  d E =0.000000E+00
  in kB      -1.76895    -1.59293    -2.03660     0.06320    -1.09281     0.07089
  largest force 252.6 meV/Å
point 11
DAV:  14    -0.715748336630E+03   -0.63505E-07   -0.50443E-07 15525   0.836E-03
   1 F= -.71574834E+03 E0= -.71574834E+03  d E =0.000000E+00
  in kB      -1.55338    -1.33110    -1.40089    -0.08297    -0.71699    -0.11553
  largest force 33.3 meV/Å
point 12
DAV:  14    -0.715748217662E+03   -0.40651E-07   -0.30021E-07 15495   0.881E-03
   1 F= -.71574822E+03 E0= -.71574822E+03  d E =0.000000E+00
  in kB      -1.67939    -1.56999    -1.89818     0.02478    -0.84077     0.19176
  largest force 269.7 meV/Å
point 13
DAV:  14    -0.715748505289E+03   -0.17855E-07   -0.14745E-07 14235   0.575E-03
   1 F= -.71574851E+03 E0= -.71574851E+03  d E =0.000000E+00
  in kB      -1.54686    -1.31630    -1.43174    -0.07132    -0.68864    -0.05201
  largest force 36.7 meV/Å
point 14
DAV:  14    -0.715748579018E+03   -0.16575E-07   -0.20678E-07 13335   0.789E-03
   1 F= -.71574858E+03 E0= -.71574858E+03  d E =0.000000E+00
  in kB      -1.53176    -1.34809    -1.43178    -0.06305    -0.64949    -0.06121
  largest force 19.2 meV/Å
point 15
DAV:  14    -0.715748633506E+03   -0.15774E-07   -0.21111E-07 14430   0.710E-03
   1 F= -.71574863E+03 E0= -.71574863E+03  d E =0.000000E+00
  in kB      -1.57892    -1.39305    -1.56650    -0.05627    -0.69351    -0.04992
  largest force 32.8 meV/Å
point 16
DAV:  14    -0.715748701940E+03   -0.25851E-07   -0.23324E-07 14895   0.737E-03
   1 F= -.71574870E+03 E0= -.71574870E+03  d E =0.000000E+00
  in kB      -1.60194    -1.40917    -1.60787    -0.04510    -0.68967    -0.02200
  largest force 73.2 meV/Å
point 17
DAV:  14    -0.715748743170E+03   -0.36016E-07   -0.26269E-07 14175   0.792E-03
   1 F= -.71574874E+03 E0= -.71574874E+03  d E =0.000000E+00
  in kB      -1.59531    -1.36183    -1.51132    -0.04867    -0.73186    -0.06828
  largest force 75.6 meV/Å
point 18
DAV:  14    -0.715748797963E+03   -0.71523E-08   -0.12951E-07 13545   0.563E-03
   1 F= -.71574880E+03 E0= -.71574880E+03  d E =0.000000E+00
  in kB      -1.51022    -1.28643    -1.30403    -0.09007    -0.67333    -0.15123
  largest force 54.6 meV/Å
point 19
DAV:  14    -0.715748797978E+03   -0.15381E-07   -0.89920E-08 12960   0.438E-03
   1 F= -.71574880E+03 E0= -.71574880E+03  d E =0.000000E+00
  in kB      -1.50824    -1.28370    -1.30129    -0.09042    -0.67376    -0.15077
  largest force 54.9 meV/Å
point 20
DAV:  14    -0.715748796901E+03   -0.14617E-07   -0.38416E-06 19470   0.168E-02
   1 F= -.71574880E+03 E0= -.71574880E+03  d E =0.000000E+00
  in kB      -1.52745    -1.30027    -1.32438    -0.09025    -0.67137    -0.15171
  largest force 56.0 meV/Å
point 21
DAV:  14    -0.715748706580E+03   -0.36089E-07   -0.27612E-07 15015   0.819E-03
   1 F= -.71574871E+03 E0= -.71574871E+03  d E =0.000000E+00
  in kB      -1.59555    -1.43138    -1.60565    -0.08019    -0.65923    -0.01755
  largest force 16.0 meV/Å
point 22
DAV:  14    -0.715748240208E+03   -0.34313E-07   -0.21912E-07 15300   0.755E-03
   1 F= -.71574824E+03 E0= -.71574824E+03  d E =0.000000E+00
  in kB      -1.67122    -1.57252    -1.86294    -0.08497    -0.63725    -0.13683
  largest force 57.3 meV/Å
point 23
DAV:  14    -0.715748820152E+03   -0.40825E-07   -0.31038E-07 15030   0.872E-03
   1 F= -.71574882E+03 E0= -.71574882E+03  d E =0.000000E+00
  in kB      -1.56136    -1.42406    -1.52838    -0.08038    -0.64890    -0.06434
  largest force 11.2 meV/Å
point 24
DAV:  14    -0.715748837558E+03   -0.19994E-07   -0.23542E-07 13515   0.762E-03
   1 F= -.71574884E+03 E0= -.71574884E+03  d E =0.000000E+00
  in kB      -1.53536    -1.40729    -1.46671    -0.06795    -0.64257    -0.11483
  largest force 17.4 meV/Å
point 25
DAV:  14    -0.715748902561E+03   -0.14326E-07   -0.16198E-07 13050   0.704E-03
   1 F= -.71574890E+03 E0= -.71574890E+03  d E =0.000000E+00
  in kB      -1.53446    -1.38339    -1.40575    -0.07788    -0.64708    -0.10310
  largest force 10.4 meV/Å
point 26
DAV:  14    -0.715748883917E+03   -0.17513E-07   -0.39490E-07 13440   0.969E-03
   1 F= -.71574888E+03 E0= -.71574888E+03  d E =0.000000E+00
  in kB      -1.55763    -1.43731    -1.51448    -0.08432    -0.63027    -0.02143
  largest force 13.5 meV/Å
point 27
DAV:  14    -0.715748925077E+03   -0.12413E-07   -0.22544E-07 13110   0.779E-03
   1 F= -.71574893E+03 E0= -.71574893E+03  d E =0.000000E+00
  in kB      -1.54082    -1.40426    -1.45291    -0.08356    -0.63951    -0.05371
  largest force 5.7 meV/Å
point 28
DAV:  14    -0.715748925239E+03   -0.35929E-07   -0.79174E-08 12930   0.409E-03
   1 F= -.71574893E+03 E0= -.71574893E+03  d E =0.000000E+00
  in kB      -1.54517    -1.40795    -1.45799    -0.08345    -0.63944    -0.05391
  largest force 4.1 meV/Å
```

The last point's cell, positions and forces are:

```
  volume of cell :      873.18
      direct lattice vectors                 reciprocal lattice vectors
     3.557629200  0.000134700 -0.007271500     0.281132122  0.042863800  0.023326595
    -1.769832000 11.493456400  0.210206600     0.000014913  0.086845459  0.008905014
    -1.435605900 -2.185697800 21.318253000     0.000095745 -0.000841711  0.046828308

 POSITION                                       TOTAL-FORCE (eV/Angst)
 -----------------------------------------------------------------------------------
      1.19836     -0.68319      7.61159        -0.000091     -0.000196      0.000041
      1.33418      6.89195     13.22281        -0.000398      0.002655     -0.002846
      0.52829      4.84813     10.28485         0.000741      0.000653     -0.000098
      1.24126      1.79233     17.05937         0.000199      0.000495     -0.000354
      0.90170      2.73647      7.12335        -0.000086      0.001621      0.001741
     -1.08418     10.16367      7.09807        -0.000458     -0.000639      0.000265
      1.24207      5.30559     16.78095         0.000196      0.000620      0.001197
     -0.24568      0.87096     10.09036         0.000105     -0.000567      0.000689
     -0.53682      3.50500     16.94605         0.000143      0.000499      0.000115
     -0.78332      1.65387      9.54086        -0.000460     -0.000267     -0.000574
      0.09424      9.52490     10.76654         0.000223     -0.000176     -0.001473
     -0.96521      6.76180      7.84733        -0.001513     -0.001408      0.003007
     -1.42447      7.29097      8.69203         0.001555      0.000484     -0.002289
     -0.31262      9.92137     11.70567        -0.000712     -0.000347      0.001401
      0.98773      3.82600      7.22930        -0.001034     -0.001783     -0.002038
      1.01699      4.01171     10.80086        -0.000931     -0.000488      0.000526
     -1.74942      7.06216     12.25433         0.000115     -0.001535      0.002460
     -0.53772     -0.19104     17.26197         0.000215      0.000162     -0.000019
      0.91357     10.81024      0.31000         0.000018      0.000429     -0.000022
      0.90673      0.76241      1.03793        -0.000305     -0.000647      0.000310
      0.91631      6.88652      4.56813        -0.002225      0.000466      0.000419
      1.24271     -1.70280     19.24658        -0.000233      0.000188     -0.000767
     -0.86235      5.22616      4.36890         0.002385     -0.000080     -0.000085
     -0.54118      3.92711     13.95775        -0.000212     -0.000527      0.000237
      2.69207      1.27554      4.34029         0.000028     -0.000747      0.000590
     -0.53092      3.76738     19.81031        -0.000213     -0.000175     -0.000095
     -2.31324      9.94950     14.91646        -0.000103      0.000406     -0.000215
     -2.30894      7.01919     19.18862        -0.000100     -0.000014     -0.000068
      1.24608      0.65188     19.88293         0.000079      0.000164     -0.000706
     -0.53452      7.66876     16.33523        -0.000029      0.000024     -0.000386
      0.91284      8.05109      2.43034        -0.000062      0.000899      0.000117
     -0.85779     11.13223      3.69111         0.000383     -0.003829      0.000330
     -0.54486      1.21096     13.89611         0.000487     -0.001167      0.000436
     -0.87022      6.95549      0.63008         0.000478      0.001466     -0.000156
      2.69113      4.36266      1.86976         0.001013      0.003323     -0.002234
     -2.30972      9.21695     17.50055        -0.000176      0.001035      0.000399
     -0.53504      5.48264     17.71842         0.000070      0.001266      0.000292
      1.23997      3.53894     15.95400         0.000465      0.000054      0.000586
     -0.53555      1.69019     18.04606         0.000100     -0.001285     -0.001233
      1.23837     -0.00721     16.03716         0.000343     -0.001036      0.000500
 -----------------------------------------------------------------------------------
    total drift:                                0.000933      0.004719      0.001745
```

Strain 1 reversed is ε₄ = −3%.

```
point 1
DAV:  20    -0.715601158375E+03    0.10354E-05   -0.12477E-05 24780   0.229E-02
   1 F= -.71560116E+03 E0= -.71560116E+03  d E =0.000000E+00
  in kB       1.48576    -2.40006     1.76131     2.76850    18.31072    -1.50215
  largest force 2059.9 meV/Å
point 2
DAV:  20    -0.715733663215E+03   -0.11754E-06   -0.85520E-07 17130   0.101E-02
   1 F= -.71573366E+03 E0= -.71573366E+03  d E =0.000000E+00
  in kB      -1.39055    -1.30070    -1.19713     0.21571     1.73398    -0.09007
  largest force 235.9 meV/Å
point 3
DAV:  10    -0.715738621344E+03   -0.23894E-06   -0.26598E-06 19815   0.134E-02
   1 F= -.71573862E+03 E0= -.71573862E+03  d E =0.000000E+00
  in kB      -1.13889    -1.80215    -1.60214    -0.07628     1.23440     0.22065
  largest force 116.6 meV/Å
point 4
DAV:   9    -0.715739808181E+03   -0.12097E-06   -0.53190E-06 23205   0.181E-02
   1 F= -.71573981E+03 E0= -.71573981E+03  d E =0.000000E+00
  in kB      -1.37313    -1.74050    -1.88880    -0.00771     1.40023     0.22777
  largest force 80.1 meV/Å
point 5
DAV:  14    -0.715741294545E+03   -0.47876E-08   -0.37622E-07 15765   0.992E-03
   1 F= -.71574129E+03 E0= -.71574129E+03  d E =0.000000E+00
  in kB      -1.45567    -1.56030    -1.84683     0.10360     1.45523     0.14617
  largest force 77.6 meV/Å
point 6
DAV:  14    -0.715741897625E+03   -0.17848E-07   -0.42237E-07 15150   0.988E-03
   1 F= -.71574190E+03 E0= -.71574190E+03  d E =0.000000E+00
  in kB      -1.37099    -1.68715    -1.78776     0.08856     1.32431     0.15911
  largest force 43.0 meV/Å
point 7
DAV:  14    -0.715742257378E+03   -0.75634E-07   -0.39938E-07 15195   0.981E-03
   1 F= -.71574226E+03 E0= -.71574226E+03  d E =0.000000E+00
  in kB      -1.36267    -1.73290    -1.79083     0.06708     1.11850     0.18748
  largest force 32.2 meV/Å
point 8
DAV:  14    -0.715742867015E+03   -0.19056E-07   -0.26390E-07 15270   0.771E-03
   1 F= -.71574287E+03 E0= -.71574287E+03  d E =0.000000E+00
  in kB      -1.38875    -1.74010    -1.92650     0.08886     1.11212     0.20651
  largest force 59.4 meV/Å
point 9
DAV:  14    -0.715742956856E+03   -0.36773E-07   -0.38860E-07 15660   0.924E-03
   1 F= -.71574296E+03 E0= -.71574296E+03  d E =0.000000E+00
  in kB      -1.70831    -2.00737    -2.74995     0.17317     0.88722     0.46669
  largest force 256.0 meV/Å
point 10
DAV:  14    -0.715743718889E+03   -0.27598E-07   -0.35047E-07 15255   0.903E-03
   1 F= -.71574372E+03 E0= -.71574372E+03  d E =0.000000E+00
  in kB      -1.36324    -1.36226    -1.71227     0.16564     0.88498     0.04234
  largest force 147.2 meV/Å
point 11
DAV:  14    -0.715743942254E+03   -0.43023E-07   -0.38893E-07 15525   0.925E-03
   1 F= -.71574394E+03 E0= -.71574394E+03  d E =0.000000E+00
  in kB      -1.32514    -1.26598    -1.61585     0.05914     1.05793     0.07159
  largest force 104.1 meV/Å
point 12
DAV:  14    -0.715744163391E+03   -0.31599E-07   -0.29032E-07 15315   0.750E-03
   1 F= -.71574416E+03 E0= -.71574416E+03  d E =0.000000E+00
  in kB      -1.33060    -1.39135    -1.57397     0.11492     0.95918     0.03548
  largest force 45.2 meV/Å
point 13
DAV:  14    -0.715744341709E+03   -0.24142E-07   -0.21877E-07 15390   0.741E-03
   1 F= -.71574434E+03 E0= -.71574434E+03  d E =0.000000E+00
  in kB      -1.45100    -1.53402    -1.93636     0.13529     0.86523     0.19863
  largest force 104.6 meV/Å
point 14
DAV:  14    -0.715744464264E+03   -0.25888E-07   -0.33396E-07 14745   0.911E-03
   1 F= -.71574446E+03 E0= -.71574446E+03  d E =0.000000E+00
  in kB      -1.49129    -1.57965    -2.00138     0.15925     0.83797     0.16815
  largest force 109.9 meV/Å
point 15
DAV:  14    -0.715744346848E+03   -0.45344E-07   -0.33221E-07 15480   0.828E-03
   1 F= -.71574435E+03 E0= -.71574435E+03  d E =0.000000E+00
  in kB      -1.43842    -1.44345    -1.76785     0.10300     0.87455     0.06606
  largest force 15.4 meV/Å
point 16
DAV:  14    -0.715744575941E+03   -0.22665E-07   -0.28759E-07 13335   0.806E-03
   1 F= -.71574458E+03 E0= -.71574458E+03  d E =0.000000E+00
  in kB      -1.39763    -1.37709    -1.69413     0.10706     0.84445     0.05464
  largest force 27.9 meV/Å
point 17
DAV:  14    -0.715742141296E+03   -0.84619E-08   -0.98098E-07 15675   0.149E-02
   1 F= -.71574214E+03 E0= -.71574214E+03  d E =0.000000E+00
  in kB      -1.19185    -1.11427    -1.33236     0.12182     0.81128     0.09937
  largest force 184.3 meV/Å
point 18
DAV:  14    -0.715744702817E+03   -0.90455E-07   -0.79637E-07 15570   0.121E-02
   1 F= -.71574470E+03 E0= -.71574470E+03  d E =0.000000E+00
  in kB      -1.38490    -1.37629    -1.67760     0.10870     0.83284     0.09582
  largest force 39.8 meV/Å
point 19
DAV:  14    -0.715744703196E+03   -0.16567E-07   -0.14244E-07 13230   0.516E-03
   1 F= -.71574470E+03 E0= -.71574470E+03  d E =0.000000E+00
  in kB      -1.38939    -1.38025    -1.67831     0.10922     0.83484     0.09437
  largest force 37.7 meV/Å
point 20
DAV:  14    -0.715744702439E+03    0.15433E-06   -0.23080E-06 18930   0.145E-02
   1 F= -.71574470E+03 E0= -.71574470E+03  d E =0.000000E+00
  in kB      -1.40928    -1.39641    -1.70587     0.10983     0.83653     0.09298
  largest force 37.5 meV/Å
point 21
DAV:  14    -0.715744764340E+03   -0.14334E-07   -0.18977E-07 15345   0.695E-03
   1 F= -.71574476E+03 E0= -.71574476E+03  d E =0.000000E+00
  in kB      -1.42345    -1.43672    -1.73534     0.09384     0.83416     0.09408
  largest force 7.9 meV/Å
point 22
DAV:  14    -0.715744740058E+03   -0.18073E-07   -0.19907E-07 15270   0.704E-03
   1 F= -.71574474E+03 E0= -.71574474E+03  d E =0.000000E+00
  in kB      -1.41963    -1.50410    -1.74236     0.07990     0.87113     0.06425
  largest force 26.0 meV/Å
point 23
DAV:  14    -0.715744829123E+03   -0.71304E-08   -0.24365E-07 13035   0.764E-03
   1 F= -.71574483E+03 E0= -.71574483E+03  d E =0.000000E+00
  in kB      -1.40303    -1.48346    -1.71954     0.09055     0.86435     0.07088
  largest force 14.0 meV/Å
point 24
DAV:  14    -0.715744851175E+03   -0.32407E-07   -0.32452E-07 13395   0.768E-03
   1 F= -.71574485E+03 E0= -.71574485E+03  d E =0.000000E+00
  in kB      -1.37875    -1.39125    -1.66222     0.11310     0.79271     0.10781
  largest force 19.5 meV/Å
point 25
DAV:  14    -0.715744792504E+03   -0.32385E-07   -0.27592E-07 13365   0.745E-03
   1 F= -.71574479E+03 E0= -.71574479E+03  d E =0.000000E+00
  in kB      -1.36759    -1.34254    -1.57015     0.11369     0.79470     0.12213
  largest force 28.9 meV/Å
point 26
DAV:  14    -0.715744893634E+03   -0.13359E-07   -0.17934E-07 13035   0.662E-03
   1 F= -.71574489E+03 E0= -.71574489E+03  d E =0.000000E+00
  in kB      -1.37871    -1.39554    -1.58789     0.10127     0.80630     0.12092
  largest force 17.4 meV/Å
point 27
DAV:  14    -0.715744649497E+03   -0.41095E-07   -0.36937E-07 15465   0.893E-03
   1 F= -.71574465E+03 E0= -.71574465E+03  d E =0.000000E+00
  in kB      -1.41962    -1.67640    -1.75467     0.06235     0.88515     0.10766
  largest force 83.7 meV/Å
point 28
DAV:  14    -0.715745002629E+03   -0.30050E-07   -0.26786E-07 14520   0.773E-03
   1 F= -.71574500E+03 E0= -.71574500E+03  d E =0.000000E+00
  in kB      -1.38615    -1.46348    -1.63128     0.09311     0.81341     0.10618
  largest force 16.7 meV/Å
point 29
DAV:  14    -0.715745028142E+03   -0.12558E-07   -0.12334E-07 13110   0.554E-03
   1 F= -.71574503E+03 E0= -.71574503E+03  d E =0.000000E+00
  in kB      -1.37428    -1.45757    -1.61835     0.09844     0.78628     0.13071
  largest force 20.1 meV/Å
point 30
DAV:  14    -0.715745002610E+03   -0.18859E-07   -0.13480E-07 13170   0.546E-03
   1 F= -.71574500E+03 E0= -.71574500E+03  d E =0.000000E+00
  in kB      -1.38596    -1.46457    -1.63334     0.09270     0.81345     0.10547
  largest force 15.9 meV/Å
point 31
DAV:  14    -0.715745002683E+03   -0.85347E-08   -0.61606E-08 12750   0.427E-03
   1 F= -.71574500E+03 E0= -.71574500E+03  d E =0.000000E+00
  in kB      -1.38360    -1.46215    -1.62977     0.09305     0.81349     0.10538
  largest force 16.1 meV/Å
point 32
DAV:  20    -0.715745002653E+03   -0.18094E-06   -0.49055E-06 18960   0.194E-02
   1 F= -.71574500E+03 E0= -.71574500E+03  d E =0.000000E+00
  in kB      -1.42374    -1.50669    -1.66116     0.09270     0.81176     0.10537
  largest force 15.6 meV/Å
point 33
DAV:  14    -0.715745000733E+03   -0.24738E-07   -0.20346E-07 15330   0.669E-03
   1 F= -.71574500E+03 E0= -.71574500E+03  d E =0.000000E+00
  in kB      -1.41002    -1.45985    -1.66768     0.10342     0.80212     0.10473
  largest force 8.4 meV/Å
point 34
DAV:  14    -0.715745031466E+03   -0.12791E-07   -0.15249E-07 14160   0.598E-03
   1 F= -.71574503E+03 E0= -.71574503E+03  d E =0.000000E+00
  in kB      -1.40079    -1.43103    -1.67120     0.10900     0.80400     0.09154
  largest force 9.4 meV/Å
point 35
DAV:  14    -0.715745040361E+03   -0.22716E-07   -0.14100E-07 12840   0.661E-03
   1 F= -.71574504E+03 E0= -.71574504E+03  d E =0.000000E+00
  in kB      -1.41233    -1.42744    -1.69402     0.10635     0.80087     0.09770
  largest force 5.7 meV/Å
point 36
DAV:  14    -0.715745040461E+03    0.53842E-09   -0.89878E-08 12690   0.498E-03
   1 F= -.71574504E+03 E0= -.71574504E+03  d E =0.000000E+00
  in kB      -1.40230    -1.41856    -1.68343     0.10621     0.80126     0.09746
  largest force 5.4 meV/Å
```

The last point's cell, positions and forces are:

```
  volume of cell :      873.18
      direct lattice vectors                 reciprocal lattice vectors
     3.557629200  0.000352900 -0.007278900     0.281132123  0.043583049  0.024623298
    -1.769832000 11.492322000 -0.134580000     0.000014915  0.087151759  0.011514973
    -1.435605900 -2.826373200 21.393434000     0.000095746  0.000563076  0.046824129

 POSITION                                       TOTAL-FORCE (eV/Angst)
 -----------------------------------------------------------------------------------
      1.31389     -0.83205      7.52184         0.000250      0.001916     -0.001139
     -2.09504      6.16446     13.02421        -0.000691     -0.001012      0.002535
      0.27820      4.59532     10.10412         0.001792     -0.004077      0.003080
      1.24517      1.14400     17.02359        -0.000075     -0.000789     -0.000768
      0.91307      2.74815      7.15686         0.000125     -0.004447      0.000096
     -0.98003     10.00586      6.67867        -0.000298      0.000165     -0.001065
      1.24631      4.64353     16.63152        -0.000239      0.000161     -0.000581
     -0.23820      0.54939     10.07692         0.001801     -0.002835      0.001830
     -0.53235      2.84887     16.84993        -0.000344     -0.000271     -0.000239
     -0.77175      1.36775      9.57719        -0.001501      0.003143     -0.001799
      0.07628      9.19748     10.35203        -0.000952      0.000554      0.000196
     -1.00136      6.80425      7.63852         0.000424      0.002461     -0.001108
     -1.52980      6.98725      8.58273        -0.000529     -0.003459      0.000758
     -0.29831      9.41363     11.36083         0.000992     -0.000239      0.000435
      0.98729      3.84153      7.08674         0.000072      0.003901     -0.000661
      0.85522      3.83380     10.64416        -0.002164      0.003205     -0.002561
     -1.61253      6.57477     12.12733         0.001177      0.000922     -0.001580
     -0.53376     -0.83484     17.28644         0.000421      0.000712     -0.001826
      0.91718     10.91726     -0.01511        -0.000084     -0.001502     -0.000446
      0.90978      0.89221      1.02296         0.000049     -0.002747      0.000487
      0.90701      7.07191      4.37758         0.000343      0.000007     -0.000502
      1.24737     -2.29085     19.31206        -0.000174      0.000205      0.000143
     -0.87110      5.40676      4.21335         0.000159      0.000673      0.000300
     -0.53721      3.18838     13.84764        -0.000426      0.000300      0.000217
      2.69459      1.45568      4.32072        -0.000056      0.000074     -0.000268
     -0.53232      3.19438     19.70738         0.000050      0.000296     -0.000709
     -2.31201      9.23714     14.63620         0.000133      0.000379      0.000068
     -2.30434      6.42363     18.98956        -0.000138      0.000342     -0.000202
      1.25002      0.08148     19.87812        -0.000160      0.000323     -0.000324
     -0.52850      6.99239     16.11732        -0.000053      0.000225     -0.000128
      0.90836      8.19047      2.21311         0.000171      0.000705      0.000279
      0.91427     -0.19222      3.48331         0.000569     -0.001249     -0.000559
     -0.53873      0.47637     13.88035         0.001575     -0.003579      0.002235
     -0.87482      7.06422      0.43474         0.000111      0.001171     -0.000305
      2.68251      4.49792      1.73036        -0.000209      0.000484     -0.000120
     -2.30479      8.57339     17.23849        -0.000642      0.000963     -0.001445
     -0.53118      4.84687     17.56363        -0.000531     -0.000709     -0.000216
      1.24478      2.85248     15.85775        -0.000088      0.000503      0.002404
     -0.53187      1.06945     18.01089        -0.000243      0.002735      0.001530
      1.24169     -0.68432     16.05613        -0.000618      0.000389      0.001958
 -----------------------------------------------------------------------------------
    total drift:                               -0.005247     -0.005102     -0.001601
```

Strain 2 is ε₅ = 3%.

```
point 1
DAV:  19    -0.715606487146E+03    0.82699E-07   -0.19674E-05 32655   0.195E-02
   1 F= -.71560649E+03 E0= -.71560649E+03  d E =0.000000E+00
  in kB      -0.52607    -3.78473     5.13480    -2.31810     1.78285   -17.74571
  largest force 2057.9 meV/Å
point 2
DAV:  11    -0.715734527889E+03   -0.10780E-05   -0.30408E-06 19560   0.131E-02
   1 F= -.71573453E+03 E0= -.71573453E+03  d E =0.000000E+00
  in kB      -0.95768    -1.38729    -0.26048    -0.02016     0.40306    -2.55982
  largest force 232.5 meV/Å
point 3
DAV:   9    -0.715740589049E+03   -0.17488E-05   -0.17551E-05 27255   0.228E-02
   1 F= -.71574059E+03 E0= -.71574059E+03  d E =0.000000E+00
  in kB      -1.62109    -1.42695    -1.54146    -0.13534    -0.03710    -1.40370
  largest force 47.0 meV/Å
point 4
DAV:   9    -0.715742196642E+03   -0.71796E-06   -0.36184E-06 21555   0.192E-02
   1 F= -.71574220E+03 E0= -.71574220E+03  d E =0.000000E+00
  in kB      -1.58500    -1.46925    -1.74369    -0.06734    -0.07997    -1.15252
  largest force 71.4 meV/Å
point 5
DAV:  14    -0.715742203195E+03   -0.44733E-07   -0.22017E-07 15495   0.800E-03
   1 F= -.71574220E+03 E0= -.71574220E+03  d E =0.000000E+00
  in kB      -1.56882    -1.47595    -1.75016    -0.03745    -0.10655    -1.01844
  largest force 54.0 meV/Å
point 6
DAV:  14    -0.715742863210E+03    0.18095E-07   -0.19996E-07 15255   0.669E-03
   1 F= -.71574286E+03 E0= -.71574286E+03  d E =0.000000E+00
  in kB      -1.48461    -1.46089    -1.48144    -0.04547    -0.03875    -1.11109
  largest force 26.2 meV/Å
point 7
DAV:  14    -0.715743096496E+03   -0.15003E-07   -0.13767E-07 14760   0.608E-03
   1 F= -.71574310E+03 E0= -.71574310E+03  d E =0.000000E+00
  in kB      -1.48781    -1.43100    -1.44290    -0.02396    -0.01610    -1.10385
  largest force 12.8 meV/Å
point 8
DAV:  14    -0.715743338622E+03   -0.18867E-07   -0.24561E-07 15480   0.761E-03
   1 F= -.71574334E+03 E0= -.71574334E+03  d E =0.000000E+00
  in kB      -1.49183    -1.45828    -1.44753    -0.02981     0.02269    -1.13510
  largest force 14.0 meV/Å
point 9
DAV:  14    -0.715743615604E+03   -0.12791E-07   -0.15072E-07 15390   0.582E-03
   1 F= -.71574362E+03 E0= -.71574362E+03  d E =0.000000E+00
  in kB      -1.50616    -1.52146    -1.53341    -0.05011     0.03037    -1.06638
  largest force 30.5 meV/Å
point 10
DAV:  14    -0.715743809295E+03   -0.32254E-07   -0.21055E-07 15480   0.682E-03
   1 F= -.71574381E+03 E0= -.71574381E+03  d E =0.000000E+00
  in kB      -1.52118    -1.50004    -1.65622    -0.05995    -0.06240    -0.92916
  largest force 60.3 meV/Å
point 11
DAV:  14    -0.715743929914E+03   -0.11809E-07   -0.16009E-07 14145   0.618E-03
   1 F= -.71574393E+03 E0= -.71574393E+03  d E =0.000000E+00
  in kB      -1.47311    -1.41773    -1.54994    -0.07507    -0.04277    -0.88609
  largest force 47.9 meV/Å
point 12
DAV:  14    -0.715744091937E+03   -0.27940E-08   -0.16770E-07 14040   0.640E-03
   1 F= -.71574409E+03 E0= -.71574409E+03  d E =0.000000E+00
  in kB      -1.43600    -1.33351    -1.31246    -0.09203    -0.00406    -0.93564
  largest force 35.5 meV/Å
point 13
DAV:  14    -0.715744286758E+03   -0.28478E-07   -0.25221E-07 15570   0.724E-03
   1 F= -.71574429E+03 E0= -.71574429E+03  d E =0.000000E+00
  in kB      -1.49624    -1.42645    -1.32513    -0.02119    -0.02706    -0.87821
  largest force 39.6 meV/Å
point 14
DAV:  14    -0.715744343923E+03   -0.22446E-07   -0.24167E-07 15510   0.751E-03
   1 F= -.71574434E+03 E0= -.71574434E+03  d E =0.000000E+00
  in kB      -1.56006    -1.48126    -1.50431     0.01966    -0.08065    -0.83531
  largest force 106.4 meV/Å
point 15
DAV:  14    -0.715744520304E+03   -0.22883E-07   -0.24621E-07 14895   0.701E-03
   1 F= -.71574452E+03 E0= -.71574452E+03  d E =0.000000E+00
  in kB      -1.51449    -1.37114    -1.23805    -0.03639    -0.01916    -0.91977
  largest force 34.8 meV/Å
point 16
DAV:  14    -0.715744645835E+03   -0.31076E-07   -0.33282E-07 13905   0.874E-03
   1 F= -.71574465E+03 E0= -.71574465E+03  d E =0.000000E+00
  in kB      -1.54779    -1.40782    -1.39566    -0.04474    -0.01966    -0.93045
  largest force 15.9 meV/Å
point 17
DAV:  14    -0.715744645048E+03    0.91328E-07   -0.25653E-06 19095   0.151E-02
   1 F= -.71574465E+03 E0= -.71574465E+03  d E =0.000000E+00
  in kB      -1.57107    -1.42922    -1.42409    -0.04417    -0.01778    -0.93158
  largest force 16.5 meV/Å
point 18
DAV:  14    -0.715744692390E+03   -0.26892E-07   -0.18030E-07 15315   0.637E-03
   1 F= -.71574469E+03 E0= -.71574469E+03  d E =0.000000E+00
  in kB      -1.56807    -1.42569    -1.39990    -0.02643    -0.03839    -0.89555
  largest force 6.1 meV/Å
point 19
DAV:  14    -0.715744745520E+03   -0.20897E-07   -0.19534E-07 15135   0.661E-03
   1 F= -.71574475E+03 E0= -.71574475E+03  d E =0.000000E+00
  in kB      -1.53844    -1.43762    -1.33751    -0.01477    -0.04866    -0.87836
  largest force 8.9 meV/Å
point 20
DAV:  14    -0.715744802801E+03   -0.77998E-08   -0.27857E-07 12930   0.791E-03
   1 F= -.71574480E+03 E0= -.71574480E+03  d E =0.000000E+00
  in kB      -1.53054    -1.40657    -1.32608    -0.01665    -0.04080    -0.87573
  largest force 8.1 meV/Å
point 21
DAV:  14    -0.715744810634E+03   -0.18503E-07   -0.19436E-07 13245   0.652E-03
   1 F= -.71574481E+03 E0= -.71574481E+03  d E =0.000000E+00
  in kB      -1.52530    -1.36553    -1.32570    -0.02086    -0.07139    -0.85867
  largest force 5.9 meV/Å
point 22
DAV:  14    -0.715744810630E+03   -0.16647E-07   -0.12138E-07 12540   0.480E-03
   1 F= -.71574481E+03 E0= -.71574481E+03  d E =0.000000E+00
  in kB      -1.52492    -1.36625    -1.32829    -0.02077    -0.07164    -0.85875
  largest force 6.3 meV/Å
```

The last point's cell, positions and forces are:

```
  volume of cell :      873.18
      direct lattice vectors                 reciprocal lattice vectors
     3.557520100  0.000243800  0.046089200     0.280835765  0.043213699  0.019757015
    -1.769264800 11.492889200  0.011265800    -0.000138233  0.086979035  0.010209770
    -1.115268200 -2.506035500 21.334309400    -0.000606626 -0.000139286  0.046824782

 POSITION                                       TOTAL-FORCE (eV/Angst)
 -----------------------------------------------------------------------------------
      1.30218     -0.74143      7.56353        -0.000350     -0.000075      0.000085
     -1.83735      6.49946     13.12126         0.003758     -0.000287     -0.004594
      0.53384      4.76856     10.16594         0.001987     -0.001189      0.002258
      1.57907      1.45876     17.06649         0.001134      0.000990      0.000505
      0.86228      2.73949      7.13641         0.000296     -0.000193      0.000902
     -0.98037     10.05882      6.89525         0.000917      0.000870      0.001186
      1.58482      4.96536     16.73093        -0.000392      0.000124     -0.000628
     -0.15922      0.75024     10.06971        -0.001261      0.001028     -0.002884
     -0.19879      3.16759     16.89628         0.000376      0.000698      0.000799
     -0.71577      1.54149      9.55162         0.001675     -0.001989      0.002028
      0.23555      9.38401     10.52728        -0.003474      0.003428      0.002762
     -0.97961      6.74564      7.70511         0.000427     -0.000440      0.006269
     -1.41437      7.16886      8.61959         0.000105      0.000872     -0.003877
     -0.03654      9.67900     11.54892         0.003209     -0.002690     -0.004098
      0.91106      3.83658      7.14195        -0.001067     -0.001016      0.000342
      1.10347      3.99929     10.70296        -0.002632      0.001081     -0.002482
     -1.41346      6.80296     12.15478        -0.003827      0.000158      0.003029
     -0.20319     -0.52180     17.27171        -0.001845      0.000101      0.001864
      0.87333     10.85499      0.16582        -0.000185     -0.001736     -0.000059
      0.85272      0.81776      1.04949         0.000514      0.000369      0.001188
      0.83734      6.98420      4.49012        -0.000061      0.000135     -0.000366
      1.55037     -2.00511     19.30306        -0.000281     -0.000351     -0.000582
     -0.93813      5.32079      4.28272        -0.000297     -0.001998     -0.001519
     -0.16578      3.54830     13.90179         0.000944      0.002080     -0.002407
      2.59566      1.36000      4.37279        -0.000456      0.001671     -0.001116
     -0.21531      3.47365     19.75745         0.000666      0.000805      0.000355
     -1.94200      9.58404     14.74736        -0.000154     -0.002301     -0.001899
     -1.99888      6.71332     19.05932        -0.000037      0.000565     -0.000747
      1.54247      0.35819     19.90550         0.000150      0.000267      0.000408
     -0.18237      7.32155     16.22357         0.001093     -0.000985     -0.000840
      0.85780      8.12339      2.33772         0.000169     -0.001554     -0.001528
      0.82688     -0.28422      3.50192         0.000385      0.001587     -0.001163
     -0.15818      0.83398     13.88659        -0.002787     -0.001464     -0.002209
     -0.89692      7.01084      0.52184        -0.000205     -0.000818      0.004207
      2.64738      4.43409      1.84615         0.000556     -0.003188     -0.000407
     -1.97443      8.88612     17.34011        -0.000538      0.001312      0.003313
     -0.20541      5.15582     17.63862        -0.000157      0.003844      0.001285
      1.59250      3.18634     15.93095        -0.000587      0.000496      0.001719
     -0.21203      1.37083     18.02680         0.001866     -0.001550      0.000345
      1.59080     -0.35522     16.07131         0.000367      0.001345     -0.001443
 -----------------------------------------------------------------------------------
    total drift:                                0.002802      0.011914      0.000172
```

Strain 2 reversed is ε₅ = −3%.

```
point 1
DAV:  11    -0.715609857153E+03    0.16875E-05   -0.55184E-06 20610   0.153E-02
   1 F= -.71560986E+03 E0= -.71560986E+03  d E =0.000000E+00
  in kB      -0.88212     1.80698    -6.66097     2.29800    -1.14342    17.50781
  largest force 1889.9 meV/Å
point 2
DAV:  11    -0.715736413910E+03   -0.19586E-05   -0.51353E-06 21285   0.180E-02
   1 F= -.71573641E+03 E0= -.71573641E+03  d E =0.000000E+00
  in kB      -0.93210    -0.75593    -1.21786    -0.04929     0.17846     2.45495
  largest force 179.8 meV/Å
point 3
DAV:  10    -0.715742471618E+03   -0.37567E-06   -0.20644E-06 18375   0.146E-02
   1 F= -.71574247E+03 E0= -.71574247E+03  d E =0.000000E+00
  in kB      -1.74535    -1.52414    -1.83129     0.11296     0.17520     1.30123
  largest force 57.0 meV/Å
point 4
DAV:   9    -0.715744045636E+03   -0.73660E-06   -0.46145E-06 22995   0.182E-02
   1 F= -.71574405E+03 E0= -.71574405E+03  d E =0.000000E+00
  in kB      -1.79967    -1.65925    -2.10707     0.07108     0.13931     0.98928
  largest force 59.0 meV/Å
point 5
DAV:  14    -0.715744038600E+03   -0.44914E-07   -0.21817E-07 15300   0.666E-03
   1 F= -.71574404E+03 E0= -.71574404E+03  d E =0.000000E+00
  in kB      -1.59528    -1.53486    -1.90526     0.08076     0.11724     0.87845
  largest force 79.5 meV/Å
point 6
DAV:  14    -0.715744404000E+03   -0.27787E-07   -0.22028E-07 14775   0.725E-03
   1 F= -.71574440E+03 E0= -.71574440E+03  d E =0.000000E+00
  in kB      -1.56977    -1.37861    -1.77859     0.04862     0.13762     0.98313
  largest force 35.2 meV/Å
point 7
DAV:  14    -0.715744559234E+03   -0.10092E-07   -0.19319E-07 14910   0.683E-03
   1 F= -.71574456E+03 E0= -.71574456E+03  d E =0.000000E+00
  in kB      -1.55491    -1.33242    -1.74438     0.03249     0.13998     1.09751
  largest force 26.7 meV/Å
point 8
DAV:  14    -0.715744589062E+03   -0.15716E-07   -0.15976E-07 15315   0.665E-03
   1 F= -.71574459E+03 E0= -.71574459E+03  d E =0.000000E+00
  in kB      -1.55693    -1.34940    -1.71924     0.02376     0.11234     1.10354
  largest force 23.4 meV/Å
point 9
DAV:  14    -0.715744746611E+03   -0.30770E-07   -0.22580E-07 13215   0.712E-03
   1 F= -.71574475E+03 E0= -.71574475E+03  d E =0.000000E+00
  in kB      -1.56956    -1.39969    -1.73727     0.03724     0.11252     1.04498
  largest force 14.2 meV/Å
point 10
DAV:  14    -0.715744622093E+03   -0.11787E-07   -0.17913E-07 15390   0.639E-03
   1 F= -.71574462E+03 E0= -.71574462E+03  d E =0.000000E+00
  in kB      -1.61876    -1.46925    -1.85037     0.04806     0.07990     1.01950
  largest force 29.7 meV/Å
point 11
DAV:  14    -0.715744785976E+03   -0.33462E-07   -0.23118E-07 13785   0.738E-03
   1 F= -.71574479E+03 E0= -.71574479E+03  d E =0.000000E+00
  in kB      -1.57726    -1.39491    -1.75120     0.03527     0.11181     1.04435
  largest force 10.1 meV/Å
point 12
DAV:  14    -0.715744784873E+03    0.31032E-07   -0.39535E-06 19350   0.171E-02
   1 F= -.71574478E+03 E0= -.71574478E+03  d E =0.000000E+00
  in kB      -1.58154    -1.39685    -1.76008     0.03682     0.11422     1.04367
  largest force 9.3 meV/Å
point 13
DAV:  14    -0.715744734408E+03   -0.37820E-07   -0.37438E-07 15285   0.962E-03
   1 F= -.71574473E+03 E0= -.71574473E+03  d E =0.000000E+00
  in kB      -1.60794    -1.42830    -1.89447     0.04298     0.12451     1.04420
  largest force 4.4 meV/Å
point 14
DAV:  14    -0.715744734582E+03    0.93205E-08   -0.10233E-07 14025   0.463E-03
   1 F= -.71574473E+03 E0= -.71574473E+03  d E =0.000000E+00
  in kB      -1.61524    -1.43505    -1.89897     0.04268     0.12423     1.04418
  largest force 5.2 meV/Å
```

The last point's cell, positions and forces are:

```
  volume of cell :      873.18
      direct lattice vectors                 reciprocal lattice vectors
     3.557738300  0.000243800 -0.060639600     0.281555018  0.043213700  0.028192878
    -1.770399200 11.492889200  0.064360800     0.000168067  0.086979035  0.010210217
    -1.755943600 -2.506035500 21.377377600     0.000798160 -0.000139286  0.046827655

 POSITION                                       TOTAL-FORCE (eV/Angst)
 -----------------------------------------------------------------------------------
      1.15808     -0.76065      7.54638        -0.000913     -0.002176     -0.000619
      1.05789      6.54757     13.08781        -0.000784     -0.000554      0.002371
      0.22963      4.69769     10.19944        -0.002104      0.001148      0.001137
      0.92060      1.47366     17.02025        -0.000401      0.000360      0.000070
      0.94025      2.75976      7.15032        -0.002374     -0.000102     -0.002246
     -1.14008     10.08528      6.89812         0.000727      0.002794     -0.002879
      0.91690      4.97983     16.68595        -0.000305     -0.000167      0.000561
     -0.33960      0.66265     10.09742        -0.001899     -0.000624      0.001839
     -0.85707      3.18229     16.90276         0.000777      0.000595     -0.000106
     -0.85346      1.47093      9.56211         0.001002      0.000005     -0.002102
     -0.08674      9.33111     10.55287         0.002125      0.000135     -0.001698
     -1.01841      6.82126      7.76451         0.000180      0.001050     -0.001002
     -1.55655      7.12657      8.67084        -0.001387      0.000077     -0.000650
     -0.54530      9.61320     11.50928        -0.000818      0.000735      0.002967
      1.04284      3.85276      7.17482         0.002958     -0.000647     -0.001503
      0.75537      3.87625     10.70273         0.001370     -0.001793      0.000711
     -1.99412      6.83586     12.21755         0.001694     -0.000020      0.000826
     -0.85475     -0.50745     17.27965        -0.000707      0.000150     -0.000662
      0.96767     10.86805      0.13185        -0.000224     -0.000452      0.000706
      0.97349      0.83002      1.01744         0.000352     -0.000667      0.000022
      0.99960      6.99059      4.45980         0.000156     -0.001422     -0.000903
      0.95177     -1.99112     19.25919         0.000227      0.000361      0.000543
     -0.78163      5.32709      4.30824         0.000722     -0.000562      0.000519
     -0.89883      3.56445     13.90722        -0.000118     -0.001326      0.001876
      2.79812      1.36788      4.29147        -0.000066      0.000787     -0.000462
     -0.83410      3.48561     19.76518        -0.000112      0.000499      0.000946
     -2.66924      9.59809     14.80918        -0.000735      0.001635      0.001120
     -2.60174      6.72648     19.12201        -0.000153     -0.000495      0.000397
      0.96632      0.37249     19.85977        -0.000166      0.000437      0.000614
     -0.86822      7.33587     16.23297         0.000060      0.000149     -0.000156
      0.97790      8.12772      2.30607        -0.001000      0.000212      0.000677
      1.00633     -0.27442      3.46938        -0.000057     -0.001156      0.000037
     -0.90901      0.85000     13.89285        -0.001895      0.002313      0.004238
     -0.83219      7.01474      0.54546        -0.000129      0.001310     -0.004102
     -0.81860      4.43742      1.82534         0.000394     -0.000142     -0.001073
     -2.62733      8.90062     17.40245         0.001770     -0.002159      0.000020
     -0.84733      5.16977     17.64732         0.000171     -0.000108     -0.001355
      0.90566      3.20154     15.88434        -0.000042      0.000016     -0.001399
     -0.84235      1.38538     18.03386         0.000602     -0.000162      0.000460
      0.90289     -0.34032     16.02532         0.001103     -0.000035      0.000258
 -----------------------------------------------------------------------------------
    total drift:                               -0.007272      0.008343     -0.000522
```

Strain 3 is ε₆ = 3%.

```
point 1
DAV:  13    -0.715611225507E+03    0.45699E-06   -0.15246E-06 17880   0.183E-02
   1 F= -.71561123E+03 E0= -.71561123E+03  d E =0.000000E+00
  in kB       0.22211     1.26942     0.07236   -17.25182    -2.67157    -2.31417
  largest force 1933.3 meV/Å
point 2
DAV:  10    -0.715687163742E+03    0.74083E-06   -0.47434E-06 22200   0.114E-02
   1 F= -.71568716E+03 E0= -.71568716E+03  d E =0.000000E+00
  in kB      -1.11622    -1.22945    -1.99010    -6.95121    -0.15317     0.52406
  largest force 221.2 meV/Å
point 3
DAV:  10    -0.715673255667E+03   -0.10453E-05   -0.12077E-05 31080   0.191E-02
   1 F= -.71567326E+03 E0= -.71567326E+03  d E =0.000000E+00
  in kB      -1.17690    -1.12003    -2.14554    -5.79464     0.36480    -0.15207
  largest force 302.0 meV/Å
point 4
DAV:   9    -0.715692066241E+03   -0.24202E-06   -0.12665E-05 30870   0.177E-02
   1 F= -.71569207E+03 E0= -.71569207E+03  d E =0.000000E+00
  in kB      -1.17586    -1.15907    -1.69799    -6.82466     0.06545     0.16566
  largest force 83.0 meV/Å
point 5
DAV:  14    -0.715692177530E+03    0.18736E-07   -0.28921E-07 15855   0.806E-03
   1 F= -.71569218E+03 E0= -.71569218E+03  d E =0.000000E+00
  in kB      -1.10834    -1.19764    -1.69682    -7.13105     0.08213    -0.50168
  largest force 72.6 meV/Å
point 6
DAV:  14    -0.715694092792E+03   -0.11998E-07   -0.22846E-07 15420   0.683E-03
   1 F= -.71569409E+03 E0= -.71569409E+03  d E =0.000000E+00
  in kB      -0.98162    -1.13702    -1.60904    -7.11254     0.06120    -0.04170
  largest force 22.7 meV/Å
point 7
DAV:  14    -0.715694144425E+03   -0.33237E-07   -0.31628E-07 15300   0.852E-03
   1 F= -.71569414E+03 E0= -.71569414E+03  d E =0.000000E+00
  in kB      -1.01749    -1.12292    -1.67227    -7.12000     0.05021    -0.13975
  largest force 22.1 meV/Å
point 8
DAV:  14    -0.715694295313E+03   -0.17564E-07   -0.29898E-07 13905   0.758E-03
   1 F= -.71569430E+03 E0= -.71569430E+03  d E =0.000000E+00
  in kB      -1.02391    -1.13538    -1.62989    -7.15205     0.08128    -0.09676
  largest force 10.6 meV/Å
point 9
DAV:  14    -0.715694298982E+03   -0.38221E-07   -0.24531E-07 13350   0.751E-03
   1 F= -.71569430E+03 E0= -.71569430E+03  d E =0.000000E+00
  in kB      -1.01461    -1.15780    -1.62518    -7.15634     0.06498    -0.13318
  largest force 11.3 meV/Å
point 10
DAV:  14    -0.715694364746E+03   -0.19900E-07   -0.22681E-07 12750   0.813E-03
   1 F= -.71569436E+03 E0= -.71569436E+03  d E =0.000000E+00
  in kB      -1.01699    -1.15641    -1.64577    -7.13735     0.06279    -0.11387
  largest force 12.0 meV/Å
point 11
DAV:  14    -0.715694373338E+03   -0.23887E-07   -0.18666E-07 13500   0.738E-03
   1 F= -.71569437E+03 E0= -.71569437E+03  d E =0.000000E+00
  in kB      -1.03556    -1.11406    -1.63863    -7.11188     0.03134    -0.11405
  largest force 13.5 meV/Å
point 12
DAV:  14    -0.715694294255E+03    0.37413E-07   -0.44206E-06 19800   0.172E-02
   1 F= -.71569429E+03 E0= -.71569429E+03  d E =0.000000E+00
  in kB      -1.02416    -1.13323    -1.63300    -7.15326     0.08456    -0.09865
  largest force 11.0 meV/Å
point 13
DAV:  14    -0.715694262000E+03   -0.17644E-07   -0.27805E-07 15420   0.782E-03
   1 F= -.71569426E+03 E0= -.71569426E+03  d E =0.000000E+00
  in kB      -1.04400    -1.15371    -1.74670    -7.12957     0.06750    -0.11218
  largest force 5.9 meV/Å
point 14
DAV:  14    -0.715694262176E+03   -0.18437E-07   -0.11144E-07 13830   0.535E-03
   1 F= -.71569426E+03 E0= -.71569426E+03  d E =0.000000E+00
  in kB      -1.05384    -1.16408    -1.75349    -7.12968     0.06644    -0.11195
  largest force 7.8 meV/Å
```

The last point's cell, positions and forces are:

```
  volume of cell :      873.18
      direct lattice vectors                 reciprocal lattice vectors
     3.557632900  0.053608200 -0.007275200     0.280547037  0.039005494  0.023969551
    -1.597438700 11.466341700  0.037813300    -0.001290061  0.086998386  0.010207696
    -1.473196400 -2.527569600 21.355843500     0.000097857 -0.000140754  0.046815683

 POSITION                                       TOTAL-FORCE (eV/Angst)
 -----------------------------------------------------------------------------------
      1.26230     -0.76965      7.55162        -0.002082      0.000716     -0.003204
      1.47873      6.55712     13.08915        -0.000015     -0.001471      0.003493
      0.47301      4.71451     10.21564        -0.001271      0.001345      0.000326
      1.27128      1.48862     17.04389        -0.000014      0.000225      0.000081
      0.92405      2.77997      7.14386        -0.004286      0.001321     -0.002180
     -0.85713     10.02853      6.89225         0.002474     -0.000073     -0.000543
      1.28007      4.99349     16.70568         0.000667     -0.000283      0.000861
     -0.23697      0.68941     10.05850        -0.001153     -0.002404      0.000310
     -0.49235      3.16951     16.89745         0.000190      0.001302      0.001564
     -0.75476      1.49215      9.51856         0.000669      0.001949      0.000500
      0.23205      9.35111     10.56409        -0.003640      0.002419     -0.003820
     -0.89229      6.76252      7.74405         0.000452     -0.001605     -0.000919
     -1.38875      7.10165      8.66210        -0.001265      0.002439     -0.000860
     -0.15375      9.66147     11.54361         0.003571     -0.001217      0.004542
      1.05257      3.87018      7.17111         0.005173     -0.001093     -0.001840
      0.99702      3.90081     10.73325         0.000581     -0.000984      0.001323
     -1.59248      6.80945     12.16081         0.000864      0.000435     -0.000296
     -0.50469     -0.51695     17.27527        -0.003196     -0.000168      0.001176
      1.10608     10.88183      0.15040        -0.000256      0.000283      0.000716
      0.90173      0.84409      1.03462         0.000232     -0.000353      0.000067
      0.99953      7.00185      4.47613         0.000109     -0.001017     -0.000734
      1.20844     -1.97537     19.28084         0.000104      0.000747     -0.000381
     -0.75374      5.31206      4.29499         0.000752      0.000324      0.000503
     -0.48558      3.55556     13.90294        -0.000144     -0.001512      0.001827
      2.65488      1.41040      4.33717        -0.000443      0.000146     -0.000017
     -0.46992      3.47791     19.75916        -0.000124      0.001422      0.000706
     -2.13774      9.56277     14.77579        -0.000724      0.001387      0.001429
     -2.21745      6.68988     19.08890         0.000363     -0.000484     -0.000017
      1.25218      0.38824     19.88349        -0.000228     -0.000105      0.000285
     -0.39082      7.32583     16.23014        -0.000201     -0.000245      0.000124
      0.98995      8.14080      2.32314        -0.000255      0.000577      0.000389
      0.89983     -0.25795      3.48776        -0.000426     -0.002115     -0.000049
     -0.51539      0.84203     13.88688        -0.000979      0.000863      0.004753
     -0.77663      7.00392      0.53465         0.000801      0.001746     -0.007610
     -0.74495      4.42602      1.81125         0.000018     -0.001562     -0.003423
     -2.14665      8.86629     17.37187         0.000966     -0.000623      0.000469
     -0.50717      5.15616     17.64054         0.000118      0.000372      0.000467
      1.29100      3.21419     15.90499         0.000139     -0.000871      0.001061
     -0.50811      1.37533     18.03107         0.001882     -0.002399     -0.000386
      1.25062     -0.32362     16.04749         0.000578      0.000565     -0.000692
 -----------------------------------------------------------------------------------
    total drift:                               -0.003557      0.008412      0.003332
```

Strain 3 reversed is ε₆ = −3%.

```
point 1
DAV:  11    -0.715611865902E+03    0.18943E-05   -0.62801E-06 21450   0.147E-02
   1 F= -.71561187E+03 E0= -.71561187E+03  d E =0.000000E+00
  in kB      -2.15552    -3.14335    -2.86803    17.15687     2.98022     2.30430
  largest force 1785.2 meV/Å
point 2
DAV:  19    -0.715688883396E+03    0.55887E-06   -0.92543E-07 16305   0.173E-02
   1 F= -.71568888E+03 E0= -.71568888E+03  d E =0.000000E+00
  in kB      -1.18977    -1.43145    -2.07838     6.89635     0.44767    -0.38416
  largest force 167.2 meV/Å
point 3
DAV:   9    -0.715687125097E+03   -0.55708E-06   -0.76893E-06 25215   0.159E-02
   1 F= -.71568713E+03 E0= -.71568713E+03  d E =0.000000E+00
  in kB      -0.86691    -0.65730    -1.69912     6.74077     0.07019     0.16272
  largest force 160.5 meV/Å
point 4
DAV:   8    -0.715692765039E+03   -0.17485E-05   -0.12601E-05 32610   0.213E-02
   1 F= -.71569277E+03 E0= -.71569277E+03  d E =0.000000E+00
  in kB      -1.03802    -1.05844    -1.71944     7.25232     0.15315    -0.07171
  largest force 56.4 meV/Å
point 5
DAV:  14    -0.715692590995E+03   -0.10863E-07   -0.22437E-07 15540   0.694E-03
   1 F= -.71569259E+03 E0= -.71569259E+03  d E =0.000000E+00
  in kB      -0.96848    -1.08335    -1.74809     7.25886     0.18962     0.14439
  largest force 39.9 meV/Å
point 6
DAV:  14    -0.715693379152E+03   -0.17106E-07   -0.20776E-07 15390   0.697E-03
   1 F= -.71569338E+03 E0= -.71569338E+03  d E =0.000000E+00
  in kB      -0.94515    -1.05088    -1.71048     7.18769     0.23279    -0.06896
  largest force 7.4 meV/Å
point 7
DAV:  14    -0.715693371685E+03   -0.49302E-07   -0.30804E-07 14940   0.820E-03
   1 F= -.71569337E+03 E0= -.71569337E+03  d E =0.000000E+00
  in kB      -0.95518    -1.06223    -1.73880     7.18823     0.19567     0.07345
  largest force 17.4 meV/Å
point 8
DAV:  14    -0.715693503950E+03   -0.23225E-07   -0.30458E-07 13230   0.785E-03
   1 F= -.71569350E+03 E0= -.71569350E+03  d E =0.000000E+00
  in kB      -0.95430    -1.05258    -1.72168     7.19135     0.22586     0.01431
  largest force 9.5 meV/Å
point 9
DAV:  14    -0.715693529012E+03   -0.13461E-07   -0.18553E-07 13095   0.662E-03
   1 F= -.71569353E+03 E0= -.71569353E+03  d E =0.000000E+00
  in kB      -0.93068    -1.04999    -1.66230     7.18082     0.22386     0.01260
  largest force 10.0 meV/Å
point 10
DAV:  14    -0.715693584844E+03   -0.10018E-06   -0.16290E-07 13140   0.645E-03
   1 F= -.71569358E+03 E0= -.71569358E+03  d E =0.000000E+00
  in kB      -0.95012    -1.05096    -1.70385     7.16195     0.20255     0.01372
  largest force 10.7 meV/Å
point 11
DAV:  14    -0.715693632910E+03   -0.43256E-07   -0.18828E-07 13350   0.606E-03
   1 F= -.71569363E+03 E0= -.71569363E+03  d E =0.000000E+00
  in kB      -0.92454    -1.03134    -1.64954     7.16208     0.23313     0.05407
  largest force 13.7 meV/Å
point 12
DAV:  14    -0.715693680711E+03   -0.21180E-07   -0.21869E-07 13155   0.676E-03
   1 F= -.71569368E+03 E0= -.71569368E+03  d E =0.000000E+00
  in kB      -0.93410    -1.07863    -1.63886     7.15444     0.22714     0.05939
  largest force 20.8 meV/Å
point 13
DAV:  14    -0.715693732808E+03   -0.10514E-07   -0.13985E-07 14655   0.568E-03
   1 F= -.71569373E+03 E0= -.71569373E+03  d E =0.000000E+00
  in kB      -0.93246    -1.13882    -1.64879     7.14314     0.23159     0.03766
  largest force 35.4 meV/Å
point 14
DAV:  14    -0.715693734068E+03   -0.17564E-07   -0.15752E-07 14580   0.683E-03
   1 F= -.71569373E+03 E0= -.71569373E+03  d E =0.000000E+00
  in kB      -0.95980    -1.18736    -1.70955     7.12820     0.25881     0.06841
  largest force 55.7 meV/Å
point 15
DAV:  14    -0.715693760338E+03   -0.16837E-07   -0.12052E-07 13305   0.532E-03
   1 F= -.71569376E+03 E0= -.71569376E+03  d E =0.000000E+00
  in kB      -0.95869    -1.07195    -1.70899     7.11462     0.26829     0.03995
  largest force 15.4 meV/Å
point 16
DAV:  14    -0.715693789176E+03   -0.28202E-07   -0.23324E-07 13260   0.734E-03
   1 F= -.71569379E+03 E0= -.71569379E+03  d E =0.000000E+00
  in kB      -0.94568    -0.93091    -1.69579     7.11086     0.23977     0.06945
  largest force 44.9 meV/Å
point 17
DAV:  14    -0.715693810062E+03   -0.34022E-07   -0.20215E-07 13245   0.679E-03
   1 F= -.71569381E+03 E0= -.71569381E+03  d E =0.000000E+00
  in kB      -0.93980    -0.99321    -1.68577     7.11740     0.21899     0.06182
  largest force 25.4 meV/Å
point 18
DAV:  14    -0.715693818977E+03   -0.13169E-07   -0.14857E-07 13200   0.655E-03
   1 F= -.71569382E+03 E0= -.71569382E+03  d E =0.000000E+00
  in kB      -0.96990    -1.11068    -1.72881     7.11764     0.20692     0.06251
  largest force 23.9 meV/Å
point 19
DAV:  14    -0.715693760299E+03   -0.14683E-07   -0.24201E-07 13740   0.786E-03
   1 F= -.71569376E+03 E0= -.71569376E+03  d E =0.000000E+00
  in kB      -0.95499    -1.06781    -1.70455     7.11461     0.26925     0.03914
  largest force 15.6 meV/Å
point 20
DAV:  14    -0.715693760482E+03   -0.18859E-07   -0.14483E-07 12960   0.487E-03
   1 F= -.71569376E+03 E0= -.71569376E+03  d E =0.000000E+00
  in kB      -0.95639    -1.06950    -1.70836     7.11456     0.26836     0.03971
  largest force 15.2 meV/Å
point 21
DAV:  14    -0.715693758991E+03    0.35696E-07   -0.25713E-06 18540   0.167E-02
   1 F= -.71569376E+03 E0= -.71569376E+03  d E =0.000000E+00
  in kB      -0.96902    -1.07897    -1.72061     7.11476     0.27074     0.03904
  largest force 16.5 meV/Å
point 22
DAV:  14    -0.715693686188E+03   -0.34866E-07   -0.26063E-07 15420   0.787E-03
   1 F= -.71569369E+03 E0= -.71569369E+03  d E =0.000000E+00
  in kB      -0.99829    -1.10835    -1.83203     7.11071     0.24003     0.08263
  largest force 6.4 meV/Å
point 23
DAV:  14    -0.715693717295E+03   -0.15185E-07   -0.21098E-07 15435   0.678E-03
   1 F= -.71569372E+03 E0= -.71569372E+03  d E =0.000000E+00
  in kB      -0.97767    -1.09799    -1.79852     7.10467     0.23872     0.03238
  largest force 8.5 meV/Å
point 24
DAV:  14    -0.715693782118E+03   -0.23945E-07   -0.22663E-07 13020   0.673E-03
   1 F= -.71569378E+03 E0= -.71569378E+03  d E =0.000000E+00
  in kB      -0.95705    -1.05569    -1.73654     7.11329     0.23170     0.03492
  largest force 9.9 meV/Å
point 25
DAV:  14    -0.715693260736E+03   -0.70919E-07   -0.66823E-07 15450   0.101E-02
   1 F= -.71569326E+03 E0= -.71569326E+03  d E =0.000000E+00
  in kB      -0.86903    -0.93135    -1.45081     7.13563     0.26776     0.00650
  largest force 13.4 meV/Å
point 26
DAV:  14    -0.715693835960E+03   -0.68670E-07   -0.35952E-07 14625   0.964E-03
   1 F= -.71569384E+03 E0= -.71569384E+03  d E =0.000000E+00
  in kB      -0.94099    -1.05032    -1.65832     7.11747     0.23939     0.05944
  largest force 5.3 meV/Å
point 27
DAV:  14    -0.715693833846E+03   -0.18670E-07   -0.18330E-07 12990   0.641E-03
   1 F= -.71569383E+03 E0= -.71569383E+03  d E =0.000000E+00
  in kB      -0.96574    -1.05921    -1.73698     7.11672     0.23405     0.06796
  largest force 3.8 meV/Å
point 28
DAV:  14    -0.715693833859E+03   -0.59954E-08   -0.99095E-08 12750   0.440E-03
   1 F= -.71569383E+03 E0= -.71569383E+03  d E =0.000000E+00
  in kB      -0.97121    -1.06439    -1.74134     7.11654     0.23413     0.06796
  largest force 5.3 meV/Å
```

The last point's cell, positions and forces are:

```
  volume of cell :      873.18
      direct lattice vectors                 reciprocal lattice vectors
     3.557625500 -0.053120600 -0.007275200     0.281843746  0.047441355  0.023969552
    -1.942225300 11.519436700  0.037813300     0.001319895  0.086998833  0.010207696
    -1.398015400 -2.484501400 21.355843500     0.000093677 -0.000137881  0.046815683

 POSITION                                       TOTAL-FORCE (eV/Angst)
 -----------------------------------------------------------------------------------
      1.16626     -0.78112      7.58580         0.000167     -0.002090      0.000354
      1.29920      6.51654     13.14090        -0.000801     -0.000177      0.000290
      0.36696      4.72064     10.19255         0.000038     -0.000022      0.000581
      1.21428      1.44919     17.04081         0.000285      0.000039      0.001085
      0.90163      2.71618      7.14524         0.001109      0.001924     -0.000059
     -1.31233     10.10578      6.90451         0.000532      0.002390     -0.001163
      1.20742      4.95399     16.70339         0.000063      0.000362      0.000871
     -0.25040      0.72883     10.08722        -0.000087      0.000507     -0.001149
     -0.57790      3.18339     16.89433        -0.000764     -0.000708      0.000173
     -0.79474      1.51902      9.55483         0.000183     -0.001083     -0.000027
     -0.01465      9.34836     10.55467        -0.000721      0.000045      0.001261
     -1.02112      6.78067      7.73403        -0.001367      0.000416      0.000369
     -1.52188      7.15359      8.63653         0.000871      0.000424     -0.000466
     -0.44968      9.67745     11.50713         0.000603     -0.000046     -0.000381
      0.90700      3.81428      7.15494        -0.000801     -0.002101     -0.000253
      0.91226      3.91814     10.70554        -0.000438      0.000047     -0.000156
     -1.76653      6.83790     12.20381         0.001067      0.000347      0.000244
     -0.56726     -0.50361     17.27328         0.001039     -0.000130      0.000811
      0.72551     10.85174      0.14914        -0.000456     -0.000879     -0.000320
      0.91546      0.81338      1.03464        -0.000493     -0.002189      0.001294
      0.82387      6.96571      4.47244         0.000434     -0.000119      0.000885
      1.28115     -2.01509     19.27958        -0.000719      0.001052      0.000715
     -0.97947      5.32964      4.29021        -0.001340     -0.002132      0.000264
     -0.59467      3.56915     13.89915        -0.000673     -0.000411      0.000198
      2.73130      1.32572      4.33482         0.000050      0.000745     -0.000829
     -0.59379      3.49082     19.75629        -0.000118      0.001020      0.000974
     -2.48764      9.62923     14.77364        -0.000122      0.000082     -0.000357
     -2.39666      6.75598     19.08764         0.000037     -0.000248      0.001028
      1.24315      0.34873     19.88067        -0.000073     -0.000086      0.001043
     -0.67313      7.33985     16.23025        -0.000033     -0.000012     -0.000424
      0.83098      8.10758      2.32126         0.000811      0.000877      0.001068
      0.92583     -0.29022      3.48746         0.000591     -0.000571     -0.000802
     -0.56989      0.85568     13.88566         0.000225      0.001570     -0.005023
     -0.96861      7.02525      0.53236         0.000600      0.000517     -0.001838
      2.56106      4.39232      1.79872         0.001958      0.001061     -0.001487
     -2.46865      8.93289     17.37075        -0.001889      0.000661      0.002273
     -0.55981      5.16963     17.63849         0.000073     -0.001490      0.000339
      1.19257      3.17511     15.90203         0.000351     -0.000918     -0.001562
     -0.56024      1.38899     18.02790         0.000425     -0.000651     -0.000141
      1.22883     -0.36351     16.04520        -0.000616      0.001978      0.000316
 -----------------------------------------------------------------------------------
    total drift:                               -0.012829      0.012823     -0.006952
```

Strain 4 is ε₁ = 2%.

```
point 1
DAV:  12    -0.715600675602E+03    0.15526E-05   -0.24987E-06 18810   0.153E-02
   1 F= -.71560068E+03 E0= -.71560068E+03  d E =0.000000E+00
  in kB     -28.58304   -13.02089   -13.22303     0.79048    -1.42528     0.04979
  largest force 803.9 meV/Å
point 2
DAV:  11    -0.715644551091E+03    0.88535E-06   -0.21156E-06 19305   0.126E-02
   1 F= -.71564455E+03 E0= -.71564455E+03  d E =0.000000E+00
  in kB     -18.43408    -6.73332    -1.31950     0.03474     0.36028    -0.14048
  largest force 250.0 meV/Å
point 3
DAV:   9    -0.715644856379E+03   -0.25683E-06   -0.14640E-05 27975   0.212E-02
   1 F= -.71564486E+03 E0= -.71564486E+03  d E =0.000000E+00
  in kB     -19.07239    -5.99377    -2.19573    -0.08055    -0.03618     0.10781
  largest force 200.2 meV/Å
point 4
DAV:   9    -0.715650518515E+03    0.96683E-07   -0.47660E-06 21450   0.169E-02
   1 F= -.71565052E+03 E0= -.71565052E+03  d E =0.000000E+00
  in kB     -20.04725    -6.55151    -2.57777     0.00080     0.09868    -0.02702
  largest force 43.6 meV/Å
point 5
DAV:  14    -0.715650904979E+03   -0.35267E-07   -0.38987E-07 15480   0.899E-03
   1 F= -.71565090E+03 E0= -.71565090E+03  d E =0.000000E+00
  in kB     -19.68712    -6.81637    -2.51817     0.01408     0.08776    -0.01893
  largest force 15.0 meV/Å
point 6
DAV:  14    -0.715651071645E+03   -0.14683E-07   -0.40308E-07 14445   0.941E-03
   1 F= -.71565107E+03 E0= -.71565107E+03  d E =0.000000E+00
  in kB     -19.65091    -6.62164    -2.39594     0.00016     0.06470    -0.01406
  largest force 6.9 meV/Å
point 7
DAV:  14    -0.715651090277E+03   -0.56432E-07   -0.25289E-07 13050   0.825E-03
   1 F= -.71565109E+03 E0= -.71565109E+03  d E =0.000000E+00
  in kB     -19.66862    -6.60820    -2.33936    -0.00412     0.09127    -0.00655
  largest force 4.9 meV/Å
point 8
DAV:  14    -0.715651117643E+03   -0.22010E-07   -0.20263E-07 13050   0.737E-03
   1 F= -.71565112E+03 E0= -.71565112E+03  d E =0.000000E+00
  in kB     -19.69294    -6.65360    -2.41737    -0.00471     0.08773    -0.02045
  largest force 5.0 meV/Å
point 9
DAV:  14    -0.715651137455E+03   -0.34554E-07   -0.26623E-07 12945   0.872E-03
   1 F= -.71565114E+03 E0= -.71565114E+03  d E =0.000000E+00
  in kB     -19.67998    -6.68390    -2.42623    -0.00550     0.07174    -0.02479
  largest force 7.9 meV/Å
point 10
DAV:  14    -0.715651158805E+03   -0.20962E-07   -0.16136E-07 12960   0.670E-03
   1 F= -.71565116E+03 E0= -.71565116E+03  d E =0.000000E+00
  in kB     -19.67217    -6.67398    -2.42085    -0.00723     0.06884    -0.01193
  largest force 8.2 meV/Å
point 11
DAV:  14    -0.715651180857E+03   -0.12471E-07   -0.13110E-07 12960   0.541E-03
   1 F= -.71565118E+03 E0= -.71565118E+03  d E =0.000000E+00
  in kB     -19.68072    -6.67185    -2.42679    -0.00956     0.08205    -0.00010
  largest force 8.6 meV/Å
point 12
DAV:  14    -0.715651196568E+03   -0.15505E-07   -0.16447E-07 13230   0.650E-03
   1 F= -.71565120E+03 E0= -.71565120E+03  d E =0.000000E+00
  in kB     -19.67080    -6.67188    -2.41098    -0.01595     0.08927    -0.04710
  largest force 11.2 meV/Å
point 13
DAV:  14    -0.715651216265E+03   -0.18568E-07   -0.17630E-07 13080   0.721E-03
   1 F= -.71565122E+03 E0= -.71565122E+03  d E =0.000000E+00
  in kB     -19.65795    -6.67637    -2.40659    -0.01326     0.05913    -0.01773
  largest force 14.3 meV/Å
point 14
DAV:  14    -0.715651219936E+03   -0.21770E-07   -0.23964E-07 13080   0.817E-03
   1 F= -.71565122E+03 E0= -.71565122E+03  d E =0.000000E+00
  in kB     -19.64979    -6.68798    -2.42161    -0.00980     0.07065    -0.01336
  largest force 9.3 meV/Å
point 15
DAV:  14    -0.715651218941E+03   -0.13017E-07   -0.16756E-07 13080   0.664E-03
   1 F= -.71565122E+03 E0= -.71565122E+03  d E =0.000000E+00
  in kB     -19.65318    -6.68038    -2.41372    -0.01192     0.08943    -0.01822
  largest force 5.0 meV/Å
point 16
DAV:  14    -0.715651218992E+03    0.12733E-07   -0.93386E-08 12930   0.464E-03
   1 F= -.71565122E+03 E0= -.71565122E+03  d E =0.000000E+00
  in kB     -19.65363    -6.68068    -2.41452    -0.01212     0.08971    -0.01864
  largest force 4.1 meV/Å
```

The last point's cell, positions and forces are:

```
  volume of cell :      890.85
      direct lattice vectors                 reciprocal lattice vectors
     3.628781800  0.000243800 -0.007275200     0.275619727  0.043213698  0.023969551
    -1.805228600 11.492889200  0.037813300     0.000014621  0.086979035  0.010207696
    -1.464318000 -2.506035500 21.355843500     0.000093868 -0.000139286  0.046815683

 POSITION                                       TOTAL-FORCE (eV/Angst)
 -----------------------------------------------------------------------------------
      1.27711     -0.78354      7.54694         0.001801      0.001115      0.002687
      1.39921      6.53905     13.14477        -0.000320      0.000602      0.000694
      0.42274      4.70097     10.20990        -0.002017      0.002693     -0.001289
      1.26746      1.49374     17.07352         0.000309     -0.000163     -0.000797
      0.92102      2.71997      7.10788        -0.000307     -0.000281      0.000798
     -1.09392     10.08523      6.88105        -0.001707     -0.001290     -0.002534
      1.26833      4.96284     16.75981         0.000017     -0.000602     -0.000162
     -0.23932      0.70538     10.05780         0.000794     -0.000852      0.001005
     -0.54618      3.18207     16.88142         0.000030      0.000328      0.000211
     -0.79422      1.48962      9.52756        -0.000238      0.001907     -0.000224
      0.09667      9.34722     10.58734         0.000256      0.000201      0.000262
     -0.97039      6.77251      7.73517        -0.000152     -0.000016     -0.000341
     -1.49671      7.11680      8.63448        -0.000778      0.000946     -0.000279
     -0.31607      9.67091     11.55149         0.000346      0.000696      0.000339
      1.01085      3.81397      7.13778        -0.000081      0.000496      0.000216
      0.98579      3.90785     10.71827         0.001146     -0.002505      0.001547
     -1.72375      6.81886     12.21860        -0.000052     -0.000848     -0.000406
     -0.54700     -0.48852     17.28058         0.000453      0.000156     -0.000864
      0.93708     10.86530      0.12558        -0.001065     -0.000067     -0.000100
      0.92969      0.81570      1.00310        -0.000424     -0.000641      0.000073
      0.92666      6.97071      4.45154        -0.000380     -0.000036     -0.000019
      1.27086     -1.98471     19.26172         0.000005     -0.000183     -0.000666
     -0.88735      5.32031      4.27668         0.001261      0.000675     -0.000295
     -0.55026      3.57045     13.92656        -0.000001     -0.000102     -0.000268
      2.74807      1.32930      4.29022        -0.000190      0.000094      0.000853
     -0.54383      3.49520     19.76701         0.000144     -0.000508     -0.000329
     -2.35922      9.61570     14.80709         0.000247      0.000219     -0.000405
     -2.35293      6.73270     19.09228         0.000337      0.000024      0.000357
      1.27249      0.37989     19.87111         0.000150      0.000482     -0.000270
     -0.54240      7.34673     16.25910         0.000139     -0.000508      0.000763
      0.92652      8.11081      2.29772         0.000283      0.000286     -0.000003
      0.93240     -0.29479      3.44838        -0.001088      0.001608     -0.000615
     -0.55362      0.85959     13.92025        -0.000231      0.001286     -0.003861
     -0.89241      7.01691      0.52257         0.000365     -0.000409      0.000322
      2.73879      4.43165      1.78608        -0.000173      0.001068      0.000721
     -2.35367      8.91248     17.38003         0.000123     -0.000432      0.000029
     -0.54476      5.16014     17.65199         0.000330     -0.001821      0.000935
      1.26636      3.21005     15.92284         0.000798     -0.001469     -0.001381
     -0.54519      1.39553     18.02670         0.000103      0.000656      0.001427
      1.26436     -0.31786     16.07492        -0.000231     -0.002809      0.001867
 -----------------------------------------------------------------------------------
    total drift:                               -0.005876      0.001106      0.002238
```

Strain 4 reversed is ε₁ = −2%.

```
point 1
DAV:  12    -0.715585218344E+03    0.15488E-05   -0.69994E-06 21360   0.200E-02
   1 F= -.71558522E+03 E0= -.71558522E+03  d E =0.000000E+00
  in kB      29.85886    10.84881    10.98529    -0.80097     1.86273    -0.18685
  largest force 819.0 meV/Å
point 2
DAV:  13    -0.715639441186E+03    0.66488E-06   -0.45803E-06 21216   0.236E-02
   1 F= -.71563944E+03 E0= -.71563944E+03  d E =0.000000E+00
  in kB      18.22603     4.44966    -1.14206    -0.05107     0.08935    -0.10599
  largest force 96.9 meV/Å
point 3
DAV:   9    -0.715640477492E+03   -0.67561E-06   -0.98026E-06 26364   0.339E-02
   1 F= -.71564048E+03 E0= -.71564048E+03  d E =0.000000E+00
  in kB      18.67935     3.73173    -1.51445     0.08470     0.18965    -0.17873
  largest force 34.7 meV/Å
point 4
DAV:   9    -0.715641100219E+03   -0.92233E-06   -0.90653E-06 26328   0.198E-02
   1 F= -.71564110E+03 E0= -.71564110E+03  d E =0.000000E+00
  in kB      19.26627     4.11068    -0.97127     0.05095     0.23554    -0.03544
  largest force 48.2 meV/Å
point 5
DAV:  14    -0.715641696062E+03   -0.86897E-07   -0.48590E-07 17232   0.111E-02
   1 F= -.71564170E+03 E0= -.71564170E+03  d E =0.000000E+00
  in kB      19.02416     4.34724    -0.78205     0.05201     0.19321    -0.23847
  largest force 28.7 meV/Å
point 6
DAV:  14    -0.715641558035E+03   -0.79046E-07   -0.47292E-07 17064   0.111E-02
   1 F= -.71564156E+03 E0= -.71564156E+03  d E =0.000000E+00
  in kB      18.82500     4.21652    -0.97642     0.01464     0.17540    -0.01771
  largest force 30.4 meV/Å
point 7
DAV:  14    -0.715642270384E+03   -0.77729E-07   -0.38833E-07 16188   0.959E-03
   1 F= -.71564227E+03 E0= -.71564227E+03  d E =0.000000E+00
  in kB      18.99399     4.18249    -1.00412     0.05059     0.21575    -0.19904
  largest force 14.0 meV/Å
point 8
DAV:  14    -0.715642411769E+03   -0.49746E-07   -0.43615E-07 15768   0.100E-02
   1 F= -.71564241E+03 E0= -.71564241E+03  d E =0.000000E+00
  in kB      18.95873     4.15790    -0.96399     0.05341     0.22943    -0.05347
  largest force 13.7 meV/Å
point 9
DAV:  14    -0.715642518079E+03   -0.50837E-07   -0.42713E-07 14268   0.102E-02
   1 F= -.71564252E+03 E0= -.71564252E+03  d E =0.000000E+00
  in kB      18.96433     4.20226    -0.95014     0.05068     0.20355    -0.10093
  largest force 10.2 meV/Å
point 10
DAV:  14    -0.715642564489E+03   -0.14079E-07   -0.26946E-07 13800   0.768E-03
   1 F= -.71564256E+03 E0= -.71564256E+03  d E =0.000000E+00
  in kB      18.97148     4.18382    -0.97439     0.05656     0.23873    -0.10736
  largest force 9.6 meV/Å
point 11
DAV:  14    -0.715642607036E+03   -0.19762E-07   -0.24089E-07 13848   0.714E-03
   1 F= -.71564261E+03 E0= -.71564261E+03  d E =0.000000E+00
  in kB      18.96015     4.20461    -0.93832     0.06915     0.22061    -0.10148
  largest force 10.3 meV/Å
point 12
DAV:  14    -0.715642660546E+03   -0.33047E-07   -0.25167E-07 12888   0.717E-03
   1 F= -.71564266E+03 E0= -.71564266E+03  d E =0.000000E+00
  in kB      18.96372     4.24251    -0.91122     0.05899     0.19645    -0.08930
  largest force 11.9 meV/Å
point 13
DAV:  14    -0.715642735863E+03    0.22318E-06   -0.26995E-07 13908   0.862E-03
   1 F= -.71564274E+03 E0= -.71564274E+03  d E =0.000000E+00
  in kB      18.94623     4.23908    -0.92785     0.04637     0.19066    -0.13071
  largest force 14.6 meV/Å
point 14
DAV:  14    -0.715642816508E+03   -0.25910E-07   -0.20674E-07 14088   0.744E-03
   1 F= -.71564282E+03 E0= -.71564282E+03  d E =0.000000E+00
  in kB      18.90920     4.21393    -0.96705     0.05892     0.20363    -0.11300
  largest force 25.1 meV/Å
point 15
DAV:  14    -0.715642875066E+03   -0.38723E-07   -0.32231E-07 15492   0.928E-03
   1 F= -.71564288E+03 E0= -.71564288E+03  d E =0.000000E+00
  in kB      18.85038     4.22466    -1.00463     0.05236     0.15201    -0.10519
  largest force 57.6 meV/Å
point 16
DAV:  14    -0.715642913271E+03   -0.19521E-07   -0.16220E-07 14118   0.639E-03
   1 F= -.71564291E+03 E0= -.71564291E+03  d E =0.000000E+00
  in kB      18.87699     4.29429    -0.90731     0.06430     0.17545    -0.09577
  largest force 27.1 meV/Å
point 17
DAV:  14    -0.715642936740E+03   -0.60470E-07   -0.34586E-07 13908   0.761E-03
   1 F= -.71564294E+03 E0= -.71564294E+03  d E =0.000000E+00
  in kB      18.92502     4.38883    -0.72747     0.08780     0.21402    -0.04612
  largest force 36.0 meV/Å
point 18
DAV:  14    -0.715642969317E+03   -0.20787E-07   -0.24027E-07 12996   0.768E-03
   1 F= -.71564297E+03 E0= -.71564297E+03  d E =0.000000E+00
  in kB      18.93757     4.37254    -0.73633     0.07824     0.22996    -0.06664
  largest force 34.3 meV/Å
point 19
DAV:  14    -0.715642913189E+03   -0.15018E-07   -0.26938E-07 13032   0.758E-03
   1 F= -.71564291E+03 E0= -.71564291E+03  d E =0.000000E+00
  in kB      18.87468     4.28870    -0.90930     0.06376     0.17299    -0.09593
  largest force 27.4 meV/Å
point 20
DAV:  14    -0.715642913299E+03    0.97498E-08   -0.78971E-08 11856   0.433E-03
   1 F= -.71564291E+03 E0= -.71564291E+03  d E =0.000000E+00
  in kB      18.87746     4.29298    -0.90690     0.06413     0.17379    -0.09559
  largest force 27.4 meV/Å
point 21
DAV:  14    -0.715642912282E+03   -0.30747E-06   -0.40205E-06 19260   0.154E-02
   1 F= -.71564291E+03 E0= -.71564291E+03  d E =0.000000E+00
  in kB      18.85047     4.26964    -0.93822     0.06482     0.17684    -0.09639
  largest force 28.0 meV/Å
point 22
DAV:  14    -0.715642901911E+03   -0.34539E-07   -0.37953E-07 17184   0.987E-03
   1 F= -.71564290E+03 E0= -.71564290E+03  d E =0.000000E+00
  in kB      18.85982     4.28361    -0.96710     0.07344     0.17643    -0.05759
  largest force 5.7 meV/Å
point 23
DAV:  14    -0.715642907657E+03   -0.39916E-07   -0.32574E-07 15480   0.810E-03
   1 F= -.71564291E+03 E0= -.71564291E+03  d E =0.000000E+00
  in kB      18.88945     4.29495    -0.91250     0.07031     0.22201    -0.12607
  largest force 8.8 meV/Å
point 24
DAV:  14    -0.715642976167E+03   -0.16305E-07   -0.24287E-07 14844   0.795E-03
   1 F= -.71564298E+03 E0= -.71564298E+03  d E =0.000000E+00
  in kB      18.90345     4.31085    -0.84940     0.07597     0.21218    -0.08482
  largest force 5.1 meV/Å
point 25
DAV:  14    -0.715642906893E+03   -0.26739E-07   -0.25956E-07 14436   0.790E-03
   1 F= -.71564291E+03 E0= -.71564291E+03  d E =0.000000E+00
  in kB      18.91824     4.32497    -0.79991     0.08781     0.17933    -0.08233
  largest force 7.9 meV/Å
point 26
DAV:  14    -0.715642969335E+03   -0.38883E-07   -0.25875E-07 13710   0.729E-03
   1 F= -.71564297E+03 E0= -.71564297E+03  d E =0.000000E+00
  in kB      18.92514     4.33566    -0.79212     0.07977     0.18912    -0.06221
  largest force 4.1 meV/Å
point 27
DAV:  14    -0.715642969444E+03   -0.26899E-07   -0.12630E-07 13380   0.511E-03
   1 F= -.71564297E+03 E0= -.71564297E+03  d E =0.000000E+00
  in kB      18.92318     4.33375    -0.79254     0.07944     0.18893    -0.06243
  largest force 4.9 meV/Å
```

The last point's cell, positions and forces are:

```
  volume of cell :      855.91
      direct lattice vectors                 reciprocal lattice vectors
     3.486476600  0.000243800 -0.007275200     0.286869514  0.043213701  0.023969552
    -1.734435400 11.492889200  0.037813300     0.000015218  0.086979035  0.010207696
    -1.406893800 -2.506035500 21.355843500     0.000097700 -0.000139286  0.046815683

 POSITION                                       TOTAL-FORCE (eV/Angst)
 -----------------------------------------------------------------------------------
      1.19115     -0.74538      7.55347        -0.001339     -0.000468     -0.000685
      1.37598      6.51669     13.11084         0.000954     -0.000632     -0.002307
      0.40850      4.73624     10.20161         0.000592     -0.000664      0.000370
      1.21948      1.44779     17.00907        -0.000159      0.000317      0.000431
      0.89169      2.77215      7.15932         0.001104      0.000034      0.001483
     -1.01633     10.04989      6.88800         0.001150     -0.000315      0.004723
      1.22032      4.99162     16.65661        -0.000034     -0.000072      0.000103
     -0.26184      0.70240     10.07362         0.000255      0.000249     -0.000752
     -0.52310      3.17910     16.92560        -0.001284     -0.000337      0.000834
     -0.75957      1.52335      9.54225        -0.000168     -0.000901      0.000803
      0.07334      9.36373     10.52453        -0.000495      0.001116      0.001246
     -0.97094      6.77633      7.73738        -0.000409     -0.000798      0.004330
     -1.44040      7.15037      8.65611         0.001312      0.001131     -0.001784
     -0.29402      9.66092     11.51519         0.000759     -0.001431     -0.001806
      0.96418      3.86786      7.17138        -0.000332      0.000133      0.002628
      0.91195      3.91053     10.72062         0.000304      0.001462     -0.001297
     -1.66515      6.83238     12.16539        -0.000634      0.000606      0.001817
     -0.52379     -0.53256     17.27127         0.000145      0.000083      0.000288
      0.89916     10.86293      0.17356        -0.000207      0.000197     -0.000019
      0.89240      0.83773      1.06413        -0.000103      0.000280     -0.000124
      0.90132      6.99155      4.49877         0.000368      0.001552      0.000275
      1.22256     -2.00529     19.30065        -0.000330     -0.000586      0.000362
     -0.84118      5.31537      4.30740         0.000665      0.001401      0.001208
     -0.52933      3.55145     13.88466        -0.000525      0.000691     -0.000609
      2.64382      1.39686      4.37746        -0.000171      0.000274      0.000513
     -0.51577      3.47239     19.75799         0.000220      0.000055      0.000486
     -2.26491      9.57457     14.74547        -0.000094     -0.000529      0.000173
     -2.25899      6.71488     19.09148        -0.000363      0.000003      0.000633
      1.22483      0.35814     19.89374        -0.000191     -0.000175      0.000284
     -0.51924      7.32114     16.19883        -0.000207     -0.000330      0.000592
      0.89968      8.13712      2.35216         0.000794      0.000565     -0.000970
      0.89932     -0.26290      3.52119         0.000554     -0.001840     -0.003490
     -0.53044      0.83001     13.85725         0.000308     -0.000774     -0.002476
     -0.84700      7.01190      0.54571        -0.000447      0.001087     -0.003513
      2.64205      4.43788      1.81457         0.000503      0.001008     -0.002334
     -2.25943      8.88355     17.36419        -0.000806      0.000575     -0.000286
     -0.52112      5.17468     17.63595         0.000273     -0.000797     -0.000686
      1.21800      3.18892     15.89359        -0.000659     -0.001315     -0.000354
     -0.52165      1.36975     18.03490        -0.000776     -0.000342     -0.001679
      1.21652     -0.36927     16.02193        -0.000523     -0.000511      0.001591
 -----------------------------------------------------------------------------------
    total drift:                               -0.004294      0.006589     -0.015023
```

Strain 5 is ε₂ = 2%.

```
point 1
DAV:  21    -0.715544541215E+03    0.22911E-06   -0.35676E-06 19950   0.152E-02
   1 F= -.71554454E+03 E0= -.71554454E+03  d E =0.000000E+00
  in kB     -12.78123   -38.69446   -13.81612     1.42304     1.17999    -1.79353
  largest force 3139.8 meV/Å
point 2
DAV:  11    -0.715677763938E+03    0.48705E-06   -0.49513E-06 21030   0.193E-02
   1 F= -.71567776E+03 E0= -.71567776E+03  d E =0.000000E+00
  in kB      -6.17951   -12.85522    -1.51892     0.08242     0.61057    -0.10274
  largest force 120.2 meV/Å
point 3
DAV:   9    -0.715680513282E+03    0.74333E-06   -0.13124E-05 29610   0.188E-02
   1 F= -.71568051E+03 E0= -.71568051E+03  d E =0.000000E+00
  in kB      -6.54801   -14.07202    -2.87797    -0.03807     0.21710    -0.00716
  largest force 86.4 meV/Å
point 4
DAV:   8    -0.715681239674E+03   -0.50350E-07   -0.51257E-06 22440   0.160E-02
   1 F= -.71568124E+03 E0= -.71568124E+03  d E =0.000000E+00
  in kB      -6.48638   -14.45222    -2.54166     0.02034     0.29250    -0.02691
  largest force 32.3 meV/Å
point 5
DAV:  14    -0.715681399584E+03   -0.31578E-07   -0.36238E-07 14535   0.880E-03
   1 F= -.71568140E+03 E0= -.71568140E+03  d E =0.000000E+00
  in kB      -6.59076   -14.33615    -2.67508     0.02560     0.22104    -0.08709
  largest force 33.6 meV/Å
point 6
DAV:  14    -0.715681540221E+03   -0.12886E-07   -0.18692E-07 14025   0.746E-03
   1 F= -.71568154E+03 E0= -.71568154E+03  d E =0.000000E+00
  in kB      -6.58015   -14.20409    -2.69678     0.00829     0.27710    -0.03720
  largest force 22.6 meV/Å
point 7
DAV:  14    -0.715681723870E+03   -0.33106E-07   -0.24444E-07 14310   0.833E-03
   1 F= -.71568172E+03 E0= -.71568172E+03  d E =0.000000E+00
  in kB      -6.53626   -14.15570    -2.58994     0.00184     0.29178    -0.02941
  largest force 38.4 meV/Å
point 8
DAV:  14    -0.715681789127E+03   -0.19019E-07   -0.30637E-07 15360   0.748E-03
   1 F= -.71568179E+03 E0= -.71568179E+03  d E =0.000000E+00
  in kB      -6.59580   -14.24573    -2.69736     0.00875     0.29020     0.05702
  largest force 165.2 meV/Å
point 9
DAV:  14    -0.715682069411E+03   -0.83674E-08   -0.18083E-07 15015   0.643E-03
   1 F= -.71568207E+03 E0= -.71568207E+03  d E =0.000000E+00
  in kB      -6.56278   -14.09507    -2.55854    -0.01908     0.18576     0.01303
  largest force 84.8 meV/Å
point 10
DAV:  14    -0.715682169893E+03   -0.42986E-07   -0.24530E-07 14865   0.665E-03
   1 F= -.71568217E+03 E0= -.71568217E+03  d E =0.000000E+00
  in kB      -6.54287   -14.04068    -2.38053     0.09119     0.17315    -0.06341
  largest force 85.7 meV/Å
point 11
DAV:  14    -0.715682276660E+03   -0.27678E-07   -0.19240E-07 15030   0.718E-03
   1 F= -.71568228E+03 E0= -.71568228E+03  d E =0.000000E+00
  in kB      -6.63125   -14.05384    -2.66592     0.02423     0.18584    -0.03893
  largest force 27.1 meV/Å
point 12
DAV:  14    -0.715682294290E+03   -0.20860E-07   -0.17694E-07 15405   0.600E-03
   1 F= -.71568229E+03 E0= -.71568229E+03  d E =0.000000E+00
  in kB      -6.64087   -14.00229    -2.83077    -0.06560     0.14371     0.06725
  largest force 145.1 meV/Å
point 13
DAV:  14    -0.715682377548E+03   -0.13577E-07   -0.14797E-07 14220   0.598E-03
   1 F= -.71568238E+03 E0= -.71568238E+03  d E =0.000000E+00
  in kB      -6.61807   -14.07171    -2.75740    -0.01206     0.14036    -0.03961
  largest force 62.6 meV/Å
point 14
DAV:  14    -0.715682466417E+03   -0.25197E-07   -0.21813E-07 13320   0.742E-03
   1 F= -.71568247E+03 E0= -.71568247E+03  d E =0.000000E+00
  in kB      -6.58373   -14.03718    -2.61065     0.02563     0.14091    -0.03442
  largest force 9.1 meV/Å
point 15
DAV:  14    -0.715682446586E+03   -0.67739E-08   -0.18623E-07 13710   0.614E-03
   1 F= -.71568245E+03 E0= -.71568245E+03  d E =0.000000E+00
  in kB      -6.56115   -13.99825    -2.50534     0.07109     0.18524    -0.05896
  largest force 32.1 meV/Å
point 16
DAV:  14    -0.715682481174E+03   -0.13511E-07   -0.15577E-07 14025   0.603E-03
   1 F= -.71568248E+03 E0= -.71568248E+03  d E =0.000000E+00
  in kB      -6.61837   -14.03140    -2.63376     0.04175     0.15851    -0.04684
  largest force 38.9 meV/Å
point 17
DAV:  14    -0.715682526734E+03   -0.11503E-07   -0.14834E-07 13350   0.619E-03
   1 F= -.71568253E+03 E0= -.71568253E+03  d E =0.000000E+00
  in kB      -6.56953   -13.93916    -2.56591    -0.00521     0.07851    -0.02986
  largest force 57.4 meV/Å
point 18
DAV:  14    -0.715682484975E+03   -0.51536E-07   -0.31807E-07 14280   0.900E-03
   1 F= -.71568248E+03 E0= -.71568248E+03  d E =0.000000E+00
  in kB      -6.59154   -13.98122    -2.67285     0.01103     0.09503    -0.01241
  largest force 32.9 meV/Å
point 19
DAV:  14    -0.715682465664E+03    0.25336E-06   -0.35904E-06 19530   0.141E-02
   1 F= -.71568247E+03 E0= -.71568247E+03  d E =0.000000E+00
  in kB      -6.57705   -14.03213    -2.61735     0.02618     0.14204    -0.03522
  largest force 11.4 meV/Å
point 20
DAV:  14    -0.715682447308E+03   -0.40440E-07   -0.31741E-07 15285   0.938E-03
   1 F= -.71568245E+03 E0= -.71568245E+03  d E =0.000000E+00
  in kB      -6.62325   -14.05320    -2.66920     0.04749     0.13588    -0.04593
  largest force 4.0 meV/Å
point 21
DAV:  14    -0.715682447771E+03   -0.89894E-07   -0.30835E-07 13575   0.479E-03
   1 F= -.71568245E+03 E0= -.71568245E+03  d E =0.000000E+00
  in kB      -6.62560   -14.05757    -2.66908     0.04721     0.13725    -0.04587
  largest force 5.5 meV/Å
```

The last point's cell, positions and forces are:

```
  volume of cell :      890.85
      direct lattice vectors                 reciprocal lattice vectors
     3.557629200  0.000248700 -0.007275200     0.281132122  0.042366372  0.023969552
    -1.769832000 11.722747000  0.037813300     0.000014913  0.085273563  0.010207696
    -1.435605900 -2.556156200 21.355843500     0.000095746 -0.000136555  0.046815683

 POSITION                                       TOTAL-FORCE (eV/Angst)
 -----------------------------------------------------------------------------------
      1.28666     -0.78011      7.54536        -0.000552      0.001648     -0.002748
      1.37539      6.56138     13.21108         0.001738     -0.003230      0.002258
      0.40585      4.84750     10.23754        -0.001959      0.001695     -0.000924
      1.24178      1.49264     17.01580         0.000209      0.000500      0.002588
      0.92580      2.85591      7.13529         0.000142     -0.000859     -0.001313
     -0.96182     10.23790      6.89097        -0.000482     -0.000512     -0.000117
      1.24242      5.06520     16.69743         0.000294      0.000727      0.000585
     -0.26321      0.69586     10.04139         0.001255      0.000159      0.001520
     -0.53684      3.24252     16.91833         0.000414     -0.000040      0.000550
     -0.74381      1.55193      9.55122        -0.001348     -0.000120     -0.001100
      0.05887      9.52837     10.56691         0.000734      0.000060     -0.002132
     -0.98761      6.91257      7.73628         0.001151      0.000352     -0.001377
     -1.46390      7.27163      8.65745        -0.001434      0.000499     -0.000916
     -0.32783      9.83925     11.54589         0.000619      0.001073      0.003163
      0.99137      3.95167      7.16227         0.000358      0.000792     -0.002568
      0.93130      4.00631     10.70745         0.001578     -0.001872      0.002140
     -1.74602      6.96220     12.29396        -0.000979      0.003381      0.000109
     -0.53679     -0.51482     17.28020        -0.000480     -0.000098      0.001430
      0.91501     11.14134      0.14712         0.000574      0.001048      0.001003
      0.90778      0.87676      1.02984         0.000360     -0.000300     -0.000738
      0.91649      7.11980      4.42792        -0.000891     -0.000769     -0.001239
      1.24490     -2.01030     19.27631        -0.001291      0.000122     -0.000091
     -0.86193      5.45517      4.24972         0.000100      0.000689      0.000949
     -0.54444      3.53439     13.91579        -0.000368     -0.001012      0.000338
      2.69282      1.37330      4.33690         0.000084     -0.000220     -0.000277
     -0.53031      3.55167     19.73403         0.000168      0.001194      0.000324
     -2.31222      9.78843     14.79636        -0.000599     -0.000304      0.000401
     -2.30735      6.86114     19.07571         0.000191     -0.000258     -0.000481
      1.24710      0.37448     19.86047         0.000193     -0.000751      0.000471
     -0.53179      7.49643     16.26051        -0.000254      0.000554     -0.001939
      0.91305      8.26777      2.28123        -0.000485     -0.000174      0.000166
      0.91219     -0.25642      3.46735        -0.000416      0.000466      0.001052
     -0.54480      0.80531     13.89862        -0.000174      0.000183     -0.000694
     -0.87013      7.14892      0.48986        -0.000027     -0.001113      0.004146
      2.69030      4.56997      1.76007        -0.001143     -0.002281     -0.000793
     -2.30746      9.09918     17.38095        -0.000317      0.000056     -0.000928
     -0.53480      5.27210     17.63404         0.000699      0.000942      0.000435
      1.23995      3.26133     15.92850         0.000900      0.000806     -0.000809
     -0.53492      1.39781     18.00887         0.001075     -0.003941     -0.003680
      1.23959     -0.35980     16.06282         0.000366      0.000910      0.001237
 -----------------------------------------------------------------------------------
    total drift:                               -0.005725     -0.000880      0.000552
```

Strain 5 reversed is ε₂ = −2%.

```
point 1
DAV:  11    -0.715525749078E+03    0.13873E-05   -0.48201E-06 22665   0.155E-02
   1 F= -.71552575E+03 E0= -.71552575E+03  d E =0.000000E+00
  in kB      11.13485    41.01123    11.79348    -1.52046    -1.05974     1.95169
  largest force 3700.8 meV/Å
point 2
DAV:  11    -0.715669477973E+03    0.99800E-06   -0.21993E-06 18915   0.294E-02
   1 F= -.71566948E+03 E0= -.71566948E+03  d E =0.000000E+00
  in kB       4.79557    13.69399    -0.86841    -0.09426    -0.20700     0.29511
  largest force 504.2 meV/Å
point 3
DAV:  10    -0.715659816191E+03    0.39485E-06   -0.53506E-06 22125   0.162E-02
   1 F= -.71565982E+03 E0= -.71565982E+03  d E =0.000000E+00
  in kB       3.61876    11.65466    -1.57060     0.13030    -0.35775    -0.81330
  largest force 148.4 meV/Å
point 4
DAV:  10    -0.715672230307E+03    0.20200E-06   -0.64533E-06 20925   0.170E-02
   1 F= -.71567223E+03 E0= -.71567223E+03  d E =0.000000E+00
  in kB       4.06686    12.52308    -0.68046     0.10980    -0.09101     0.19035
  largest force 119.7 meV/Å
point 5
DAV:  14    -0.715674659533E+03    0.18532E-07   -0.17276E-07 15465   0.579E-03
   1 F= -.71567466E+03 E0= -.71567466E+03  d E =0.000000E+00
  in kB       4.21684    12.43742    -0.60897     0.13683    -0.00433    -0.33379
  largest force 160.1 meV/Å
point 6
DAV:  14    -0.715675030013E+03   -0.65025E-07   -0.55689E-07 15825   0.115E-02
   1 F= -.71567503E+03 E0= -.71567503E+03  d E =0.000000E+00
  in kB       4.58669    12.87367    -0.61056     0.02040     0.01366     0.00641
  largest force 94.0 meV/Å
point 7
DAV:  14    -0.715675923416E+03   -0.60230E-07   -0.62468E-07 15645   0.118E-02
   1 F= -.71567592E+03 E0= -.71567592E+03  d E =0.000000E+00
  in kB       4.35792    12.74814    -0.55245     0.03288    -0.01265    -0.00678
  largest force 21.5 meV/Å
point 8
DAV:  14    -0.715676000640E+03   -0.24324E-07   -0.33642E-07 14325   0.785E-03
   1 F= -.71567600E+03 E0= -.71567600E+03  d E =0.000000E+00
  in kB       4.32620    12.61945    -0.68414     0.06142     0.08179    -0.06533
  largest force 32.8 meV/Å
point 9
DAV:  14    -0.715676096406E+03   -0.34568E-07   -0.21081E-07 13545   0.697E-03
   1 F= -.71567610E+03 E0= -.71567610E+03  d E =0.000000E+00
  in kB       4.36173    12.64871    -0.64849     0.06546     0.05599    -0.05979
  largest force 20.5 meV/Å
point 10
DAV:  14    -0.715676206986E+03   -0.16727E-07   -0.22259E-07 13140   0.699E-03
   1 F= -.71567621E+03 E0= -.71567621E+03  d E =0.000000E+00
  in kB       4.40022    12.70803    -0.59460     0.04998     0.06394    -0.01517
  largest force 19.3 meV/Å
point 11
DAV:  14    -0.715676304665E+03   -0.17833E-07   -0.17539E-07 13080   0.647E-03
   1 F= -.71567630E+03 E0= -.71567630E+03  d E =0.000000E+00
  in kB       4.36934    12.70281    -0.61375     0.04121     0.04073    -0.04583
  largest force 23.8 meV/Å
point 12
DAV:  14    -0.715676506431E+03   -0.16153E-07   -0.14591E-07 15210   0.627E-03
   1 F= -.71567651E+03 E0= -.71567651E+03  d E =0.000000E+00
  in kB       4.32555    12.61821    -0.68271     0.05440     0.06254     0.00924
  largest force 69.8 meV/Å
point 13
DAV:  14    -0.715676595621E+03   -0.14610E-07   -0.25491E-07 15360   0.800E-03
   1 F= -.71567660E+03 E0= -.71567660E+03  d E =0.000000E+00
  in kB       4.34659    12.53241    -0.73463     0.06115     0.13550     0.03249
  largest force 96.5 meV/Å
point 14
DAV:  14    -0.715676652673E+03   -0.24149E-07   -0.17653E-07 13950   0.628E-03
   1 F= -.71567665E+03 E0= -.71567665E+03  d E =0.000000E+00
  in kB       4.40135    12.54592    -0.61601     0.06186     0.08461    -0.00954
  largest force 25.9 meV/Å
point 15
DAV:  14    -0.715676688726E+03   -0.21282E-07   -0.19292E-07 13095   0.703E-03
   1 F= -.71567669E+03 E0= -.71567669E+03  d E =0.000000E+00
  in kB       4.45948    12.60580    -0.47187     0.03981     0.06770    -0.06395
  largest force 50.9 meV/Å
point 16
DAV:  14    -0.715676691158E+03   -0.19863E-07   -0.18171E-07 13170   0.657E-03
   1 F= -.71567669E+03 E0= -.71567669E+03  d E =0.000000E+00
  in kB       4.45941    12.63022    -0.45180     0.01806     0.05553    -0.05755
  largest force 29.1 meV/Å
point 17
DAV:  14    -0.715676711414E+03   -0.18779E-07   -0.25176E-07 13170   0.716E-03
   1 F= -.71567671E+03 E0= -.71567671E+03  d E =0.000000E+00
  in kB       4.41493    12.58924    -0.59401     0.02916     0.07905    -0.02083
  largest force 27.3 meV/Å
point 18
DAV:  14    -0.715676725138E+03   -0.13868E-07   -0.15140E-07 13170   0.649E-03
   1 F= -.71567673E+03 E0= -.71567673E+03  d E =0.000000E+00
  in kB       4.38863    12.53502    -0.64630     0.05275     0.09645     0.00406
  largest force 26.3 meV/Å
point 19
DAV:  14    -0.715676652763E+03   -0.15571E-07   -0.15328E-07 13230   0.620E-03
   1 F= -.71567665E+03 E0= -.71567665E+03  d E =0.000000E+00
  in kB       4.40371    12.54913    -0.61404     0.06146     0.08516    -0.00994
  largest force 25.9 meV/Å
point 20
DAV:  14    -0.715676652807E+03   -0.14697E-07   -0.59795E-08 12720   0.404E-03
   1 F= -.71567665E+03 E0= -.71567665E+03  d E =0.000000E+00
  in kB       4.39808    12.54284    -0.62004     0.06135     0.08495    -0.00927
  largest force 26.3 meV/Å
point 21
DAV:  14    -0.715676651855E+03   -0.19555E-06   -0.15191E-06 18135   0.144E-02
   1 F= -.71567665E+03 E0= -.71567665E+03  d E =0.000000E+00
  in kB       4.38595    12.53016    -0.64126     0.06116     0.08600    -0.01060
  largest force 27.6 meV/Å
point 22
DAV:  14    -0.715676678475E+03   -0.11118E-07   -0.26159E-07 15390   0.803E-03
   1 F= -.71567668E+03 E0= -.71567668E+03  d E =0.000000E+00
  in kB       4.42544    12.53432    -0.61299     0.04676     0.13905     0.00770
  largest force 7.4 meV/Å
point 23
DAV:  14    -0.715676683334E+03   -0.23436E-07   -0.14966E-07 15120   0.632E-03
   1 F= -.71567668E+03 E0= -.71567668E+03  d E =0.000000E+00
  in kB       4.41005    12.53780    -0.60660     0.03563     0.10495    -0.03297
  largest force 10.8 meV/Å
point 24
DAV:  14    -0.715676736537E+03   -0.10310E-07   -0.21368E-07 13095   0.715E-03
   1 F= -.71567674E+03 E0= -.71567674E+03  d E =0.000000E+00
  in kB       4.44107    12.56357    -0.57076     0.03784     0.12132    -0.01450
  largest force 7.0 meV/Å
point 25
DAV:  14    -0.715676741022E+03   -0.26070E-07   -0.23342E-07 13230   0.711E-03
   1 F= -.71567674E+03 E0= -.71567674E+03  d E =0.000000E+00
  in kB       4.43490    12.59399    -0.51059     0.03958     0.09618    -0.02710
  largest force 7.0 meV/Å
point 26
DAV:  14    -0.715676689713E+03   -0.27561E-07   -0.23708E-07 13185   0.722E-03
   1 F= -.71567669E+03 E0= -.71567669E+03  d E =0.000000E+00
  in kB       4.44858    12.60890    -0.44897     0.04802     0.08301    -0.01713
  largest force 12.9 meV/Å
point 27
DAV:  14    -0.715676744480E+03   -0.28063E-07   -0.21305E-07 12930   0.697E-03
   1 F= -.71567674E+03 E0= -.71567674E+03  d E =0.000000E+00
  in kB       4.45131    12.57791    -0.49335     0.05173     0.10317    -0.00798
  largest force 5.5 meV/Å
point 28
DAV:  14    -0.715676647517E+03   -0.34037E-07   -0.35960E-07 13815   0.914E-03
   1 F= -.71567665E+03 E0= -.71567665E+03  d E =0.000000E+00
  in kB       4.41794    12.50107    -0.66023     0.04070     0.14971    -0.04762
  largest force 19.4 meV/Å
point 29
DAV:  14    -0.715676669995E+03   -0.18867E-07   -0.16657E-07 13140   0.604E-03
   1 F= -.71567667E+03 E0= -.71567667E+03  d E =0.000000E+00
  in kB       4.40325    12.53294    -0.65825     0.03556     0.12380    -0.01376
  largest force 12.2 meV/Å
point 30
DAV:  14    -0.715676260808E+03   -0.26943E-07   -0.52914E-07 15555   0.856E-03
   1 F= -.71567626E+03 E0= -.71567626E+03  d E =0.000000E+00
  in kB       4.44896    12.75161    -0.40068     0.02318     0.01296     0.02179
  largest force 51.0 meV/Å
point 31
DAV:  14    -0.715676744424E+03   -0.18583E-07   -0.44427E-07 15570   0.102E-02
   1 F= -.71567674E+03 E0= -.71567674E+03  d E =0.000000E+00
  in kB       4.46149    12.58855    -0.48388     0.05095     0.10374    -0.00872
  largest force 5.4 meV/Å
point 32
DAV:  14    -0.715676744579E+03    0.25902E-08   -0.12203E-07 13050   0.538E-03
   1 F= -.71567674E+03 E0= -.71567674E+03  d E =0.000000E+00
  in kB       4.45719    12.58386    -0.48527     0.05119     0.10333    -0.00806
  largest force 5.3 meV/Å
```

The last point's cell, positions and forces are:

```
  volume of cell :      855.91
      direct lattice vectors                 reciprocal lattice vectors
     3.557629200  0.000238900 -0.007275200     0.281132123  0.044095612  0.023969552
    -1.769832000 11.263031400  0.037813300     0.000014914  0.088754117  0.010207696
    -1.435605900 -2.455914800 21.355843500     0.000095746 -0.000142129  0.046815683

 POSITION                                       TOTAL-FORCE (eV/Angst)
 -----------------------------------------------------------------------------------
      1.25341     -0.75586      7.56126        -0.000115     -0.002755      0.002193
      1.37360      6.48570     13.03390        -0.000272     -0.000491     -0.000256
      0.40595      4.60545     10.18036         0.001380     -0.000429     -0.000991
      1.24313      1.44794     17.06617         0.000646      0.000661      0.000644
      0.89744      2.64556      7.14314        -0.000604      0.000725      0.001617
     -1.06843      9.88236      6.88502         0.000267      0.000754      0.001105
      1.24419      4.88674     16.71865         0.000056      0.000707      0.000704
     -0.22668      0.70037     10.07491        -0.000836      0.000223     -0.000675
     -0.53459      3.11515     16.87658        -0.000086      0.001101      0.001066
     -0.79044      1.46503      9.52586         0.000501     -0.000856      0.000087
      0.09757      9.18661     10.56959        -0.000257     -0.000082     -0.000018
     -0.96735      6.63447      7.75291        -0.002014     -0.000211      0.004914
     -1.48926      7.01027      8.64214         0.002259      0.000853     -0.002401
     -0.29903      9.50262     11.54304         0.000021     -0.000118     -0.001973
      0.98477      3.73998      7.16780         0.000416      0.000018      0.000216
      0.95237      3.82250     10.72163        -0.000766      0.002155     -0.000442
     -1.66237      6.69179     12.09724         0.000012      0.000488     -0.002353
     -0.53590     -0.50421     17.26309        -0.000011     -0.000179      0.000670
      0.91425     10.59345      0.14687         0.000027      0.000518     -0.000261
      0.90721      0.78113      1.03596        -0.000157     -0.000013      0.000969
      0.91680      6.83971      4.52079         0.000262     -0.000086     -0.000333
      1.24417     -1.97699     19.27969        -0.000165      0.000316     -0.000536
     -0.86105      5.17841      4.33246        -0.002270      0.000376      0.001340
     -0.53774      3.58561     13.89222        -0.000603      0.000282     -0.000555
      2.69087      1.33951      4.34084         0.000413      0.000553      0.000309
     -0.52940      3.41787     19.78712         0.000559      0.000999      0.000513
     -2.31288      9.40257     14.75236        -0.000257      0.000594     -0.000280
     -2.30727      6.58284     19.10507         0.000096     -0.000301      0.000512
      1.24775      0.36580     19.90058         0.000124      0.000695      0.000461
     -0.53253      7.16953     16.18944        -0.000031      0.001091      0.000811
      0.91438      7.97457      2.36475         0.000376      0.000031      0.000007
      0.91065     -0.30709      3.49756         0.001041     -0.002350      0.002575
     -0.54290      0.88290     13.87178         0.000664      0.000023     -0.001790
     -0.86824      6.87624      0.57463        -0.000048     -0.001070     -0.002714
      2.69118      4.29574      1.83787         0.000371      0.002237     -0.003081
     -2.30816      8.69611     17.35609        -0.000378     -0.001947     -0.001292
     -0.53299      5.06249     17.64995        -0.000015     -0.000340      0.001030
      1.24236      3.13492     15.88200        -0.000283     -0.001010      0.000238
     -0.53385      1.36692     18.04747         0.000522     -0.000323     -0.002425
      1.23969     -0.32788     16.02906        -0.000847     -0.002841      0.000395
 -----------------------------------------------------------------------------------
    total drift:                               -0.011820     -0.009718     -0.004738
```

Strain 6 is ε₃ = 2%.

```
point 1
DAV:  12    -0.715559758549E+03    0.10851E-05   -0.34978E-06 20580   0.155E-02
   1 F= -.71555976E+03 E0= -.71555976E+03  d E =0.000000E+00
  in kB     -12.75520   -13.56868   -35.89904     0.92519    -1.68176     3.49810
  largest force 2533.5 meV/Å
point 2
DAV:  16    -0.715730256029E+03   -0.19339E-06   -0.59310E-06 24495   0.149E-02
   1 F= -.71573026E+03 E0= -.71573026E+03  d E =0.000000E+00
  in kB      -1.37929    -1.72060    -2.92302     0.00804     0.13540     0.47129
  largest force 509.1 meV/Å
point 3
DAV:   9    -0.715715848498E+03   -0.51013E-06   -0.97246E-06 27090   0.183E-02
   1 F= -.71571585E+03 E0= -.71571585E+03  d E =0.000000E+00
  in kB      -2.46256    -2.31996    -4.47395     1.12676    -0.72089     0.98284
  largest force 1490.8 meV/Å
point 4
DAV:   9    -0.715732217010E+03    0.11350E-05   -0.73877E-06 24855   0.152E-02
   1 F= -.71573222E+03 E0= -.71573222E+03  d E =0.000000E+00
  in kB      -2.16936    -2.41098    -3.06662    -0.08263     0.46983    -0.71016
  largest force 848.0 meV/Å
point 5
DAV:  14    -0.715735519499E+03   -0.25131E-07   -0.44086E-07 15420   0.924E-03
   1 F= -.71573552E+03 E0= -.71573552E+03  d E =0.000000E+00
  in kB      -2.42915    -2.45789    -5.24421     0.23885    -0.22964     0.33039
  largest force 489.5 meV/Å
point 6
DAV:  14    -0.715727061156E+03   -0.55064E-07   -0.48994E-07 16650   0.100E-02
   1 F= -.71572706E+03 E0= -.71572706E+03  d E =0.000000E+00
  in kB      -1.88249    -2.26343    -4.44738    -0.39945     0.01504     0.24291
  largest force 246.2 meV/Å
point 7
DAV:  14    -0.715737016982E+03    0.37064E-07   -0.31510E-07 16125   0.779E-03
   1 F= -.71573702E+03 E0= -.71573702E+03  d E =0.000000E+00
  in kB      -2.00085    -2.22909    -3.64783     0.02102     0.21315    -0.17067
  largest force 272.3 meV/Å
point 8
DAV:  14    -0.715737488874E+03   -0.27008E-07   -0.26450E-07 15510   0.838E-03
   1 F= -.71573749E+03 E0= -.71573749E+03  d E =0.000000E+00
  in kB      -2.20795    -2.38425    -4.16430    -0.00099     0.04977     0.02858
  largest force 61.1 meV/Å
point 9
DAV:  14    -0.715737687696E+03   -0.22068E-07   -0.30097E-07 14655   0.847E-03
   1 F= -.71573769E+03 E0= -.71573769E+03  d E =0.000000E+00
  in kB      -2.19943    -2.31441    -4.20168     0.02513     0.04115     0.09746
  largest force 62.5 meV/Å
point 10
DAV:  14    -0.715737789377E+03   -0.46537E-07   -0.48031E-07 15210   0.110E-02
   1 F= -.71573779E+03 E0= -.71573779E+03  d E =0.000000E+00
  in kB      -2.11045    -2.24280    -3.85816     0.04854     0.09468     0.04478
  largest force 44.9 meV/Å
point 11
DAV:  14    -0.715737734702E+03   -0.40243E-07   -0.41152E-07 15330   0.880E-03
   1 F= -.71573773E+03 E0= -.71573773E+03  d E =0.000000E+00
  in kB      -2.08432    -2.25420    -3.62371     0.11160     0.16582    -0.01394
  largest force 67.0 meV/Å
point 12
DAV:  14    -0.715737931134E+03   -0.22425E-07   -0.21426E-07 13785   0.713E-03
   1 F= -.71573793E+03 E0= -.71573793E+03  d E =0.000000E+00
  in kB      -2.07557    -2.23520    -3.52202     0.05798     0.21798    -0.03620
  largest force 53.4 meV/Å
point 13
DAV:  14    -0.715736936133E+03   -0.78355E-07   -0.85747E-07 15435   0.132E-02
   1 F= -.71573694E+03 E0= -.71573694E+03  d E =0.000000E+00
  in kB      -2.07384    -2.14222    -3.53130    -0.16549     0.19703    -0.06999
  largest force 204.8 meV/Å
point 14
DAV:  14    -0.715738102178E+03   -0.87057E-07   -0.91723E-07 15555   0.119E-02
   1 F= -.71573810E+03 E0= -.71573810E+03  d E =0.000000E+00
  in kB      -2.11540    -2.25734    -3.66797    -0.01196     0.13807    -0.04139
  largest force 60.4 meV/Å
point 15
DAV:  14    -0.715738117755E+03   -0.11329E-07   -0.10188E-07 13185   0.547E-03
   1 F= -.71573812E+03 E0= -.71573812E+03  d E =0.000000E+00
  in kB      -2.08187    -2.17658    -3.60090     0.01325     0.11725     0.02943
  largest force 25.2 meV/Å
point 16
DAV:  14    -0.715738164009E+03   -0.66502E-08   -0.10061E-07 13155   0.505E-03
   1 F= -.71573816E+03 E0= -.71573816E+03  d E =0.000000E+00
  in kB      -2.08847    -2.22048    -3.65711     0.02258     0.12539     0.02520
  largest force 21.0 meV/Å
point 17
DAV:  14    -0.715738232254E+03   -0.34168E-07   -0.31472E-07 13500   0.887E-03
   1 F= -.71573823E+03 E0= -.71573823E+03  d E =0.000000E+00
  in kB      -2.12022    -2.30208    -3.79971     0.04062     0.12408     0.03221
  largest force 43.5 meV/Å
point 18
DAV:  14    -0.715737530024E+03   -0.84889E-07   -0.71136E-07 15435   0.977E-03
   1 F= -.71573753E+03 E0= -.71573753E+03  d E =0.000000E+00
  in kB      -2.32412    -2.56962    -4.52715     0.06955    -0.10566     0.13396
  largest force 155.3 meV/Å
point 19
DAV:  14    -0.715738163665E+03   -0.22512E-07   -0.78305E-07 15480   0.129E-02
   1 F= -.71573816E+03 E0= -.71573816E+03  d E =0.000000E+00
  in kB      -2.08760    -2.21829    -3.65223     0.02193     0.12469     0.02424
  largest force 20.2 meV/Å
point 20
DAV:  14    -0.715738163987E+03   -0.15134E-07   -0.14270E-07 13080   0.589E-03
   1 F= -.71573816E+03 E0= -.71573816E+03  d E =0.000000E+00
  in kB      -2.08585    -2.21823    -3.65349     0.02257     0.12441     0.02505
  largest force 19.8 meV/Å
point 21
DAV:  14    -0.715738163314E+03   -0.41163E-06   -0.66916E-06 21405   0.159E-02
   1 F= -.71573816E+03 E0= -.71573816E+03  d E =0.000000E+00
  in kB      -2.11590    -2.24473    -3.69499     0.02321     0.12658     0.02432
  largest force 19.5 meV/Å
point 22
DAV:  14    -0.715738204724E+03   -0.20569E-07   -0.24236E-07 15300   0.788E-03
   1 F= -.71573820E+03 E0= -.71573820E+03  d E =0.000000E+00
  in kB      -2.13836    -2.24380    -3.83014     0.03743     0.09972     0.03923
  largest force 5.3 meV/Å
point 23
DAV:  14    -0.715738141018E+03   -0.28944E-07   -0.26872E-07 15420   0.753E-03
   1 F= -.71573814E+03 E0= -.71573814E+03  d E =0.000000E+00
  in kB      -2.15404    -2.28055    -3.90647     0.04890     0.09561     0.04137
  largest force 14.1 meV/Å
point 24
DAV:  14    -0.715738094222E+03   -0.22505E-07   -0.17697E-07 13290   0.684E-03
   1 F= -.71573809E+03 E0= -.71573809E+03  d E =0.000000E+00
  in kB      -2.14415    -2.28237    -3.89799     0.04514     0.10927     0.04095
  largest force 11.5 meV/Å
point 25
DAV:  14    -0.715738202080E+03   -0.21144E-07   -0.22241E-07 13020   0.690E-03
   1 F= -.71573820E+03 E0= -.71573820E+03  d E =0.000000E+00
  in kB      -2.12336    -2.26375    -3.81431     0.03423     0.12216     0.04791
  largest force 8.4 meV/Å
point 26
DAV:  14    -0.715730779810E+03    0.29235E-07   -0.78876E-07 15900   0.118E-02
   1 F= -.71573078E+03 E0= -.71573078E+03  d E =0.000000E+00
  in kB      -1.88283    -1.91736    -2.78566    -0.08896     0.22984     0.00092
  largest force 154.1 meV/Å
point 27
DAV:  14    -0.715738224858E+03   -0.20677E-06   -0.11948E-06 15810   0.131E-02
   1 F= -.71573822E+03 E0= -.71573822E+03  d E =0.000000E+00
  in kB      -2.09841    -2.21927    -3.72605     0.03002     0.11846     0.05534
  largest force 12.9 meV/Å
point 28
DAV:  14    -0.715738280056E+03   -0.15381E-07   -0.16611E-07 13845   0.616E-03
   1 F= -.71573828E+03 E0= -.71573828E+03  d E =0.000000E+00
  in kB      -2.12695    -2.25549    -3.80884     0.03071     0.11173     0.04792
  largest force 8.8 meV/Å
point 29
DAV:  14    -0.715738252232E+03   -0.20031E-07   -0.19571E-07 13200   0.682E-03
   1 F= -.71573825E+03 E0= -.71573825E+03  d E =0.000000E+00
  in kB      -2.10403    -2.26054    -3.79008     0.03747     0.11876     0.07137
  largest force 6.4 meV/Å
point 30
DAV:  14    -0.715738270616E+03   -0.29082E-07   -0.17201E-07 12960   0.634E-03
   1 F= -.71573827E+03 E0= -.71573827E+03  d E =0.000000E+00
  in kB      -2.12919    -2.27342    -3.82144     0.03682     0.10731     0.06318
  largest force 5.0 meV/Å
point 31
DAV:  14    -0.715738270764E+03   -0.62719E-08   -0.58571E-08 12360   0.417E-03
   1 F= -.71573827E+03 E0= -.71573827E+03  d E =0.000000E+00
  in kB      -2.12202    -2.26722    -3.81403     0.03710     0.10666     0.06349
  largest force 3.7 meV/Å
```

The last point's cell, positions and forces are:

```
  volume of cell :      890.85
      direct lattice vectors                 reciprocal lattice vectors
     3.557629200  0.000243800 -0.007420700     0.281132122  0.043213699  0.023499561
    -1.769832000 11.492889200  0.038569600     0.000014914  0.086979035  0.010007545
    -1.435605900 -2.506035500 21.782960400     0.000095746 -0.000139286  0.045897728

 POSITION                                       TOTAL-FORCE (eV/Angst)
 -----------------------------------------------------------------------------------
      1.21821     -0.76881      7.69493        -0.002386     -0.002787     -0.000506
      1.37569      6.53255     13.46452        -0.000598     -0.000473      0.000992
      0.43601      4.68602     10.40700        -0.000472     -0.000716      0.001092
      1.24790      1.47018     17.42159         0.000126      0.000387      0.000022
      0.89831      2.73010      7.22969         0.000103      0.000003     -0.001811
     -1.03069     10.14208      6.93572         0.002144      0.002863     -0.000979
      1.24878      4.97630     17.08978         0.000031     -0.000007      0.000283
     -0.27999      0.71216     10.30719         0.000278     -0.000040      0.000800
     -0.52991      3.17900     17.27855         0.000198      0.000538      0.000542
     -0.78209      1.49745      9.72820        -0.000541     -0.000170      0.000630
      0.04030      9.35936     10.85247         0.000275     -0.000485      0.002456
     -0.97281      6.80716      7.81085        -0.000516     -0.000678     -0.000258
     -1.42707      7.11351      8.76173         0.000068     -0.000139     -0.001451
     -0.30981      9.65585     11.84954         0.000133      0.000162     -0.000795
      0.97872      3.82489      7.25345        -0.000006     -0.000872     -0.002226
      0.94455      3.90672     10.98894        -0.000088     -0.000292      0.001055
     -1.74400      6.80431     12.50243         0.000760     -0.000862      0.000114
     -0.53117     -0.51104     17.65499         0.000091     -0.000592      0.000088
      0.91869     10.86690      0.11002         0.000147      0.000051     -0.000114
      0.91145      0.82870      0.99614        -0.000058     -0.000313     -0.000223
      0.92049      6.98782      4.44210         0.000643     -0.000138     -0.000183
      1.24869     -1.99397     19.66541        -0.000185     -0.000524      0.000208
     -0.85803      5.32377      4.26692         0.000149     -0.000640     -0.000885
     -0.53361      3.56165     14.28105         0.000045      0.000197      0.000339
      2.69583      1.36837      4.30426        -0.000068     -0.000256      0.000182
     -0.52527      3.48180     20.14321         0.000028     -0.000214     -0.000148
     -2.30795      9.59403     15.15741        -0.000066      0.000067     -0.000186
     -2.30224      6.72287     19.47401         0.000148      0.000142      0.000233
      1.25260      0.37042     20.26341         0.000153     -0.000477      0.000038
     -0.52752      7.33243     16.61014        -0.000247     -0.000510      0.000098
      0.91770      8.12169      2.28554         0.000016     -0.000886      0.000529
      0.91544     -0.27328      3.45269         0.000771      0.000678      0.002801
     -0.53705      0.84608     14.26496        -0.000281      0.000500      0.001483
     -0.86534      7.00770      0.49734        -0.000292      0.000035      0.000029
      2.69469      4.43197      1.77506        -0.000557      0.000750      0.001240
     -2.30304      8.89719     17.75366        -0.000473      0.000696     -0.001566
     -0.52838      5.16617     18.02496         0.000135      0.003107     -0.000619
      1.24698      3.19873     16.28612        -0.000011      0.001188      0.001197
     -0.52901      1.38219     18.40958         0.000340     -0.000446     -0.001701
      1.24460     -0.34424     16.42666         0.000065      0.001151     -0.002800
 -----------------------------------------------------------------------------------
    total drift:                               -0.009515      0.020205      0.010887
```

Strain 6 reversed is ε₃ = −2%.

```
point 1
DAV:  11    -0.715552833724E+03    0.84977E-06   -0.62532E-06 23355   0.128E-02
   1 F= -.71555283E+03 E0= -.71555283E+03  d E =0.000000E+00
  in kB      11.45403    12.02598    35.98317    -1.02988     1.83973    -4.37071
  largest force 2860.8 meV/Å
point 2
DAV:  11    -0.715727864214E+03    0.14647E-05   -0.57647E-06 23685   0.182E-02
   1 F= -.71572786E+03 E0= -.71572786E+03  d E =0.000000E+00
  in kB      -0.99935    -0.67811     2.38448    -0.09803    -0.04401    -0.79980
  largest force 355.6 meV/Å
point 3
DAV:  10    -0.715731910473E+03   -0.17132E-06   -0.27579E-06 20685   0.147E-02
   1 F= -.71573191E+03 E0= -.71573191E+03  d E =0.000000E+00
  in kB      -0.81819    -0.62235     1.57509     0.03110     0.15666    -0.04236
  largest force 109.8 meV/Å
point 4
DAV:   8    -0.715734124558E+03    0.55896E-06   -0.12874E-05 24615   0.363E-02
   1 F= -.71573412E+03 E0= -.71573412E+03  d E =0.000000E+00
  in kB      -0.21746    -0.11076     2.24354     0.00840     0.10912    -0.07012
  largest force 52.2 meV/Å
point 5
DAV:  14    -0.715734521751E+03   -0.51063E-07   -0.37885E-07 16005   0.894E-03
   1 F= -.71573452E+03 E0= -.71573452E+03  d E =0.000000E+00
  in kB      -0.46151    -0.12104     2.27923    -0.02501     0.05108    -0.24251
  largest force 54.0 meV/Å
point 6
DAV:  14    -0.715735555079E+03   -0.20773E-07   -0.31234E-07 15270   0.789E-03
   1 F= -.71573556E+03 E0= -.71573556E+03  d E =0.000000E+00
  in kB      -0.52139    -0.31889     2.09336     0.00508     0.12662    -0.14752
  largest force 18.5 meV/Å
point 7
DAV:  14    -0.715735848850E+03   -0.12456E-07   -0.18094E-07 14400   0.682E-03
   1 F= -.71573585E+03 E0= -.71573585E+03  d E =0.000000E+00
  in kB      -0.55027    -0.33529     1.97316     0.00517     0.09074    -0.12165
  largest force 26.2 meV/Å
point 8
DAV:  14    -0.715736201336E+03   -0.17069E-07   -0.15778E-07 13590   0.652E-03
   1 F= -.71573620E+03 E0= -.71573620E+03  d E =0.000000E+00
  in kB      -0.55652    -0.38051     1.87971     0.00190     0.08896    -0.13262
  largest force 34.4 meV/Å
point 9
DAV:  14    -0.715736903044E+03   -0.49207E-07   -0.48464E-07 15495   0.104E-02
   1 F= -.71573690E+03 E0= -.71573690E+03  d E =0.000000E+00
  in kB      -0.68112    -0.59681     1.45493     0.02689     0.09625    -0.21453
  largest force 138.1 meV/Å
point 10
DAV:  14    -0.715737208864E+03   -0.40025E-07   -0.37023E-07 15465   0.979E-03
   1 F= -.71573721E+03 E0= -.71573721E+03  d E =0.000000E+00
  in kB      -0.75074    -0.61480     1.23054     0.01581     0.00108    -0.20044
  largest force 150.3 meV/Å
point 11
DAV:  14    -0.715737462541E+03   -0.40091E-07   -0.21392E-07 15375   0.692E-03
   1 F= -.71573746E+03 E0= -.71573746E+03  d E =0.000000E+00
  in kB      -0.49654    -0.16346     1.62115    -0.06250     0.01079    -0.10305
  largest force 58.5 meV/Å
point 12
DAV:  14    -0.715737582348E+03   -0.31207E-07   -0.22496E-07 13485   0.750E-03
   1 F= -.71573758E+03 E0= -.71573758E+03  d E =0.000000E+00
  in kB      -0.50361    -0.25874     1.59526    -0.02970     0.03533    -0.10757
  largest force 12.1 meV/Å
point 13
DAV:  14    -0.715737497809E+03   -0.26659E-07   -0.54880E-07 15210   0.107E-02
   1 F= -.71573750E+03 E0= -.71573750E+03  d E =0.000000E+00
  in kB      -0.47321    -0.35188     1.64598    -0.00086     0.10053    -0.15813
  largest force 43.8 meV/Å
point 14
DAV:  14    -0.715737580195E+03   -0.19529E-07   -0.12680E-07 13305   0.595E-03
   1 F= -.71573758E+03 E0= -.71573758E+03  d E =0.000000E+00
  in kB      -0.47622    -0.26124     1.69517    -0.03375     0.06984    -0.15633
  largest force 11.1 meV/Å
point 15
DAV:  14    -0.715737417828E+03   -0.60747E-07   -0.46705E-07 15435   0.964E-03
   1 F= -.71573742E+03 E0= -.71573742E+03  d E =0.000000E+00
  in kB      -0.49872    -0.11002     1.67162    -0.10436    -0.01153    -0.16991
  largest force 82.7 meV/Å
point 16
DAV:  14    -0.715737699219E+03   -0.36664E-07   -0.37423E-07 14625   0.928E-03
   1 F= -.71573770E+03 E0= -.71573770E+03  d E =0.000000E+00
  in kB      -0.46633    -0.22348     1.69417    -0.05253     0.05383    -0.14743
  largest force 26.0 meV/Å
point 17
DAV:  14    -0.715737720368E+03   -0.18910E-07   -0.22609E-07 13170   0.746E-03
   1 F= -.71573772E+03 E0= -.71573772E+03  d E =0.000000E+00
  in kB      -0.47831    -0.23670     1.66787    -0.04909     0.06420    -0.18199
  largest force 15.3 meV/Å
point 18
DAV:  14    -0.715737739250E+03   -0.26499E-07   -0.24218E-07 13065   0.658E-03
   1 F= -.71573774E+03 E0= -.71573774E+03  d E =0.000000E+00
  in kB      -0.49160    -0.25063     1.64990    -0.03786     0.07968    -0.15614
  largest force 13.8 meV/Å
point 19
DAV:  14    -0.715737739368E+03   -0.61118E-08   -0.67860E-08 12825   0.421E-03
   1 F= -.71573774E+03 E0= -.71573774E+03  d E =0.000000E+00
  in kB      -0.49223    -0.25067     1.65083    -0.03797     0.07972    -0.15674
  largest force 13.6 meV/Å
```

The last point's cell, positions and forces are:

```
  volume of cell :      855.91
      direct lattice vectors                 reciprocal lattice vectors
     3.557629200  0.000243800 -0.007129700     0.281132122  0.043213699  0.024458726
    -1.769832000 11.492889200  0.037057000     0.000014914  0.086979035  0.010416016
    -1.435605900 -2.506035500 20.928726600     0.000095746 -0.000139286  0.047771105

 POSITION                                       TOTAL-FORCE (eV/Angst)
 -----------------------------------------------------------------------------------
      1.28359     -0.77883      7.41152        -0.005308     -0.005189     -0.006845
      1.38887      6.52318     12.80700         0.002273     -0.000655     -0.004641
      0.40482      4.74938     10.01589         0.001097      0.003059     -0.002242
      1.23455      1.47218     16.66574        -0.000379      0.000026      0.000002
      0.92163      2.75723      7.03411         0.000345     -0.000205     -0.000193
     -1.04688      9.99878      6.83259         0.006403      0.002589      0.005582
      1.23535      4.97952     16.32584        -0.000398     -0.000262     -0.000153
     -0.21127      0.68753      9.80525         0.000701     -0.000990      0.001860
     -0.54400      3.18109     16.52142        -0.000398     -0.000213     -0.000495
     -0.75779      1.51053      9.32772        -0.000233      0.001902     -0.000739
      0.14092      9.34633     10.29367        -0.000662     -0.000144     -0.003988
     -0.94990      6.74574      7.66925        -0.007178      0.000219      0.011523
     -1.49961      7.13940      8.53369         0.007904     -0.000529     -0.010911
     -0.31060      9.68969     11.23332         0.000989     -0.000415      0.003046
      0.99625      3.85271      7.05730         0.000563      0.001670      0.000470
      0.96644      3.90829     10.44201         0.000363     -0.000405      0.002155
     -1.64902      6.84749     11.90298        -0.001626      0.001233      0.002624
     -0.54421     -0.50846     16.89578        -0.000558     -0.000493      0.000061
      0.90785     10.86314      0.18416        -0.000287     -0.000343      0.000330
      0.90087      0.82763      1.06498        -0.000302      0.000240     -0.000472
      0.90789      6.98048      4.50148         0.000357      0.000543      0.000946
      1.23742     -1.99414     18.89452         0.000371      0.000487     -0.000117
     -0.86982      5.31856      4.31281        -0.000875      0.000181      0.000051
     -0.55170      3.56242     13.52920        -0.000217      0.000132     -0.000921
      2.68525      1.35580      4.35900         0.000088     -0.000057     -0.002546
     -0.53780      3.48652     19.37775        -0.000077     -0.000221     -0.000019
     -2.32053      9.59989     14.39744        -0.000173     -0.000638     -0.000768
     -2.31502      6.72658     18.70673        -0.000311     -0.000004     -0.000535
      1.23974      0.36820     19.50133        -0.000467     -0.000118     -0.000421
     -0.53943      7.33511     15.84426        -0.000255     -0.000064     -0.000531
      0.90533      8.12887      2.35581         0.000405      0.000021     -0.000463
      0.90473     -0.28407      3.50803         0.000138     -0.000597     -0.000103
     -0.55120      0.85034     13.51447        -0.002188     -0.000023     -0.001977
     -0.87791      7.02063      0.56601         0.000532     -0.000205      0.000328
      2.68066      4.43781      1.82322         0.005412     -0.000584      0.000116
     -2.31540      8.89936     16.98717        -0.000310     -0.000166      0.003076
     -0.54186      5.17021     17.25997        -0.001445     -0.000278      0.001002
      1.23283      3.19871     15.52951        -0.002038      0.000423      0.000036
     -0.54228      1.38339     17.65145        -0.001630      0.000396      0.002370
      1.23187     -0.34047     15.66912        -0.000625     -0.000320      0.003502
 -----------------------------------------------------------------------------------
    total drift:                               -0.010586      0.000247     -0.000828
```

### From the stresses to their changes

With a finite basis, VASP's normal stresses carry an offset, which its energies don't, and which falls as one over the volume. It can be read from any strain that changes the volume, provided that both its cells settled and stayed in the same state. Between the two signs, Simpson's rule gives the work per volume as (σ₊ + 4σ₀ + σ₋)·ε/3, and the excess of that over the rise in energy per volume, divided by the change in relative volume, is the offset.

| strain | work (MPa) | rise in energy (MPa) | change in relative volume | offset (GPa) |
| --- | --- | --- | --- | --- |
| 4 | 4.50 | -1.51 | 0.040 | 0.150 |
| 5 | 5.07 | -1.05 | 0.040 | 0.153 |
| 6 | 6.23 | -0.10 | 0.040 | 0.158 |

Their median, 0.153 GPa, times the unstrained volume over the cell's own, is taken off every normal stress from here on. The values span 0.008 GPa. That leaves the unstrained cell with a stress of -0.002 0.000 0.027 -0.011 0.007 0.000 GPa.

Strain 1. Less the offset, the relaxed stress is 0.002 -0.012 -0.007 0.064 0.005 0.008 GPa, and the opposite strain's -0.013 -0.011 0.016 -0.080 -0.010 -0.011. Half their difference is 0.007 -0.001 -0.011 0.072 0.008 0.009 GPa. From the first points, with the atoms clamped, it is 0.247 -0.168 0.266 1.833 -0.146 0.283 GPa. The atoms relaxed away from where the strain put them. Taking half the difference between the two signs, the root mean square and the largest shift of each element are, in mÅ: N 98.6 and 178.7; As 108.9 and 160.2; Se 105.3 and 160.8; Sb 119.3 and 159.1; Ta 75.8 and 104.7.

Strain 2. Less the offset, the relaxed stress is 0.000 -0.016 -0.020 0.007 0.086 0.002 GPa, and the opposite strain's 0.009 -0.009 0.037 -0.012 -0.104 -0.004. Half their difference is -0.005 -0.003 -0.029 0.010 0.095 0.003 GPa. From the first points, with the atoms clamped, it is -0.018 0.280 -0.590 -0.146 1.763 0.231 GPa. The atoms relaxed away from where the strain put them. Taking half the difference between the two signs, the root mean square and the largest shift of each element are, in mÅ: N 91.9 and 176.4; As 100.8 and 148.3; Se 107.6 and 166.3; Sb 117.4 and 167.4; Ta 79.4 and 105.2.

Strain 3. Less the offset, the relaxed stress is -0.047 -0.036 0.023 -0.007 0.011 0.713 GPa, and the opposite strain's -0.056 -0.046 0.021 -0.023 -0.007 -0.712. Half their difference is 0.004 0.005 0.001 0.008 0.009 0.712 GPa. From the first points, with the atoms clamped, it is -0.119 -0.221 -0.147 0.283 0.231 1.720 GPa. The atoms relaxed away from where the strain put them. Taking half the difference between the two signs, the root mean square and the largest shift of each element are, in mÅ: N 35.8 and 80.3; As 22.8 and 33.3; Se 30.5 and 58.7; Sb 31.3 and 59.4; Ta 27.1 and 51.3.

Strain 4. Less the offset, the relaxed stress is 1.816 0.518 0.092 -0.009 0.002 0.001 GPa, and the opposite strain's -2.048 -0.589 -0.077 -0.019 0.006 -0.008. Half their difference is 1.932 0.554 0.084 0.005 -0.002 0.005 GPa. From the first points, with the atoms clamped, it is 2.925 1.197 1.213 0.164 -0.012 -0.080 GPa. The atoms relaxed away from where the strain put them. Taking half the difference between the two signs, the root mean square and the largest shift of each element are, in mÅ: N 28.1 and 53.6; As 24.9 and 32.4; Se 30.5 and 55.2; Sb 28.3 and 39.8; Ta 21.3 and 36.9.

Strain 5. Less the offset, the relaxed stress is 0.513 1.256 0.117 -0.014 0.005 -0.005 GPa, and the opposite strain's -0.602 -1.414 -0.107 -0.010 0.001 -0.005. Half their difference is 0.557 1.335 0.112 -0.002 0.002 0.000 GPa. From the first points, with the atoms clamped, it is 1.199 3.988 1.284 -0.112 0.187 -0.147 GPa. The atoms relaxed away from where the strain put them. Taking half the difference between the two signs, the root mean square and the largest shift of each element are, in mÅ: N 48.5 and 128.4; As 43.8 and 56.6; Se 43.4 and 97.7; Sb 50.4 and 62.0; Ta 21.0 and 26.6.

Strain 6. Less the offset, the relaxed stress is 0.062 0.077 0.232 -0.011 -0.006 -0.004 GPa, and the opposite strain's -0.107 -0.131 -0.321 -0.008 0.016 0.004. Half their difference is 0.085 0.104 0.276 -0.001 -0.011 -0.004 GPa. From the first points, with the atoms clamped, it is 1.214 1.283 3.597 0.176 -0.393 -0.098 GPa. The atoms relaxed away from where the strain put them. Taking half the difference between the two signs, the root mean square and the largest shift of each element are, in mÅ: N 62.9 and 112.4; As 78.6 and 119.4; Se 71.3 and 114.4; Sb 78.9 and 97.8; Ta 44.0 and 60.6.

### Checks

The energies give a second estimate of each strain's stiffness, ε·Cε/|ε|², which owes nothing to the stresses. It can be much noisier, since the number of plane waves changes in steps with the cell, and so is only a check against gross errors. The sag is the work done on a cell, by the trapezoid rule, less its rise in energy, as a mean over the two signs. It is near zero if the response is linear, and large if the atoms or electrons fell into another state.

| strain | stiffness from the stresses (GPa) | from the energies (GPa) | mean sag (meV/atom) | largest shift of an atom (mÅ) | largest stress that the fit misses (GPa) |
| --- | --- | --- | --- | --- | --- |
| 1 | 2.4 | 2.1 | 0.016 | 192.2 | 0.003 |
| 2 | 3.2 | 3.0 | 0.008 | 198.9 | 0.004 |
| 3 | 23.7 | 23.7 | 0.002 | 100.7 | 0.003 |
| 4 | 96.6 | 96.4 | 0.005 | 58.6 | 0.002 |
| 5 | 66.8 | 66.6 | 0.004 | 139.0 | 0.004 |
| 6 | 13.8 | 13.0 | 0.021 | 132.7 | 0.006 |

To test the strain's size, strain 3 was repeated at half of it.

For ε₆ = 1.5%, the points were:

```
point 1
DAV:  11    -0.715717042560E+03    0.15010E-05   -0.72862E-06 23145   0.155E-02
   1 F= -.71571704E+03 E0= -.71571704E+03  d E =0.000000E+00
  in kB      -0.76144    -0.26738    -0.97741    -8.61100    -1.29278    -1.21027
  largest force 946.2 meV/Å
point 2
DAV:  11    -0.715736829449E+03   -0.18474E-06   -0.31270E-06 21795   0.118E-02
   1 F= -.71573683E+03 E0= -.71573683E+03  d E =0.000000E+00
  in kB      -1.34400    -1.35434    -1.75813    -3.55543     0.01105     0.10488
  largest force 88.3 meV/Å
point 3
DAV:   7    -0.715737433667E+03    0.62304E-06   -0.14582E-05 29955   0.229E-02
   1 F= -.71573743E+03 E0= -.71573743E+03  d E =0.000000E+00
  in kB      -1.42674    -1.41918    -1.73931    -3.51657     0.17868    -0.19798
  largest force 30.8 meV/Å
point 4
DAV:   7    -0.715737649664E+03   -0.44096E-06   -0.58167E-06 23895   0.186E-02
   1 F= -.71573765E+03 E0= -.71573765E+03  d E =0.000000E+00
  in kB      -1.35826    -1.44207    -1.65967    -3.58539     0.13705    -0.10787
  largest force 17.0 meV/Å
point 5
DAV:  14    -0.715737712530E+03   -0.35085E-07   -0.33917E-07 14700   0.883E-03
   1 F= -.71573771E+03 E0= -.71573771E+03  d E =0.000000E+00
  in kB      -1.38785    -1.40529    -1.72335    -3.58231     0.09466    -0.09291
  largest force 9.5 meV/Å
point 6
DAV:  14    -0.715737754954E+03   -0.24695E-07   -0.20211E-07 13380   0.700E-03
   1 F= -.71573775E+03 E0= -.71573775E+03  d E =0.000000E+00
  in kB      -1.36646    -1.41024    -1.69625    -3.56608     0.11665    -0.12433
  largest force 7.1 meV/Å
point 7
DAV:  14    -0.715737787914E+03   -0.22956E-07   -0.27607E-07 13095   0.676E-03
   1 F= -.71573779E+03 E0= -.71573779E+03  d E =0.000000E+00
  in kB      -1.37798    -1.41312    -1.71690    -3.56672     0.11390    -0.09652
  largest force 15.0 meV/Å
point 8
DAV:  14    -0.715737825902E+03   -0.18823E-07   -0.13968E-07 13425   0.556E-03
   1 F= -.71573783E+03 E0= -.71573783E+03  d E =0.000000E+00
  in kB      -1.40037    -1.41921    -1.69697    -3.56440     0.10354    -0.09379
  largest force 9.8 meV/Å
point 9
DAV:  14    -0.715737893047E+03   -0.19238E-07   -0.14872E-07 13155   0.509E-03
   1 F= -.71573789E+03 E0= -.71573789E+03  d E =0.000000E+00
  in kB      -1.37422    -1.41299    -1.67118    -3.54359     0.08380    -0.06739
  largest force 5.6 meV/Å
point 10
DAV:  14    -0.715737893179E+03   -0.11511E-07   -0.71277E-08 12570   0.424E-03
   1 F= -.71573789E+03 E0= -.71573789E+03  d E =0.000000E+00
  in kB      -1.37799    -1.41619    -1.67671    -3.54379     0.08385    -0.06712
  largest force 6.3 meV/Å
```

For ε₆ = −1.5%, the points were:

```
point 1
DAV:  11    -0.715717075922E+03   -0.35553E-06   -0.10000E-05 27705   0.163E-02
   1 F= -.71571708E+03 E0= -.71571708E+03  d E =0.000000E+00
  in kB      -1.95843    -2.48035    -2.44642     8.59207     1.53052     1.09686
  largest force 912.6 meV/Å
point 2
DAV:  11    -0.715736740789E+03   -0.34543E-06   -0.35490E-06 22515   0.108E-02
   1 F= -.71573674E+03 E0= -.71573674E+03  d E =0.000000E+00
  in kB      -1.38592    -1.45903    -1.83685     3.52554     0.28534    -0.17448
  largest force 70.8 meV/Å
point 3
DAV:   7    -0.715737307755E+03    0.13730E-06   -0.74562E-06 26430   0.180E-02
   1 F= -.71573731E+03 E0= -.71573731E+03  d E =0.000000E+00
  in kB      -1.32016    -1.28699    -1.68802     3.56388     0.13746     0.06721
  largest force 33.4 meV/Å
point 4
DAV:   7    -0.715737417919E+03   -0.45668E-06   -0.54947E-06 20850   0.221E-02
   1 F= -.71573742E+03 E0= -.71573742E+03  d E =0.000000E+00
  in kB      -1.30907    -1.34410    -1.68717     3.61760     0.14465    -0.01120
  largest force 11.0 meV/Å
point 5
DAV:  14    -0.715737463090E+03   -0.33106E-07   -0.34387E-07 14565   0.847E-03
   1 F= -.71573746E+03 E0= -.71573746E+03  d E =0.000000E+00
  in kB      -1.36237    -1.37078    -1.75595     3.60342     0.16834    -0.02441
  largest force 12.6 meV/Å
point 6
DAV:  14    -0.715737501829E+03   -0.12500E-07   -0.17191E-07 13260   0.584E-03
   1 F= -.71573750E+03 E0= -.71573750E+03  d E =0.000000E+00
  in kB      -1.31827    -1.35061    -1.69563     3.59988     0.18279    -0.00431
  largest force 4.4 meV/Å
point 7
DAV:  14    -0.715737520068E+03   -0.22912E-07   -0.22602E-07 12840   0.687E-03
   1 F= -.71573752E+03 E0= -.71573752E+03  d E =0.000000E+00
  in kB      -1.34008    -1.36150    -1.73514     3.60334     0.16341    -0.02440
  largest force 5.4 meV/Å
point 8
DAV:  14    -0.715737540094E+03   -0.21355E-07   -0.22702E-07 13035   0.668E-03
   1 F= -.71573754E+03 E0= -.71573754E+03  d E =0.000000E+00
  in kB      -1.32730    -1.36239    -1.72583     3.60490     0.18049     0.00367
  largest force 6.1 meV/Å
point 9
DAV:  14    -0.715737538183E+03   -0.85143E-07   -0.25169E-07 12870   0.825E-03
   1 F= -.71573754E+03 E0= -.71573754E+03  d E =0.000000E+00
  in kB      -1.34035    -1.38068    -1.71589     3.59771     0.17927    -0.02447
  largest force 5.9 meV/Å
point 10
DAV:  14    -0.715737538122E+03    0.20700E-07   -0.93754E-08 12720   0.487E-03
   1 F= -.71573754E+03 E0= -.71573754E+03  d E =0.000000E+00
  in kB      -1.31764    -1.35743    -1.69334     3.59774     0.17947    -0.02378
  largest force 4.9 meV/Å
```

Less the offset, the relaxed stress is -0.015 -0.011 0.015 -0.008 0.007 0.354 GPa, and the opposite strain's -0.021 -0.017 0.017 -0.018 0.002 -0.360. Half their difference is 0.003 0.003 -0.001 0.005 0.002 0.357 GPa. Doubled, that is 0.006 0.006 -0.002 0.010 0.004 0.714 GPa, against the whole strain's 0.004 0.005 0.001 0.008 0.009 0.712. The difference has a part of 0.0002 GPa that is common to the three normal stresses, and at most 0.0047 GPa besides. The first is read as noise in the pressure, which any strain would have, and over a normal strain of 2% it is 0.01 GPa in a constant. The second holds noise as well as any curvature, and over the whole strain's smallest component, 3%, it is 0.16 GPa.

### The tensor

A least-squares fit of a tensor with the crystal's symmetry to all these stresses has 15 to spare. It leaves at most 0.28 GPa unexplained in a constant, and a standard deviation of 0.15 GPa. With the atoms relaxed it is, in GPa:

```
    96.6     27.8      4.2      0.2     -0.1      0.2
    27.8     66.8      5.4      0.0     -0.1      0.1
     4.2      5.4     13.8     -0.3     -0.8      0.0
     0.2      0.0     -0.3      2.4      0.3      0.3
    -0.1     -0.1     -0.8      0.3      3.2      0.2
     0.2      0.1      0.0      0.3      0.2     23.7
```

With the atoms clamped it is:

```
   146.3     59.9     60.7      8.2     -0.6     -4.0
    59.9    199.4     64.2     -5.6      9.3     -7.4
    60.7     64.2    179.9      8.8    -19.7     -4.9
     8.2     -5.6      8.8     61.1     -4.9      9.4
    -0.6      9.3    -19.7     -4.9     58.8      7.7
    -4.0     -7.4     -4.9      9.4      7.7     57.3
```

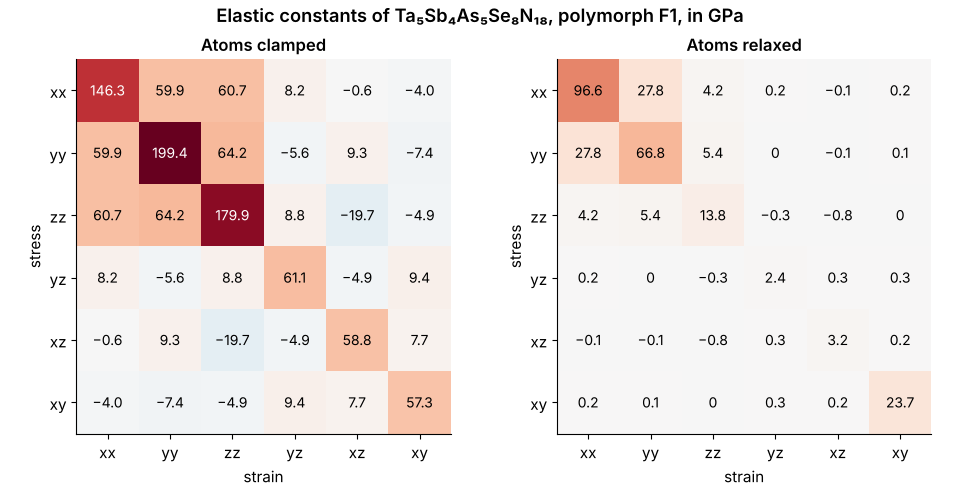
The elastic constants of polymorph F1 in GPa, with the atoms carried along by the strain (left) and after they relax (right). The atoms' own relaxation lowers the six diagonal constants by 34 to 96%.

The error bar of a constant is taken as the root of the summed squares of the fit's scatter and the change with the size of the strain, which is √(0.15² + 0.16²) = 0.22 GPa. A constant with an index of 1, 2 or 3 also has the noise in the pressure, which makes √(0.22² + 0.01²) = 0.22 GPa. It covers those alone, as far as the runs here test them. It leaves out the k-mesh, which wasn't tested, the cutoff, the Fourier grids, the limit on forces, the stress left in the unstrained cell, the functional's error and the effect of temperature.

A crystal is mechanically stable if every strain costs energy, which needs all six eigenvalues to be positive in Kelvin's form, where each shear's row and column is multiplied by √2. They are 4.6, 6.3, 13.5, 47.5, 50.3 and 113.6 GPa. It is mechanically stable, since the tensor's least eigenvalue is 4.6 GPa, for a strain in the proportions ε₄ = 1, ε₅ = −0.33. This tests uniform strains only. The atoms relax within each strained cell's own size and symmetry, so an unstable vibration need not show.

In 1 of the 15 cells the relaxation stopped above the limit on forces, at up to 14 meV/Å.

### A polycrystal's moduli

The compliance is the tensor's inverse. In 1/TPa it is:

```
   11.80    -4.77    -1.76    -1.48     0.12    -0.04
   -4.77    17.40    -5.43     0.29    -1.37    -0.06
   -1.76    -5.43    76.33     6.72    19.15    -0.07
   -1.48     0.29     6.72   422.42   -36.53    -4.96
    0.12    -1.37    19.15   -36.53   323.76    -2.27
   -0.04    -0.06    -0.07    -4.96    -2.27    42.20
```

Voigt's bound gives every grain the same strain. With A = C₁₁ + C₂₂ + C₃₃ = 177.2, B = C₁₂ + C₁₃ + C₂₃ = 37.4 and D = C₄₄ + C₅₅ + C₆₆ = 29.3 GPa, the bulk modulus is (A + 2B)/9 = 28.0 GPa and the shear modulus (A − B + 3D)/15 = 15.2 GPa. Reuss's bound gives every grain the same stress. The same sums of the compliance are A′ = 105.54, B′ = -11.96 and D′ = 788.38 per TPa, so the bulk modulus is 1/(A′ + 2B′) = 12.3 GPa and the shear modulus 15/(4A′ − 4B′ + 3D′) = 5.3 GPa.

Hill's means of the two bounds are K = 20.1 GPa and G = 10.2 GPa. Young's modulus is then 9KG/(3K + G) = 26.3 GPa, and Poisson's ratio (3K − 2G)/(6K + 2G) = 0.283. The universal index of anisotropy comes from the ratios of the bounds, as 5 × 15.181/5.291 + 27.995/12.252 − 6 = 10.63, where an isotropic solid has 0. The bounds are so far apart that the means are only a rough guide.

Pugh's ratio K/G is 1.97. The larger it is, the more easily the crystal shears for its resistance to compression.

### How it depends on direction

Written with four indices, C_ijkl is the entry of Voigt's matrix, and S_ijkl is that of the compliance above, halved for each of its two pairs of indices that is a shear. Along a unit vector n, Young's modulus is 1/(S_ijkl n_i n_j n_k n_l), and the linear compressibility, by which a pressure shortens that direction, is S_ijkk n_i n_j. The shear modulus and Poisson's ratio also depend on a second direction at right angles, so the table has their ranges. The squares of the three sound speeds are the eigenvalues of C_ijkl n_j n_l over the density. The directions are those of the conventional cell.

| direction | Young's modulus (GPa) | linear compressibility (1/TPa) | shear modulus (GPa) | Poisson's ratio | sound speeds (km/s) |
| --- | --- | --- | --- | --- | --- |
| [1 0 0] | 84.7 | 5.24 | 3.1 to 23.7 | 0.14 to 0.42 | 0.79, 2.17, 4.38 |
| [0 1 0] | 57.5 | 7.20 | 2.3 to 23.9 | 0.26 to 0.32 | 0.68, 2.18, 3.65 |
| [0 0 1] | 13.2 | 66.20 | 2.4 to 3.2 | 0.01 to 0.11 | 0.76, 0.89, 1.67 |
| [1 1 0] | 57.7 | 7.16 | 2.4 to 23.9 | 0.24 to 0.34 | 0.70, 2.18, 3.65 |
| [1 −1 0] | 58.9 | 6.92 | 2.3 to 24.9 | 0.27 to 0.32 | 0.68, 2.24, 3.74 |
| [1 0 1] | 11.9 | 68.80 | 2.5 to 3.4 | 0.04 to 0.15 | 0.81, 0.93, 1.64 |
| [1 0 −1] | 13.1 | 60.55 | 2.4 to 3.6 | 0.06 to 0.15 | 0.86, 1.22, 1.71 |
| [0 1 1] | 8.9 | 58.54 | 3.7 to 4.1 | 0.03 to 0.45 | 1.17, 1.39, 1.76 |
| [0 1 −1] | 8.2 | 48.13 | 4.2 to 6.3 | 0.01 to 0.60 | 1.32, 1.40, 2.14 |
| [1 1 1] | 8.9 | 62.06 | 3.2 to 4.5 | 0.02 to 0.42 | 1.11, 1.38, 1.70 |
| [1 1 −1] | 8.7 | 45.41 | 4.0 to 6.5 | 0.01 to 0.60 | 1.36, 1.39, 2.18 |
| [1 −1 1] | 7.8 | 49.21 | 4.3 to 6.9 | 0.01 to 0.60 | 1.31, 1.44, 2.19 |
| [1 −1 −1] | 8.8 | 52.99 | 3.8 to 4.8 | 0.03 to 0.51 | 1.26, 1.42, 1.97 |

Over all directions, given as Cartesian unit vectors, Young's modulus runs from 7.5 GPa along (-0.10, 0.63, 0.77) to 84.7 GPa along (1.00, 0.00, 0.00), and the linear compressibility runs from 3.98 per TPa along (0.98, 0.15, -0.14) to 70.49 per TPa along (0.14, 0.04, 0.99). The shear modulus runs from 2.3 to 25.8 GPa, and Poisson's ratio from 0.01 to 0.79.

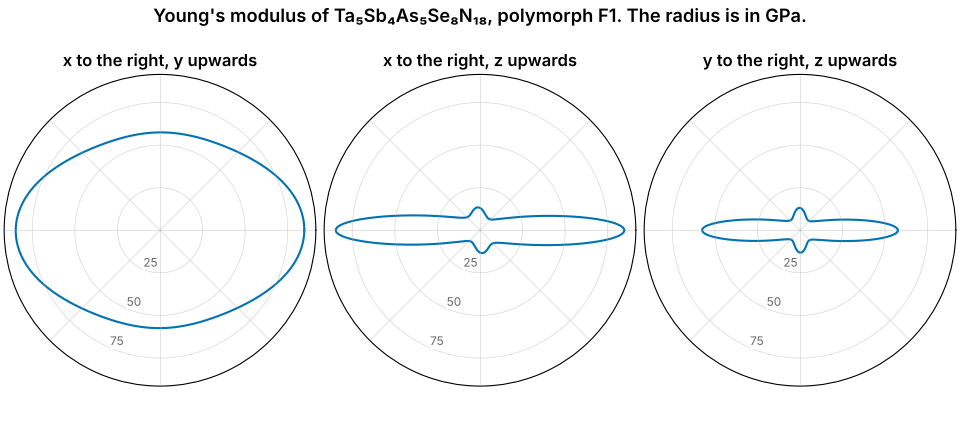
Young's modulus of polymorph F1 along each direction in the three Cartesian planes. An isotropic solid would give three equal circles. Over all directions, in these planes or not, it runs from 7.5 to 84.7 GPa.

### Sound and the Debye temperature

With the standard atomic masses, the cell's 2650.28 u in 873.38 Å³ make a density ρ of 5.039 g/cm³. In a polycrystal the longitudinal speed is √((K + 4G/3)/ρ) = 2.589 km/s and the transverse √(G/ρ) = 1.425 km/s. With these as v_l and v_t, Debye's mean speed is v = [(2/v_t³ + 1/v_l³)/3]^(−1/3) = 1.589 km/s. Averaging the single crystal's own 1/v³ over directions gives 1.253 km/s instead. With 40 atoms in the cell, Debye's wave number is k_D = (6π² N/V)^(1/3) = 1.3946 per Å, and the Debye temperature is ħ k_D v/k_B = 169 K. It governs the lattice's heat capacity at low temperatures, and ignores the optical branches.

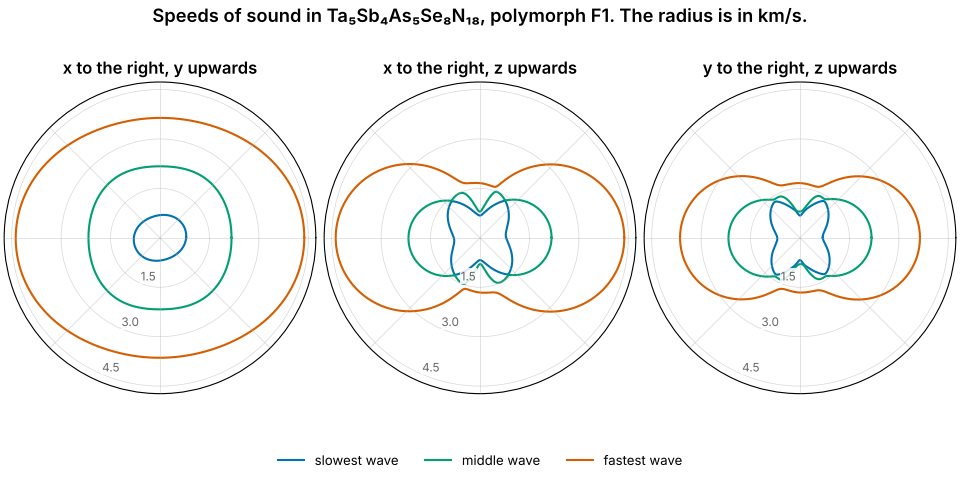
The phase speeds of the three sound waves of polymorph F1 along each direction in the three Cartesian planes. In these planes the slowest falls to 0.68 km/s, and the fastest reaches 4.38 km/s.

For error bars, the working above was repeated on 1,000 tensors. In each, every independent constant was shifted by a Gaussian draw with a standard deviation of 0.22 GPa. The noise in the pressure, 0.01 GPa, was drawn once for all the constants whose indices are both at most 3, and separately for each that has one such index. Half the range that holds the middle 68% of the results gives K = 20.1 ± 0.1 GPa, G = 10.2 ± 0.2 GPa, a Young's modulus of 26.3 ± 0.4 GPa, a Poisson's ratio of 0.283 ± 0.003, a longitudinal speed of 2.59 ± 0.01 km/s, a transverse speed of 1.43 ± 0.01 km/s and a Debye temperature of 169 ± 1 K. These leave out the uncertainty of Hill's mean itself, which the bounds put within ±7.9 GPa for K and ±4.9 GPa for G.

### Films

A film that is held to a substrate has an equal strain e in its plane and no stress on its faces. Its energy per volume is M e², where M is the plane's biaxial modulus, and its strain along the normal is proportional to e. The tensor gives these for the low-index planes:

| plane | biaxial modulus (GPa) | normal strain over e | energy at a misfit of 2% (meV/atom) |
| --- | --- | --- | --- |
| (1 0 0) | 40.5 | -0.34 | 2.2 |
| (0 1 0) | 50.8 | -0.55 | 2.8 |
| (0 0 1) | 106.0 | -0.71 | 5.8 |
| (1 1 0) | 40.9 | -0.38 | 2.2 |
| (1 0 1) | 40.1 | -0.49 | 2.2 |
| (1 0 −1) | 39.7 | -0.38 | 2.2 |
| (1 −1 0) | 40.5 | -0.34 | 2.2 |
| (0 1 1) | 48.1 | -1.09 | 2.6 |
| (0 1 −1) | 49.2 | -0.86 | 2.7 |
| (1 1 1) | 40.6 | -0.51 | 2.2 |
| (1 1 −1) | 40.1 | -0.40 | 2.2 |
| (1 −1 1) | 40.0 | -0.47 | 2.2 |
| (1 −1 −1) | 39.6 | -0.41 | 2.2 |

### How far to trust it

These are the constants of a perfect crystal at 0 K without vibrations. Warming usually softens a crystal, and pores soften a polycrystal much more. No error bar here covers the functional's own error.

## Vibrations at the zone centre, in DFT: polymorph F1 of Ta5Sb4As5Se8N18

The state of this polymorph that was run is F1-1.

### The relaxed cell

Frequencies are curvatures of the energy at its minimum, and a low one moves a lot with a small error in the structure. So the cell and the atoms were relaxed again with the settings that give the forces: r²SCAN+rVV10 in our DFT code, with projector-augmented waves up to 500 eV and a mesh of 10×3×2 k-points through Γ. All the runs here are without spin polarisation or spin–orbit coupling, so what follows holds for the unpolarised crystal only. Our DFT code's steps follow, between which the energy can also shift slightly as the basis follows the cell. The aim was forces under 0.004 eV/Å and stresses under 0.01 GPa.

| Step | Energy above the lowest (meV/atom) | Largest force component (eV/Å) | Pressure (GPa) |
| --- | --- | --- | --- |
| 1 | 0.983 | 0.5230 | -0.374 |
| 2 | 0.149 | 0.0940 | 0.019 |
| 3 | 0.097 | 0.0840 | 0.004 |
| 4 | 0.019 | 0.0437 | 0.000 |
| 5 | 0.007 | 0.0318 | -0.012 |
| 6 | 0.003 | 0.0105 | -0.002 |
| 7 | 0.002 | 0.0097 | 0.001 |
| 8 | 0.000 | 0.0024 | 0.000 |
| 9 | 0.000 | 0.0021 | 0.000 |

The volume went from 21.898 to 21.791 Å³ per atom. The total energy at rest is -3769.0799 eV per atom, which compares only with runs of the same build and settings. The space group is P1 and the point group 1. The primitive cell that it returned, averaged over that symmetry, has these vectors, as rows in Å. They fix the Cartesian axes x, y and z of every tensor below:

```
 3.5540   0.0004  -0.0101
-1.7674  11.5018   0.0722
-1.4510  -2.4468  21.3123
```

| Atom | Fractional coordinates in the primitive cell |
| --- | --- |
| N1 | 0.49912 0.01027 0.35424 |
| N2 | 0.98289 0.70437 0.61371 |
| N3 | 0.56973 0.51523 0.47741 |
| N4 | 0.82106 0.30301 0.79776 |
| N5 | 0.54543 0.30959 0.33341 |
| N6 | 0.30929 0.94476 0.32186 |
| N7 | 0.96473 0.60497 0.78149 |
| N8 | 0.20179 0.16399 0.47080 |
| N9 | 0.39193 0.45064 0.79106 |
| N10 | 0.07711 0.22904 0.44616 |
| N11 | 0.68043 0.92218 0.49352 |
| N12 | 0.20283 0.66506 0.36176 |
| N13 | 0.10396 0.71028 0.40298 |
| N14 | 0.60608 0.96036 0.53863 |
| N15 | 0.61636 0.40475 0.33493 |
| N16 | 0.69392 0.44937 0.50147 |
| N17 | 0.10605 0.71972 0.56943 |
| N18 | 0.24112 0.13316 0.80876 |
| As1 | 0.73090 0.94565 0.00553 |
| As2 | 0.31637 0.08083 0.04848 |
| As3 | 0.66716 0.64963 0.20853 |
| As4 | 0.72556 0.02282 0.90281 |
| As5 | 0.09115 0.50341 0.20013 |
| Se1 | 0.33395 0.45398 0.65039 |
| Se2 | 0.92080 0.15906 0.20330 |
| Se3 | 0.47539 0.50461 0.92489 |
| Se4 | 0.11788 0.98793 0.68974 |
| Se5 | 0.09937 0.77971 0.89256 |
| Se6 | 0.84328 0.23442 0.93088 |
| Se7 | 0.55558 0.80494 0.75827 |
| Se8 | 0.66393 0.72786 0.10757 |
| Sb1 | 0.32899 0.00831 0.16338 |
| Sb2 | 0.21553 0.21771 0.64964 |
| Sb3 | 0.07168 0.61447 0.02327 |
| Sb4 | 0.99188 0.40297 0.08366 |
| Ta1 | 0.15172 0.95242 0.81124 |
| Ta2 | 0.49615 0.63106 0.82512 |
| Ta3 | 0.86822 0.44264 0.74461 |
| Ta4 | 0.34168 0.30504 0.84392 |
| Ta5 | 0.71798 0.13553 0.75185 |

On the 10×3×2 k-mesh, r²SCAN+rVV10 gives this structure no gap. The levels are filled as a metal's, with a Gaussian smearing of 0.1 eV, and the frequencies can depend on both that width and the mesh. The response to an electric field wasn't calculated, as that is done here only for gaps above 0.3 eV.

### Displaced cells and force constants

Each atom that symmetry doesn't relate to an earlier one was moved by 0.015 Å, in as many directions as its site's symmetry needs, and in both senses unless symmetry turns one into the other. That takes 240 cells, where there would be 240 without symmetry. Our DFT code returned these energies in eV (at zero smearing) and forces along x, y and z in eV/Å, with the shifts in Å:

```
at rest; energy -150763.196571
N1 -0.00017 -0.00050 -0.00063
N2 -0.00110 -0.00057 0.00204
N3 0.00086 -0.00133 0.00069
N4 0.00007 -0.00007 -0.00012
N5 0.00001 0.00005 -0.00006
N6 0.00036 0.00060 0.00049
N7 0.00008 -0.00043 0.00054
N8 0.00017 0.00007 -0.00021
N9 -0.00001 -0.00007 0.00008
N10 -0.00001 0.00022 -0.00025
N11 0.00008 -0.00024 -0.00019
N12 0.00033 -0.00033 -0.00044
N13 -0.00040 0.00036 0.00083
N14 -0.00015 -0.00013 0.00005
N15 -0.00001 -0.00011 -0.00007
N16 -0.00100 0.00139 -0.00068
N17 0.00122 0.00058 -0.00212
N18 -0.00007 -0.00023 0.00021
As1 0.00009 -0.00055 0.00041
As2 0.00008 0.00056 -0.00054
As3 -0.00010 -0.00070 -0.00027
As4 -0.00003 0.00072 -0.00027
As5 -0.00007 -0.00025 0.00012
Se1 0.00011 0.00007 -0.00006
Se2 -0.00006 0.00045 0.00005
Se3 0.00003 0.00076 0.00067
Se4 0.00011 0.00000 -0.00047
Se5 -0.00001 -0.00047 0.00003
Se6 -0.00011 0.00012 0.00004
Se7 0.00013 0.00041 0.00042
Se8 0.00006 0.00023 -0.00123
Sb1 -0.00027 -0.00039 0.00020
Sb2 -0.00020 0.00038 0.00078
Sb3 -0.00007 -0.00068 0.00086
Sb4 0.00001 0.00055 0.00026
Ta1 0.00003 0.00008 -0.00037
Ta2 -0.00009 -0.00036 -0.00112
Ta3 0.00007 0.00063 -0.00001
Ta4 -0.00002 -0.00047 -0.00006
Ta5 0.00005 -0.00038 0.00042

N1 moved by 0.01500 0.00000 -0.00004; energy -150763.192891
N1 -0.49358 -0.62693 -0.64562
N2 -0.00111 -0.00056 0.00205
N3 0.00084 -0.00131 0.00070
N4 0.00007 -0.00007 -0.00009
N5 0.00006 -0.00024 0.00012
N6 0.49260 0.62724 0.64389
N7 0.00008 -0.00043 0.00056
N8 0.00107 -0.00025 -0.00100
N9 -0.00001 -0.00008 0.00009
N10 0.00020 0.00042 0.00008
N11 0.00017 -0.00057 -0.00009
N12 0.00030 -0.00011 -0.00056
N13 -0.00042 0.00041 0.00093
N14 -0.00028 0.00002 0.00026
N15 -0.00003 -0.00010 -0.00019
N16 -0.00098 0.00137 -0.00069
N17 0.00123 0.00057 -0.00212
N18 -0.00007 -0.00021 0.00026
As1 0.00006 -0.00053 0.00031
As2 0.00018 0.00045 -0.00057
As3 -0.00010 -0.00050 -0.00025
As4 -0.00001 0.00069 -0.00025
As5 -0.00007 -0.00031 0.00024
Se1 0.00011 0.00006 -0.00005
Se2 -0.00003 0.00020 -0.00044
Se3 0.00003 0.00075 0.00068
Se4 0.00011 -0.00001 -0.00045
Se5 -0.00001 -0.00046 0.00002
Se6 -0.00010 0.00011 0.00007
Se7 0.00013 0.00042 0.00042
Se8 0.00006 0.00024 -0.00125
Sb1 -0.00029 -0.00005 0.00230
Sb2 -0.00020 0.00037 0.00078
Sb3 -0.00007 -0.00067 0.00089
Sb4 0.00001 0.00051 0.00029
Ta1 0.00003 0.00006 -0.00040
Ta2 -0.00009 -0.00036 -0.00114
Ta3 0.00007 0.00064 -0.00003
Ta4 -0.00002 -0.00045 -0.00010
Ta5 0.00005 -0.00041 0.00039

N1 moved by -0.01500 0.00000 0.00004; energy -150763.192943
N1 0.48406 0.65146 0.67066
N2 -0.00108 -0.00057 0.00204
N3 0.00088 -0.00135 0.00069
N4 0.00007 -0.00007 -0.00014
N5 -0.00004 0.00033 -0.00025
N6 -0.48269 -0.65161 -0.66932
N7 0.00008 -0.00044 0.00053
N8 -0.00074 0.00043 0.00063
N9 -0.00001 -0.00006 0.00007
N10 -0.00022 0.00003 -0.00057
N11 -0.00001 0.00009 -0.00030
N12 0.00035 -0.00055 -0.00033
N13 -0.00039 0.00031 0.00073
N14 -0.00002 -0.00027 -0.00017
N15 0.00001 -0.00010 0.00004
N16 -0.00103 0.00141 -0.00067
N17 0.00121 0.00059 -0.00211
N18 -0.00007 -0.00025 0.00016
As1 0.00011 -0.00058 0.00050
As2 -0.00001 0.00068 -0.00051
As3 -0.00009 -0.00090 -0.00028
As4 -0.00004 0.00075 -0.00028
As5 -0.00007 -0.00020 0.00000
Se1 0.00011 0.00008 -0.00007
Se2 -0.00011 0.00069 0.00055
Se3 0.00003 0.00076 0.00067
Se4 0.00011 0.00001 -0.00048
Se5 0.00000 -0.00048 0.00003
Se6 -0.00012 0.00012 0.00001
Se7 0.00013 0.00041 0.00042
Se8 0.00006 0.00022 -0.00122
Sb1 -0.00024 -0.00074 -0.00184
Sb2 -0.00021 0.00038 0.00079
Sb3 -0.00007 -0.00069 0.00084
Sb4 0.00001 0.00058 0.00023
Ta1 0.00004 0.00010 -0.00035
Ta2 -0.00010 -0.00037 -0.00111
Ta3 0.00007 0.00062 0.00001
Ta4 -0.00001 -0.00050 -0.00002
Ta5 0.00005 -0.00035 0.00045

N1 moved by -0.00228 0.01483 0.00009; energy -150763.191642
N1 -0.54595 -0.74294 -0.74523
N2 -0.00112 -0.00059 0.00204
N3 0.00084 -0.00133 0.00070
N4 0.00007 -0.00009 -0.00009
N5 -0.00025 0.00042 -0.00026
N6 0.54646 0.74038 0.74356
N7 0.00008 -0.00042 0.00057
N8 0.00000 0.00041 0.00042
N9 -0.00001 -0.00009 0.00010
N10 0.00016 0.00099 0.00031
N11 -0.00008 0.00055 -0.00115
N12 0.00016 -0.00013 -0.00037
N13 -0.00019 0.00033 0.00067
N14 -0.00016 -0.00037 0.00017
N15 0.00009 0.00014 -0.00002
N16 -0.00098 0.00136 -0.00069
N17 0.00124 0.00060 -0.00210
N18 -0.00007 -0.00025 0.00028
As1 0.00007 -0.00060 0.00023
As2 0.00015 0.00040 -0.00051
As3 -0.00009 -0.00060 -0.00005
As4 -0.00002 0.00071 -0.00031
As5 -0.00007 -0.00028 0.00019
Se1 0.00010 0.00002 -0.00006
Se2 -0.00022 0.00051 -0.00041
Se3 0.00003 0.00072 0.00064
Se4 0.00011 -0.00002 -0.00044
Se5 -0.00001 -0.00045 0.00005
Se6 -0.00010 0.00009 0.00009
Se7 0.00013 0.00040 0.00044
Se8 0.00005 0.00021 -0.00135
Sb1 -0.00021 -0.00014 0.00191
Sb2 -0.00020 0.00044 0.00076
Sb3 -0.00007 -0.00062 0.00089
Sb4 0.00001 0.00058 0.00032
Ta1 0.00003 0.00010 -0.00038
Ta2 -0.00009 -0.00038 -0.00114
Ta3 0.00007 0.00067 -0.00004
Ta4 -0.00002 -0.00038 -0.00011
Ta5 0.00005 -0.00039 0.00040

N1 moved by 0.00228 -0.01483 -0.00009; energy -150763.191641
N1 0.58181 0.75031 0.78588
N2 -0.00108 -0.00054 0.00205
N3 0.00088 -0.00133 0.00069
N4 0.00007 -0.00005 -0.00014
N5 0.00026 -0.00029 0.00013
N6 -0.58191 -0.74756 -0.78461
N7 0.00008 -0.00045 0.00052
N8 0.00035 -0.00029 -0.00082
N9 -0.00001 -0.00005 0.00005
N10 -0.00020 -0.00051 -0.00081
N11 0.00027 -0.00109 0.00082
N12 0.00050 -0.00053 -0.00052
N13 -0.00062 0.00039 0.00099
N14 -0.00015 0.00014 -0.00007
N15 -0.00011 -0.00035 -0.00013
N16 -0.00102 0.00141 -0.00067
N17 0.00120 0.00056 -0.00213
N18 -0.00007 -0.00020 0.00014
As1 0.00010 -0.00050 0.00058
As2 0.00002 0.00073 -0.00058
As3 -0.00010 -0.00080 -0.00049
As4 -0.00004 0.00073 -0.00023
As5 -0.00007 -0.00023 0.00005
Se1 0.00011 0.00013 -0.00007
Se2 0.00008 0.00039 0.00048
Se3 0.00003 0.00079 0.00071
Se4 0.00011 0.00002 -0.00049
Se5 0.00000 -0.00048 0.00000
Se6 -0.00012 0.00014 0.00000
Se7 0.00013 0.00042 0.00040
Se8 0.00007 0.00024 -0.00111
Sb1 -0.00032 -0.00064 -0.00140
Sb2 -0.00020 0.00031 0.00081
Sb3 -0.00007 -0.00074 0.00084
Sb4 0.00001 0.00051 0.00020
Ta1 0.00004 0.00006 -0.00037
Ta2 -0.00010 -0.00034 -0.00111
Ta3 0.00007 0.00060 0.00002
Ta4 -0.00001 -0.00057 -0.00001
Ta5 0.00005 -0.00037 0.00045

N1 moved by -0.00101 -0.00171 0.01487; energy -150763.191896
N1 -0.53360 -0.70276 -0.74517
N2 -0.00110 -0.00054 0.00205
N3 0.00085 -0.00131 0.00067
N4 0.00007 -0.00005 -0.00010
N5 0.00019 -0.00025 0.00021
N6 0.53343 0.70289 0.73982
N7 0.00008 -0.00042 0.00056
N8 -0.00021 0.00081 0.00122
N9 -0.00001 -0.00006 0.00008
N10 0.00014 0.00053 -0.00002
N11 0.00074 -0.00126 0.00074
N12 0.00047 -0.00031 -0.00066
N13 -0.00058 0.00051 0.00109
N14 -0.00044 0.00029 0.00021
N15 -0.00009 -0.00022 -0.00018
N16 -0.00099 0.00137 -0.00066
N17 0.00122 0.00057 -0.00214
N18 -0.00007 -0.00020 0.00023
As1 0.00009 -0.00042 0.00044
As2 0.00008 0.00058 -0.00078
As3 -0.00008 -0.00057 -0.00033
As4 -0.00003 0.00070 -0.00027
As5 -0.00007 -0.00027 0.00018
Se1 0.00011 0.00009 -0.00006
Se2 -0.00006 0.00021 0.00005
Se3 0.00003 0.00077 0.00070
Se4 0.00011 0.00001 -0.00046
Se5 -0.00001 -0.00046 0.00002
Se6 -0.00011 0.00013 0.00006
Se7 0.00013 0.00042 0.00041
Se8 0.00006 0.00026 -0.00118
Sb1 -0.00013 -0.00060 0.00264
Sb2 -0.00020 0.00034 0.00073
Sb3 -0.00007 -0.00070 0.00088
Sb4 0.00002 0.00049 0.00027
Ta1 0.00004 0.00005 -0.00038
Ta2 -0.00009 -0.00037 -0.00115
Ta3 0.00007 0.00061 -0.00003
Ta4 -0.00002 -0.00051 -0.00009
Ta5 0.00005 -0.00039 0.00041

N1 moved by 0.00101 0.00171 -0.01487; energy -150763.191913
N1 0.56398 0.74300 0.75065
N2 -0.00110 -0.00059 0.00204
N3 0.00088 -0.00134 0.00072
N4 0.00007 -0.00009 -0.00014
N5 -0.00018 0.00034 -0.00033
N6 -0.56343 -0.74295 -0.74563
N7 0.00008 -0.00045 0.00053
N8 0.00055 -0.00066 -0.00160
N9 -0.00001 -0.00008 0.00007
N10 -0.00018 -0.00005 -0.00050
N11 -0.00054 0.00073 -0.00107
N12 0.00017 -0.00034 -0.00022
N13 -0.00021 0.00020 0.00055
N14 0.00013 -0.00053 -0.00010
N15 0.00007 0.00002 0.00002
N16 -0.00101 0.00140 -0.00070
N17 0.00122 0.00060 -0.00209
N18 -0.00007 -0.00025 0.00019
As1 0.00008 -0.00068 0.00036
As2 0.00009 0.00053 -0.00030
As3 -0.00012 -0.00083 -0.00020
As4 -0.00003 0.00073 -0.00026
As5 -0.00007 -0.00024 0.00007
Se1 0.00011 0.00006 -0.00007
Se2 -0.00005 0.00067 0.00001
Se3 0.00004 0.00074 0.00065
Se4 0.00011 -0.00001 -0.00047
Se5 0.00000 -0.00048 0.00003
Se6 -0.00011 0.00010 0.00003
Se7 0.00013 0.00041 0.00043
Se8 0.00006 0.00019 -0.00129
Sb1 -0.00040 -0.00014 -0.00223
Sb2 -0.00020 0.00041 0.00084
Sb3 -0.00007 -0.00065 0.00085
Sb4 0.00000 0.00060 0.00025
Ta1 0.00003 0.00011 -0.00037
Ta2 -0.00009 -0.00036 -0.00110
Ta3 0.00007 0.00066 0.00002
Ta4 -0.00002 -0.00043 -0.00003
Ta5 0.00005 -0.00037 0.00044

N2 moved by 0.01500 0.00000 -0.00004; energy -150763.193371
N1 -0.00018 -0.00052 -0.00063
N2 -0.42105 -0.25773 0.85179
N3 0.00071 -0.00115 0.00071
N4 0.00005 -0.00018 -0.00023
N5 0.00001 0.00002 -0.00007
N6 0.00038 0.00061 0.00050
N7 0.00012 -0.00071 0.00073
N8 0.00017 0.00006 -0.00023
N9 -0.00005 -0.00030 -0.00002
N10 -0.00001 0.00023 -0.00024
N11 0.00006 -0.00003 -0.00030
N12 0.00043 -0.00044 -0.00052
N13 -0.00049 0.00053 0.00067
N14 -0.00004 -0.00022 -0.00003
N15 -0.00001 -0.00009 -0.00008
N16 -0.00078 0.00137 -0.00052
N17 0.41839 0.25806 -0.85238
N18 -0.00003 -0.00032 -0.00005
As1 0.00010 -0.00056 0.00041
As2 0.00008 0.00058 -0.00054
As3 -0.00010 -0.00070 -0.00024
As4 -0.00013 0.00068 -0.00027
As5 -0.00007 -0.00026 0.00011
Se1 0.00094 -0.00084 0.00044
Se2 -0.00006 0.00045 0.00004
Se3 0.00004 0.00070 0.00065
Se4 0.00006 -0.00003 -0.00047
Se5 0.00009 -0.00043 0.00004
Se6 -0.00011 0.00014 0.00001
Se7 0.00145 0.00073 0.00094
Se8 0.00006 0.00022 -0.00125
Sb1 -0.00027 -0.00040 0.00020
Sb2 0.00004 0.00036 0.00066
Sb3 -0.00008 -0.00067 0.00090
Sb4 0.00001 0.00056 0.00027
Ta1 0.00032 -0.00023 -0.00021
Ta2 -0.00018 -0.00016 -0.00132
Ta3 0.00016 0.00116 0.00001
Ta4 -0.00002 -0.00031 0.00008
Ta5 0.00000 -0.00024 0.00047

N2 moved by -0.01500 0.00000 0.00004; energy -150763.193340
N1 -0.00015 -0.00048 -0.00062
N2 0.43135 0.24819 -0.81979
N3 0.00101 -0.00151 0.00067
N4 0.00009 0.00004 -0.00002
N5 0.00001 0.00007 -0.00006
N6 0.00034 0.00058 0.00049
N7 0.00004 -0.00016 0.00034
N8 0.00017 0.00008 -0.00020
N9 0.00004 0.00016 0.00018
N10 -0.00001 0.00022 -0.00027
N11 0.00011 -0.00045 -0.00008
N12 0.00023 -0.00022 -0.00037
N13 -0.00031 0.00019 0.00099
N14 -0.00027 -0.00004 0.00013
N15 -0.00001 -0.00012 -0.00007
N16 -0.00122 0.00141 -0.00083
N17 -0.42853 -0.24845 0.82018
N18 -0.00011 -0.00014 0.00047
As1 0.00008 -0.00054 0.00040
As2 0.00008 0.00055 -0.00054
As3 -0.00010 -0.00071 -0.00029
As4 0.00007 0.00075 -0.00026
As5 -0.00007 -0.00025 0.00013
Se1 -0.00069 0.00096 -0.00058
Se2 -0.00006 0.00044 0.00006
Se3 0.00003 0.00081 0.00070
Se4 0.00015 0.00000 -0.00048
Se5 -0.00009 -0.00051 0.00001
Se6 -0.00011 0.00009 0.00007
Se7 -0.00117 0.00012 -0.00003
Se8 0.00006 0.00024 -0.00121
Sb1 -0.00027 -0.00038 0.00019
Sb2 -0.00043 0.00039 0.00091
Sb3 -0.00007 -0.00068 0.00083
Sb4 0.00001 0.00053 0.00025
Ta1 -0.00024 0.00039 -0.00052
Ta2 -0.00001 -0.00056 -0.00092
Ta3 -0.00002 0.00011 -0.00001
Ta4 -0.00002 -0.00064 -0.00019
Ta5 0.00011 -0.00052 0.00037

N2 moved by -0.00228 0.01483 0.00009; energy -150763.195983
N1 -0.00016 -0.00052 -0.00061
N2 -0.17678 -0.10603 0.34801
N3 0.00112 -0.00121 0.00071
N4 0.00007 -0.00010 -0.00012
N5 0.00001 0.00007 -0.00004
N6 0.00035 0.00061 0.00047
N7 0.00008 -0.00054 0.00026
N8 0.00014 0.00007 -0.00023
N9 -0.00002 -0.00008 -0.00006
N10 0.00002 0.00019 -0.00025
N11 0.00025 -0.00023 -0.00048
N12 0.00030 -0.00040 -0.00036
N13 -0.00039 0.00049 0.00072
N14 -0.00046 -0.00022 0.00033
N15 -0.00001 -0.00013 -0.00010
N16 -0.00099 0.00168 -0.00040
N17 0.17761 0.09971 -0.34986
N18 -0.00006 -0.00025 0.00024
As1 0.00008 -0.00057 0.00042
As2 0.00008 0.00057 -0.00053
As3 -0.00010 -0.00072 -0.00026
As4 0.00000 0.00070 -0.00029
As5 -0.00007 -0.00026 0.00013
Se1 -0.00020 0.00379 -0.00112
Se2 -0.00006 0.00045 0.00006
Se3 0.00003 0.00073 0.00063
Se4 0.00002 0.00227 0.00036
Se5 -0.00003 -0.00052 0.00008
Se6 -0.00011 0.00015 0.00001
Se7 -0.00012 0.00112 0.00137
Se8 0.00006 0.00023 -0.00126
Sb1 -0.00027 -0.00038 0.00018
Sb2 -0.00019 -0.00033 0.00080
Sb3 -0.00007 -0.00065 0.00089
Sb4 0.00001 0.00055 0.00027
Ta1 -0.00012 -0.00056 -0.00034
Ta2 -0.00008 0.00000 -0.00083
Ta3 0.00009 0.00063 0.00053
Ta4 -0.00002 -0.00041 0.00013
Ta5 0.00002 0.00004 0.00058

N2 moved by 0.00228 -0.01483 -0.00009; energy -150763.195917
N1 -0.00018 -0.00048 -0.00065
N2 0.18107 0.12103 -0.36014
N3 0.00061 -0.00147 0.00067
N4 0.00007 -0.00003 -0.00011
N5 0.00001 0.00002 -0.00009
N6 0.00037 0.00059 0.00052
N7 0.00008 -0.00031 0.00081
N8 0.00020 0.00006 -0.00020
N9 0.00001 -0.00005 0.00022
N10 -0.00004 0.00025 -0.00025
N11 -0.00009 -0.00026 0.00010
N12 0.00035 -0.00025 -0.00053
N13 -0.00041 0.00023 0.00093
N14 0.00015 -0.00002 -0.00023
N15 -0.00001 -0.00009 -0.00005
N16 -0.00103 0.00109 -0.00097
N17 -0.18163 -0.11462 0.36180
N18 -0.00008 -0.00019 0.00021
As1 0.00009 -0.00054 0.00039
As2 0.00008 0.00056 -0.00054
As3 -0.00010 -0.00069 -0.00027
As4 -0.00005 0.00073 -0.00024
As5 -0.00007 -0.00025 0.00012
Se1 0.00042 -0.00374 0.00101
Se2 -0.00006 0.00045 0.00004
Se3 0.00004 0.00079 0.00072
Se4 0.00021 -0.00216 -0.00123
Se5 0.00002 -0.00042 -0.00003
Se6 -0.00011 0.00007 0.00008
Se7 0.00037 -0.00032 -0.00057
Se8 0.00006 0.00023 -0.00120
Sb1 -0.00027 -0.00039 0.00022
Sb2 -0.00021 0.00107 0.00078
Sb3 -0.00007 -0.00070 0.00084
Sb4 0.00001 0.00054 0.00025
Ta1 0.00019 0.00076 -0.00043
Ta2 -0.00010 -0.00074 -0.00140
Ta3 0.00005 0.00059 -0.00054
Ta4 -0.00002 -0.00055 -0.00025
Ta5 0.00008 -0.00080 0.00026

N2 moved by -0.00101 -0.00171 0.01487; energy -150763.183117
N1 -0.00016 -0.00050 -0.00062
N2 0.83051 0.49865 -1.67084
N3 0.00105 -0.00117 0.00103
N4 0.00006 0.00005 -0.00008
N5 0.00001 0.00010 -0.00004
N6 0.00036 0.00060 0.00049
N7 0.00011 -0.00030 0.00048
N8 0.00017 0.00011 -0.00017
N9 0.00008 -0.00001 0.00010
N10 -0.00001 0.00019 -0.00030
N11 0.00017 -0.00060 -0.00023
N12 0.00022 -0.00029 -0.00041
N13 -0.00026 0.00028 0.00094
N14 -0.00035 -0.00030 0.00050
N15 -0.00001 -0.00015 -0.00009
N16 -0.00116 0.00165 -0.00058
N17 -0.83018 -0.49937 1.66867
N18 -0.00007 -0.00005 0.00058
As1 0.00008 -0.00053 0.00042
As2 0.00008 0.00056 -0.00056
As3 -0.00010 -0.00073 -0.00025
As4 -0.00001 0.00074 -0.00029
As5 -0.00007 -0.00027 0.00016
Se1 0.00042 0.00042 -0.00062
Se2 -0.00006 0.00041 0.00002
Se3 0.00003 0.00077 0.00059
Se4 -0.00021 0.00058 -0.00068
Se5 -0.00005 -0.00052 -0.00012
Se6 -0.00011 0.00010 0.00003
Se7 -0.00011 0.00097 0.00171
Se8 0.00006 0.00021 -0.00131
Sb1 -0.00027 -0.00036 0.00026
Sb2 -0.00013 -0.00007 0.00079
Sb3 -0.00007 -0.00061 0.00094
Sb4 0.00001 0.00055 0.00027
Ta1 0.00008 0.00034 -0.00062
Ta2 -0.00010 -0.00055 -0.00119
Ta3 -0.00012 0.00025 0.00045
Ta4 -0.00002 -0.00063 -0.00008
Ta5 0.00014 -0.00057 0.00068

N2 moved by 0.00101 0.00171 -0.01487; energy -150763.182210
N1 -0.00017 -0.00050 -0.00063
N2 -0.93541 -0.55736 1.83145
N3 0.00069 -0.00147 0.00036
N4 0.00008 -0.00019 -0.00015
N5 0.00000 -0.00001 -0.00008
N6 0.00036 0.00060 0.00050
N7 0.00005 -0.00055 0.00062
N8 0.00018 0.00003 -0.00025
N9 -0.00010 -0.00013 0.00008
N10 -0.00001 0.00026 -0.00021
N11 0.00000 0.00011 -0.00013
N12 0.00044 -0.00037 -0.00048
N13 -0.00055 0.00044 0.00071
N14 0.00006 0.00005 -0.00041
N15 -0.00001 -0.00006 -0.00006
N16 -0.00085 0.00113 -0.00076
N17 0.93538 0.55809 -1.82940
N18 -0.00008 -0.00040 -0.00015
As1 0.00009 -0.00057 0.00039
As2 0.00008 0.00057 -0.00052
As3 -0.00010 -0.00068 -0.00028
As4 -0.00004 0.00069 -0.00024
As5 -0.00007 -0.00024 0.00008
Se1 -0.00021 -0.00018 0.00045
Se2 -0.00006 0.00048 0.00007
Se3 0.00004 0.00074 0.00076
Se4 0.00043 -0.00063 -0.00030
Se5 0.00003 -0.00042 0.00016
Se6 -0.00011 0.00013 0.00005
Se7 0.00033 -0.00015 -0.00088
Se8 0.00006 0.00024 -0.00116
Sb1 -0.00027 -0.00042 0.00015
Sb2 -0.00028 0.00082 0.00078
Sb3 -0.00007 -0.00074 0.00079
Sb4 0.00001 0.00054 0.00025
Ta1 -0.00001 -0.00014 -0.00014
Ta2 -0.00009 -0.00022 -0.00106
Ta3 0.00025 0.00100 -0.00048
Ta4 -0.00001 -0.00032 -0.00004
Ta5 -0.00003 -0.00020 0.00019

N3 moved by 0.01500 0.00000 -0.00004; energy -150763.192765
N1 -0.00019 -0.00052 -0.00065
N2 -0.00125 -0.00034 0.00224
N3 -0.50835 0.80879 -0.50236
N4 0.00007 -0.00011 -0.00007
N5 -0.00006 -0.00024 -0.00008
N6 0.00038 0.00061 0.00051
N7 0.00008 -0.00036 0.00060
N8 -0.00020 0.00030 -0.00051
N9 -0.00005 -0.00008 0.00020
N10 0.00057 0.00037 0.00016
N11 0.00011 -0.00020 -0.00024
N12 0.00044 -0.00081 -0.00041
N13 0.00048 0.00107 0.00085
N14 -0.00018 -0.00015 0.00009
N15 0.00000 0.00000 -0.00054
N16 0.50685 -0.80992 0.50191
N17 0.00169 0.00083 -0.00175
N18 -0.00007 -0.00026 0.00022
As1 0.00009 -0.00057 0.00041
As2 0.00008 0.00058 -0.00053
As3 -0.00010 -0.00067 -0.00020
As4 -0.00003 0.00074 -0.00027
As5 -0.00007 -0.00024 0.00008
Se1 -0.00007 0.00005 0.00036
Se2 -0.00006 0.00050 0.00004
Se3 0.00004 0.00077 0.00071
Se4 0.00011 0.00004 -0.00044
Se5 -0.00001 -0.00045 0.00003
Se6 -0.00011 0.00011 0.00006
Se7 0.00013 0.00040 0.00043
Se8 0.00006 0.00021 -0.00121
Sb1 -0.00027 -0.00045 0.00018
Sb2 -0.00019 0.00053 0.00059
Sb3 -0.00007 -0.00070 0.00082
Sb4 0.00001 0.00055 0.00025
Ta1 0.00003 0.00011 -0.00036
Ta2 -0.00009 -0.00046 -0.00116
Ta3 0.00015 0.00071 -0.00024
Ta4 -0.00002 -0.00045 -0.00013
Ta5 0.00005 -0.00033 0.00043

N3 moved by -0.01500 0.00000 0.00004; energy -150763.192699
N1 -0.00015 -0.00048 -0.00061
N2 -0.00095 -0.00080 0.00185
N3 0.51801 -0.77811 0.48292
N4 0.00007 -0.00003 -0.00017
N5 0.00008 0.00033 -0.00004
N6 0.00034 0.00059 0.00048
N7 0.00008 -0.00050 0.00049
N8 0.00054 -0.00016 0.00008
N9 0.00003 -0.00006 -0.00005
N10 -0.00061 0.00007 -0.00066
N11 0.00005 -0.00029 -0.00014
N12 0.00022 0.00014 -0.00049
N13 -0.00128 -0.00029 0.00078
N14 -0.00012 -0.00010 0.00001
N15 -0.00003 -0.00020 0.00039
N16 -0.51678 0.77930 -0.48242
N17 0.00076 0.00035 -0.00247
N18 -0.00007 -0.00019 0.00019
As1 0.00009 -0.00053 0.00041
As2 0.00008 0.00054 -0.00054
As3 -0.00010 -0.00074 -0.00033
As4 -0.00003 0.00069 -0.00026
As5 -0.00007 -0.00027 0.00017
Se1 0.00028 0.00010 -0.00050
Se2 -0.00006 0.00040 0.00005
Se3 0.00003 0.00074 0.00064
Se4 0.00011 -0.00004 -0.00049
Se5 0.00000 -0.00048 0.00002
Se6 -0.00011 0.00012 0.00002
Se7 0.00013 0.00042 0.00041
Se8 0.00006 0.00025 -0.00126
Sb1 -0.00027 -0.00032 0.00022
Sb2 -0.00022 0.00022 0.00097
Sb3 -0.00007 -0.00065 0.00091
Sb4 0.00001 0.00054 0.00027
Ta1 0.00004 0.00005 -0.00038
Ta2 -0.00009 -0.00027 -0.00108
Ta3 -0.00001 0.00055 0.00023
Ta4 -0.00002 -0.00050 0.00002
Ta5 0.00005 -0.00043 0.00042

N3 moved by -0.00228 0.01483 0.00009; energy -150763.185867
N1 -0.00015 -0.00050 -0.00061
N2 -0.00090 -0.00044 0.00220
N3 0.82317 -1.30453 0.79266
N4 0.00006 0.00015 -0.00013
N5 0.00008 0.00036 -0.00012
N6 0.00034 0.00058 0.00048
N7 0.00008 -0.00065 0.00039
N8 0.00045 -0.00001 0.00004
N9 -0.00005 0.00002 -0.00039
N10 -0.00017 0.00089 -0.00038
N11 0.00004 -0.00035 -0.00014
N12 0.00023 -0.00014 -0.00093
N13 -0.00059 0.00147 0.00031
N14 -0.00010 -0.00015 -0.00002
N15 -0.00026 -0.00027 0.00068
N16 -0.82371 1.30140 -0.79214
N17 0.00172 0.00181 -0.00112
N18 -0.00008 -0.00017 0.00028
As1 0.00009 -0.00051 0.00041
As2 0.00008 0.00054 -0.00056
As3 -0.00010 -0.00074 -0.00028
As4 -0.00003 0.00067 -0.00026
As5 -0.00007 -0.00027 0.00017
Se1 0.00014 0.00058 -0.00166
Se2 -0.00006 0.00037 0.00002
Se3 0.00003 0.00071 0.00057
Se4 0.00011 0.00004 -0.00056
Se5 -0.00001 -0.00053 0.00000
Se6 -0.00011 0.00014 0.00000
Se7 0.00013 0.00042 0.00039
Se8 0.00006 0.00022 -0.00132
Sb1 -0.00027 -0.00029 0.00027
Sb2 -0.00021 -0.00016 0.00088
Sb3 -0.00007 -0.00060 0.00098
Sb4 0.00001 0.00054 0.00027
Ta1 0.00004 0.00009 -0.00036
Ta2 -0.00009 -0.00007 -0.00095
Ta3 0.00011 0.00041 0.00044
Ta4 -0.00002 -0.00071 0.00011
Ta5 0.00005 -0.00040 0.00041

N3 moved by 0.00228 -0.01483 -0.00009; energy -150763.185410
N1 -0.00019 -0.00051 -0.00065
N2 -0.00130 -0.00069 0.00190
N3 -0.90249 1.39112 -0.87735
N4 0.00008 -0.00029 -0.00011
N5 -0.00007 -0.00026 0.00000
N6 0.00038 0.00061 0.00051
N7 0.00008 -0.00022 0.00069
N8 -0.00009 0.00012 -0.00046
N9 0.00004 -0.00016 0.00054
N10 0.00012 -0.00043 -0.00012
N11 0.00013 -0.00014 -0.00024
N12 0.00042 -0.00051 0.00002
N13 -0.00023 -0.00073 0.00132
N14 -0.00020 -0.00010 0.00011
N15 0.00024 0.00006 -0.00085
N16 0.90273 -1.38795 0.87694
N17 0.00072 -0.00063 -0.00310
N18 -0.00007 -0.00029 0.00013
As1 0.00009 -0.00059 0.00040
As2 0.00008 0.00059 -0.00052
As3 -0.00010 -0.00067 -0.00026
As4 -0.00003 0.00076 -0.00027
As5 -0.00007 -0.00024 0.00008
Se1 0.00009 -0.00042 0.00147
Se2 -0.00006 0.00052 0.00008
Se3 0.00003 0.00080 0.00078
Se4 0.00011 -0.00004 -0.00038
Se5 -0.00001 -0.00040 0.00005
Se6 -0.00011 0.00009 0.00009
Se7 0.00013 0.00041 0.00046
Se8 0.00006 0.00023 -0.00115
Sb1 -0.00027 -0.00048 0.00012
Sb2 -0.00020 0.00091 0.00070
Sb3 -0.00007 -0.00075 0.00075
Sb4 0.00001 0.00056 0.00025
Ta1 0.00003 0.00007 -0.00038
Ta2 -0.00009 -0.00065 -0.00129
Ta3 0.00001 0.00085 -0.00045
Ta4 -0.00002 -0.00024 -0.00022
Ta5 0.00005 -0.00036 0.00044

N3 moved by -0.00101 -0.00171 0.01487; energy -150763.192172
N1 -0.00016 -0.00049 -0.00065
N2 -0.00108 -0.00058 0.00235
N3 -0.55926 0.86973 -0.53008
N4 0.00007 -0.00003 -0.00005
N5 0.00005 0.00026 -0.00005
N6 0.00035 0.00058 0.00051
N7 0.00008 -0.00040 0.00059
N8 -0.00016 0.00029 -0.00017
N9 -0.00005 -0.00008 0.00015
N10 0.00071 -0.00014 -0.00051
N11 0.00003 -0.00020 -0.00013
N12 0.00082 -0.00089 -0.00009
N13 -0.00063 -0.00019 0.00158
N14 -0.00010 -0.00018 -0.00001
N15 -0.00046 0.00013 0.00188
N16 0.55907 -0.86962 0.52504
N17 0.00142 0.00165 -0.00154
N18 -0.00007 -0.00024 0.00027
As1 0.00009 -0.00056 0.00041
As2 0.00008 0.00058 -0.00053
As3 -0.00010 -0.00065 -0.00030
As4 -0.00003 0.00074 -0.00026
As5 -0.00007 -0.00023 0.00003
Se1 -0.00039 -0.00016 0.00133
Se2 -0.00006 0.00048 0.00003
Se3 0.00003 0.00078 0.00073
Se4 0.00011 0.00006 -0.00047
Se5 0.00000 -0.00045 0.00003
Se6 -0.00011 0.00011 0.00007
Se7 0.00013 0.00043 0.00042
Se8 0.00006 0.00023 -0.00116
Sb1 -0.00027 -0.00042 0.00019
Sb2 -0.00021 0.00022 0.00066
Sb3 -0.00007 -0.00073 0.00081
Sb4 0.00001 0.00052 0.00025
Ta1 0.00004 0.00008 -0.00037
Ta2 -0.00009 -0.00040 -0.00118
Ta3 0.00020 0.00061 0.00000
Ta4 -0.00002 -0.00051 -0.00016
Ta5 0.00005 -0.00035 0.00043

N3 moved by 0.00101 0.00171 -0.01487; energy -150763.192136
N1 -0.00017 -0.00051 -0.00060
N2 -0.00110 -0.00055 0.00173
N3 0.53203 -0.83411 0.53655
N4 0.00007 -0.00010 -0.00019
N5 -0.00004 -0.00018 -0.00009
N6 0.00037 0.00061 0.00048
N7 0.00008 -0.00047 0.00049
N8 0.00051 -0.00016 -0.00024
N9 0.00004 -0.00006 -0.00001
N10 -0.00073 0.00059 -0.00002
N11 0.00013 -0.00029 -0.00024
N12 -0.00017 0.00025 -0.00083
N13 -0.00019 0.00093 0.00008
N14 -0.00019 -0.00007 0.00010
N15 0.00046 -0.00036 -0.00211
N16 -0.53214 0.83408 -0.53138
N17 0.00100 -0.00045 -0.00266
N18 -0.00007 -0.00021 0.00015
As1 0.00009 -0.00054 0.00040
As2 0.00008 0.00055 -0.00054
As3 -0.00010 -0.00076 -0.00024
As4 -0.00003 0.00069 -0.00027
As5 -0.00007 -0.00028 0.00021
Se1 0.00061 0.00033 -0.00148
Se2 -0.00006 0.00042 0.00007
Se3 0.00003 0.00073 0.00062
Se4 0.00011 -0.00006 -0.00046
Se5 -0.00001 -0.00048 0.00001
Se6 -0.00011 0.00012 0.00002
Se7 0.00013 0.00040 0.00042
Se8 0.00006 0.00022 -0.00131
Sb1 -0.00027 -0.00035 0.00021
Sb2 -0.00020 0.00051 0.00091
Sb3 -0.00007 -0.00062 0.00092
Sb4 0.00001 0.00057 0.00027
Ta1 0.00003 0.00008 -0.00037
Ta2 -0.00009 -0.00032 -0.00106
Ta3 -0.00007 0.00066 0.00000
Ta4 -0.00002 -0.00045 0.00005
Ta5 0.00006 -0.00041 0.00042

N4 moved by 0.01500 0.00000 -0.00004; energy -150763.193887
N1 -0.00016 -0.00050 -0.00063
N2 -0.00112 -0.00057 0.00204
N3 0.00087 -0.00134 0.00069
N4 -0.35800 -0.00037 -0.00521
N5 0.00001 0.00004 -0.00006
N6 0.00036 0.00060 0.00049
N7 0.00749 -0.00048 0.00022
N8 0.00018 0.00004 -0.00023
N9 0.08513 0.00100 -0.00035
N10 -0.00003 0.00025 -0.00025
N11 0.00008 -0.00024 -0.00018
N12 0.00032 -0.00033 -0.00044
N13 -0.00040 0.00036 0.00083
N14 -0.00018 -0.00013 0.00003
N15 -0.00001 -0.00010 -0.00007
N16 -0.00100 0.00139 -0.00068
N17 0.00122 0.00057 -0.00211
N18 0.03588 -0.00113 -0.00015
As1 0.00027 -0.00058 0.00043
As2 -0.00001 0.00057 -0.00055
As3 -0.00021 -0.00070 -0.00027
As4 -0.00060 0.00087 -0.00019
As5 -0.00016 -0.00025 0.00013
Se1 -0.00059 0.00013 -0.00001
Se2 -0.00005 0.00045 0.00005
Se3 0.00094 0.00088 0.00072
Se4 -0.00381 0.00001 -0.00038
Se5 0.00070 -0.00050 -0.00001
Se6 0.01536 -0.00032 0.00042
Se7 -0.00211 0.00042 0.00044
Se8 -0.00025 0.00023 -0.00122
Sb1 -0.00009 -0.00040 0.00020
Sb2 0.00703 0.00039 0.00078
Sb3 0.00009 -0.00067 0.00084
Sb4 0.00018 0.00053 0.00025
Ta1 0.00502 0.00016 -0.00043
Ta2 0.00731 -0.00035 -0.00102
Ta3 -0.01266 0.00058 0.00058
Ta4 0.18954 -0.00015 0.00486
Ta5 0.02350 -0.00041 0.00050

N4 moved by -0.01500 0.00000 0.00004; energy -150763.193886
N1 -0.00017 -0.00050 -0.00063
N2 -0.00108 -0.00057 0.00205
N3 0.00086 -0.00133 0.00070
N4 0.35811 -0.00049 -0.00734
N5 0.00001 0.00004 -0.00006
N6 0.00036 0.00060 0.00050
N7 -0.00734 -0.00039 0.00024
N8 0.00016 0.00010 -0.00019
N9 -0.08515 0.00142 0.00008
N10 0.00001 0.00020 -0.00026
N11 0.00008 -0.00025 -0.00019
N12 0.00033 -0.00033 -0.00044
N13 -0.00040 0.00036 0.00083
N14 -0.00012 -0.00012 0.00006
N15 -0.00001 -0.00010 -0.00007
N16 -0.00100 0.00138 -0.00068
N17 0.00122 0.00060 -0.00212
N18 -0.03603 -0.00099 0.00007
As1 -0.00010 -0.00058 0.00043
As2 0.00017 0.00057 -0.00055
As3 0.00002 -0.00071 -0.00027
As4 0.00055 0.00086 -0.00020
As5 0.00002 -0.00025 0.00014
Se1 0.00081 0.00010 0.00001
Se2 -0.00008 0.00045 0.00005
Se3 -0.00087 0.00085 0.00070
Se4 0.00403 0.00002 -0.00050
Se5 -0.00071 -0.00047 0.00001
Se6 -0.01557 -0.00026 0.00048
Se7 0.00237 0.00043 0.00041
Se8 0.00037 0.00023 -0.00122
Sb1 -0.00044 -0.00040 0.00020
Sb2 -0.00743 0.00039 0.00077
Sb3 -0.00024 -0.00065 0.00085
Sb4 -0.00016 0.00052 0.00024
Ta1 -0.00495 0.00016 -0.00038
Ta2 -0.00749 -0.00046 -0.00101
Ta3 0.01280 0.00043 0.00063
Ta4 -0.18954 -0.00052 0.00591
Ta5 -0.02339 -0.00040 0.00081

N4 moved by -0.00228 0.01483 0.00009; energy -150763.193932
N1 -0.00017 -0.00052 -0.00061
N2 -0.00120 -0.00061 0.00215
N3 0.00082 -0.00111 0.00075
N4 0.05475 -0.35104 0.03538
N5 0.00000 0.00004 -0.00003
N6 0.00036 0.00062 0.00048
N7 -0.00105 0.01739 0.01641
N8 0.00012 0.00023 -0.00011
N9 -0.01341 0.05570 0.00033
N10 0.00004 0.00011 -0.00023
N11 -0.00001 -0.00016 -0.00003
N12 0.00030 -0.00038 -0.00041
N13 -0.00039 0.00040 0.00081
N14 -0.00006 -0.00024 -0.00010
N15 -0.00001 -0.00009 -0.00010
N16 -0.00096 0.00115 -0.00091
N17 0.00132 0.00058 -0.00216
N18 -0.00543 0.02682 -0.00316
As1 0.00005 -0.00199 0.00025
As2 0.00009 0.00108 -0.00083
As3 -0.00008 -0.00047 -0.00058
As4 0.00007 0.00051 0.00290
As5 -0.00006 -0.00037 0.00072
Se1 0.00017 -0.01138 -0.00944
Se2 -0.00007 0.00051 0.00018
Se3 -0.00010 0.00123 0.00438
Se4 0.00073 0.00145 0.00833
Se5 -0.00013 0.00419 0.00175
Se6 -0.00249 -0.00192 -0.00483
Se7 0.00049 0.00449 0.00054
Se8 0.00011 0.00051 0.00112
Sb1 -0.00029 -0.00073 0.00000
Sb2 -0.00127 0.00531 -0.00002
Sb3 -0.00011 -0.00075 -0.00353
Sb4 -0.00002 0.00057 0.00029
Ta1 -0.00072 -0.00173 -0.00291
Ta2 -0.00128 -0.01959 -0.01023
Ta3 0.00214 0.09704 -0.05741
Ta4 -0.02890 0.05159 -0.02003
Ta5 -0.00337 0.12151 0.04091

N4 moved by 0.00228 -0.01483 -0.00009; energy -150763.193887
N1 -0.00017 -0.00048 -0.00064
N2 -0.00100 -0.00052 0.00194
N3 0.00090 -0.00155 0.00063
N4 -0.05433 0.35002 -0.02236
N5 0.00001 0.00005 -0.00010
N6 0.00036 0.00057 0.00051
N7 0.00115 -0.01814 -0.01523
N8 0.00022 -0.00010 -0.00031
N9 0.01280 -0.05532 0.00010
N10 -0.00007 0.00034 -0.00027
N11 0.00018 -0.00032 -0.00036
N12 0.00035 -0.00028 -0.00048
N13 -0.00042 0.00032 0.00084
N14 -0.00024 -0.00001 0.00020
N15 -0.00002 -0.00012 -0.00005
N16 -0.00104 0.00162 -0.00044
N17 0.00112 0.00058 -0.00208
N18 0.00573 -0.02808 0.00339
As1 0.00012 0.00090 0.00054
As2 0.00007 0.00004 -0.00023
As3 -0.00012 -0.00093 0.00005
As4 -0.00014 0.00087 -0.00357
As5 -0.00009 -0.00015 -0.00050
Se1 0.00006 0.01146 0.00918
Se2 -0.00006 0.00038 -0.00008
Se3 0.00016 0.00016 -0.00311
Se4 -0.00055 -0.00164 -0.00935
Se5 0.00011 -0.00512 -0.00170
Se6 0.00224 0.00247 0.00474
Se7 -0.00023 -0.00366 0.00029
Se8 0.00001 -0.00005 -0.00361
Sb1 -0.00024 -0.00003 0.00040
Sb2 0.00088 -0.00444 0.00148
Sb3 -0.00004 -0.00066 0.00534
Sb4 0.00004 0.00055 0.00024
Ta1 0.00081 0.00198 0.00236
Ta2 0.00104 0.01871 0.00785
Ta3 -0.00167 -0.08835 0.05109
Ta4 0.02871 -0.05172 0.01872
Ta5 0.00333 -0.12940 -0.04540

N4 moved by -0.00101 -0.00171 0.01487; energy -150763.194787
N1 -0.00014 -0.00047 -0.00060
N2 -0.00119 -0.00058 0.00206
N3 0.00091 -0.00136 0.00076
N4 0.02546 0.06883 -0.23021
N5 -0.00001 -0.00008 -0.00003
N6 0.00034 0.00057 0.00051
N7 -0.00048 -0.01597 -0.02297
N8 0.00007 0.00029 -0.00018
N9 -0.00601 0.00204 -0.02637
N10 0.00008 0.00003 -0.00021
N11 0.00005 -0.00032 -0.00004
N12 0.00035 -0.00036 -0.00041
N13 -0.00044 0.00041 0.00083
N14 -0.00013 -0.00002 -0.00014
N15 0.00000 0.00003 -0.00007
N16 -0.00104 0.00141 -0.00076
N17 0.00131 0.00070 -0.00218
N18 -0.00266 -0.01697 -0.01615
As1 0.00007 -0.00205 0.00157
As2 0.00009 0.00117 -0.00119
As3 -0.00009 -0.00100 -0.00013
As4 0.00005 0.00953 0.00299
As5 -0.00006 0.00044 0.00077
Se1 0.00015 0.00256 0.00014
Se2 -0.00007 0.00073 -0.00013
Se3 -0.00001 0.00720 0.00262
Se4 0.00044 0.00766 0.00268
Se5 -0.00005 -0.00320 -0.00266
Se6 -0.00111 -0.01767 0.02840
Se7 0.00026 -0.00285 0.00023
Se8 0.00008 0.00009 -0.00108
Sb1 -0.00027 -0.00137 0.00008
Sb2 -0.00065 0.00750 0.01221
Sb3 -0.00008 0.00013 0.00046
Sb4 0.00000 -0.00075 -0.00072
Ta1 -0.00040 0.00142 -0.00651
Ta2 -0.00057 -0.00476 0.00630
Ta3 0.00097 -0.05768 0.08845
Ta4 -0.01370 -0.01342 0.11893
Ta5 -0.00152 0.02811 0.04277

N4 moved by 0.00101 0.00171 -0.01487; energy -150763.194803
N1 -0.00019 -0.00053 -0.00065
N2 -0.00101 -0.00056 0.00203
N3 0.00081 -0.00130 0.00063
N4 -0.02364 -0.07280 0.22787
N5 0.00002 0.00017 -0.00010
N6 0.00038 0.00062 0.00048
N7 0.00067 0.01551 0.02448
N8 0.00028 -0.00016 -0.00024
N9 0.00598 -0.00201 0.02666
N10 -0.00010 0.00043 -0.00030
N11 0.00011 -0.00016 -0.00034
N12 0.00030 -0.00030 -0.00048
N13 -0.00037 0.00031 0.00082
N14 -0.00017 -0.00023 0.00024
N15 -0.00002 -0.00023 -0.00008
N16 -0.00096 0.00136 -0.00060
N17 0.00113 0.00046 -0.00205
N18 0.00243 0.01629 0.01614
As1 0.00010 0.00093 -0.00074
As2 0.00008 -0.00003 0.00010
As3 -0.00011 -0.00041 -0.00040
As4 -0.00010 -0.00805 -0.00354
As5 -0.00008 -0.00094 -0.00049
Se1 0.00005 -0.00245 -0.00011
Se2 -0.00006 0.00017 0.00023
Se3 0.00008 -0.00546 -0.00110
Se4 -0.00022 -0.00792 -0.00360
Se5 0.00004 0.00230 0.00273
Se6 0.00089 0.01794 -0.02805
Se7 0.00000 0.00383 0.00058
Se8 0.00004 0.00038 -0.00132
Sb1 -0.00026 0.00057 0.00033
Sb2 0.00026 -0.00707 -0.01103
Sb3 -0.00006 -0.00149 0.00107
Sb4 0.00002 0.00183 0.00120
Ta1 0.00047 -0.00122 0.00591
Ta2 0.00038 0.00385 -0.00840
Ta3 -0.00106 0.06313 -0.09082
Ta4 0.01236 0.01214 -0.11491
Ta5 0.00153 -0.02894 -0.04212

N5 moved by 0.01500 0.00000 -0.00004; energy -150763.196463
N1 -0.00012 -0.00074 -0.00047
N2 -0.00110 -0.00057 0.00205
N3 0.00080 -0.00127 0.00074
N4 0.00007 -0.00007 -0.00013
N5 -0.01334 -0.15129 -0.00550
N6 0.00037 0.00063 0.00040
N7 0.00008 -0.00045 0.00053
N8 0.00003 -0.00011 -0.00025
N9 -0.00001 -0.00008 0.00006
N10 0.00170 0.00053 -0.00034
N11 0.00009 -0.00025 -0.00020
N12 0.00014 -0.00031 -0.00056
N13 -0.00037 0.00037 0.00093
N14 -0.00016 -0.00012 0.00006
N15 0.01026 0.15128 0.00536
N16 -0.00094 0.00132 -0.00070
N17 0.00122 0.00058 -0.00212
N18 -0.00007 -0.00023 0.00019
As1 0.00007 -0.00055 0.00041
As2 0.00020 0.00057 -0.00055
As3 -0.00012 -0.00072 -0.00022
As4 -0.00001 0.00071 -0.00027
As5 0.00005 -0.00022 0.00008
Se1 0.00011 0.00008 -0.00007
Se2 0.00139 0.00040 0.00002
Se3 0.00003 0.00075 0.00066
Se4 0.00011 0.00000 -0.00047
Se5 0.00001 -0.00047 0.00002
Se6 -0.00010 0.00012 0.00003
Se7 0.00013 0.00041 0.00042
Se8 0.00008 0.00020 -0.00122
Sb1 -0.00034 -0.00035 0.00027
Sb2 -0.00020 0.00036 0.00080
Sb3 -0.00008 -0.00067 0.00087
Sb4 0.00000 0.00055 0.00026
Ta1 0.00004 0.00008 -0.00037
Ta2 -0.00009 -0.00036 -0.00110
Ta3 0.00007 0.00065 0.00001
Ta4 -0.00002 -0.00046 -0.00003
Ta5 0.00005 -0.00038 0.00043

N5 moved by -0.01500 0.00000 0.00004; energy -150763.196430
N1 -0.00022 -0.00025 -0.00079
N2 -0.00110 -0.00057 0.00204
N3 0.00093 -0.00140 0.00064
N4 0.00007 -0.00007 -0.00010
N5 0.02005 0.17993 0.00636
N6 0.00035 0.00055 0.00059
N7 0.00008 -0.00042 0.00056
N8 0.00033 0.00022 -0.00018
N9 -0.00001 -0.00007 0.00010
N10 -0.00174 -0.00009 -0.00008
N11 0.00007 -0.00023 -0.00018
N12 0.00051 -0.00037 -0.00033
N13 -0.00044 0.00035 0.00073
N14 -0.00014 -0.00013 0.00004
N15 -0.01699 -0.17998 -0.00653
N16 -0.00107 0.00145 -0.00065
N17 0.00122 0.00058 -0.00212
N18 -0.00008 -0.00023 0.00022
As1 0.00010 -0.00055 0.00040
As2 -0.00003 0.00055 -0.00053
As3 -0.00008 -0.00068 -0.00033
As4 -0.00004 0.00072 -0.00027
As5 -0.00020 -0.00029 0.00018
Se1 0.00011 0.00006 -0.00006
Se2 -0.00150 0.00048 0.00005
Se3 0.00003 0.00076 0.00069
Se4 0.00011 0.00000 -0.00046
Se5 -0.00002 -0.00046 0.00003
Se6 -0.00012 0.00011 0.00005
Se7 0.00013 0.00041 0.00042
Se8 0.00004 0.00026 -0.00124
Sb1 -0.00020 -0.00043 0.00011
Sb2 -0.00020 0.00039 0.00077
Sb3 -0.00006 -0.00068 0.00086
Sb4 0.00002 0.00054 0.00026
Ta1 0.00003 0.00008 -0.00038
Ta2 -0.00009 -0.00037 -0.00114
Ta3 0.00007 0.00062 -0.00003
Ta4 -0.00001 -0.00048 -0.00009
Ta5 0.00005 -0.00038 0.00042

N5 moved by -0.00228 0.01483 0.00009; energy -150763.180219
N1 -0.00045 -0.00017 -0.00092
N2 -0.00113 -0.00054 0.00210
N3 0.00059 -0.00108 0.00091
N4 0.00007 -0.00007 -0.00023
N5 -0.17712 -2.27078 -0.08064
N6 0.00053 0.00062 0.00068
N7 0.00008 -0.00057 0.00040
N8 -0.00038 0.00071 -0.00064
N9 -0.00001 -0.00009 -0.00010
N10 0.00030 0.00028 -0.00097
N11 0.00012 -0.00026 -0.00021
N12 0.00029 0.00010 -0.00040
N13 -0.00033 0.00026 0.00070
N14 -0.00018 -0.00012 0.00009
N15 0.17763 2.26903 0.08407
N16 -0.00078 0.00128 -0.00052
N17 0.00125 0.00056 -0.00215
N18 -0.00007 -0.00021 0.00010
As1 0.00009 -0.00042 0.00038
As2 0.00005 0.00037 -0.00057
As3 -0.00011 -0.00082 -0.00017
As4 -0.00003 0.00064 -0.00024
As5 0.00004 0.00047 -0.00209
Se1 0.00011 0.00022 -0.00012
Se2 -0.00033 -0.00084 -0.00049
Se3 0.00003 0.00073 0.00061
Se4 0.00011 0.00003 -0.00056
Se5 -0.00001 -0.00048 -0.00006
Se6 -0.00011 0.00012 -0.00005
Se7 0.00013 0.00041 0.00040
Se8 0.00007 0.00004 -0.00122
Sb1 -0.00024 0.00043 0.00024
Sb2 -0.00020 0.00017 0.00090
Sb3 -0.00007 -0.00062 0.00076
Sb4 0.00002 0.00084 0.00049
Ta1 0.00004 0.00006 -0.00033
Ta2 -0.00009 -0.00025 -0.00094
Ta3 0.00007 0.00069 0.00019
Ta4 -0.00002 -0.00046 0.00015
Ta5 0.00005 -0.00036 0.00050

N5 moved by 0.00228 -0.01483 -0.00009; energy -150763.181296
N1 0.00013 -0.00088 -0.00032
N2 -0.00107 -0.00059 0.00199
N3 0.00114 -0.00159 0.00046
N4 0.00007 -0.00007 0.00001
N5 0.14694 2.04787 0.07077
N6 0.00018 0.00058 0.00029
N7 0.00008 -0.00029 0.00070
N8 0.00075 -0.00061 0.00023
N9 -0.00001 -0.00005 0.00027
N10 -0.00034 0.00020 0.00046
N11 0.00005 -0.00022 -0.00016
N12 0.00037 -0.00075 -0.00050
N13 -0.00047 0.00045 0.00095
N14 -0.00012 -0.00014 0.00000
N15 -0.14747 -2.04617 -0.07471
N16 -0.00122 0.00149 -0.00084
N17 0.00119 0.00060 -0.00208
N18 -0.00007 -0.00024 0.00032
As1 0.00008 -0.00069 0.00044
As2 0.00011 0.00077 -0.00051
As3 -0.00009 -0.00056 -0.00032
As4 -0.00002 0.00079 -0.00029
As5 -0.00018 -0.00102 0.00241
Se1 0.00010 -0.00008 0.00000
Se2 0.00020 0.00184 0.00070
Se3 0.00003 0.00078 0.00074
Se4 0.00011 -0.00003 -0.00036
Se5 0.00000 -0.00045 0.00011
Se6 -0.00011 0.00011 0.00014
Se7 0.00013 0.00042 0.00045
Se8 0.00005 0.00040 -0.00122
Sb1 -0.00030 -0.00125 0.00017
Sb2 -0.00020 0.00059 0.00066
Sb3 -0.00008 -0.00075 0.00096
Sb4 0.00000 0.00023 0.00001
Ta1 0.00003 0.00010 -0.00042
Ta2 -0.00009 -0.00048 -0.00132
Ta3 0.00007 0.00057 -0.00022
Ta4 -0.00002 -0.00050 -0.00029
Ta5 0.00005 -0.00040 0.00035

N5 moved by -0.00101 -0.00171 0.01487; energy -150763.196379
N1 0.00005 -0.00068 -0.00035
N2 -0.00110 -0.00054 0.00206
N3 0.00088 -0.00143 0.00069
N4 0.00007 -0.00003 -0.00007
N5 0.01531 0.19990 -0.00310
N6 0.00021 0.00056 0.00038
N7 0.00008 -0.00039 0.00060
N8 0.00034 -0.00049 -0.00030
N9 -0.00001 -0.00004 0.00010
N10 -0.00043 -0.00051 0.00287
N11 0.00005 -0.00025 -0.00013
N12 0.00046 -0.00045 -0.00054
N13 -0.00054 0.00044 0.00094
N14 -0.00012 -0.00011 -0.00002
N15 -0.01531 -0.19898 -0.00339
N16 -0.00103 0.00151 -0.00038
N17 0.00122 0.00055 -0.00214
N18 -0.00007 -0.00027 0.00031
As1 0.00008 -0.00080 0.00045
As2 0.00009 0.00087 -0.00048
As3 -0.00011 -0.00099 -0.00022
As4 -0.00003 0.00084 -0.00038
As5 0.00001 -0.00097 0.00088
Se1 0.00011 0.00009 -0.00005
Se2 0.00003 0.00260 0.00201
Se3 0.00003 0.00076 0.00067
Se4 0.00011 0.00001 -0.00045
Se5 0.00000 -0.00046 0.00008
Se6 -0.00011 0.00007 0.00006
Se7 0.00013 0.00040 0.00044
Se8 0.00007 0.00035 -0.00126
Sb1 -0.00028 -0.00143 0.00033
Sb2 -0.00020 0.00034 0.00069
Sb3 -0.00007 -0.00071 0.00081
Sb4 0.00002 0.00078 0.00024
Ta1 0.00004 0.00016 -0.00036
Ta2 -0.00009 -0.00040 -0.00116
Ta3 0.00007 0.00056 -0.00004
Ta4 -0.00002 -0.00050 -0.00013
Ta5 0.00005 -0.00036 0.00041

N5 moved by 0.00101 0.00171 -0.01487; energy -150763.196419
N1 -0.00038 -0.00031 -0.00092
N2 -0.00110 -0.00059 0.00203
N3 0.00085 -0.00123 0.00073
N4 0.00007 -0.00011 -0.00017
N5 -0.01283 -0.17109 -0.00115
N6 0.00051 0.00062 0.00062
N7 0.00008 -0.00047 0.00049
N8 0.00001 0.00060 -0.00011
N9 -0.00001 -0.00010 0.00006
N10 0.00038 0.00091 -0.00325
N11 0.00012 -0.00024 -0.00025
N12 0.00020 -0.00022 -0.00034
N13 -0.00027 0.00029 0.00071
N14 -0.00018 -0.00015 0.00011
N15 0.01284 0.17017 0.00729
N16 -0.00099 0.00128 -0.00097
N17 0.00122 0.00061 -0.00210
N18 -0.00007 -0.00018 0.00011
As1 0.00009 -0.00030 0.00036
As2 0.00007 0.00026 -0.00060
As3 -0.00008 -0.00041 -0.00033
As4 -0.00003 0.00060 -0.00015
As5 -0.00015 0.00048 -0.00064
Se1 0.00010 0.00006 -0.00007
Se2 -0.00015 -0.00176 -0.00195
Se3 0.00003 0.00076 0.00068
Se4 0.00011 -0.00002 -0.00048
Se5 -0.00001 -0.00048 -0.00003
Se6 -0.00011 0.00016 0.00002
Se7 0.00013 0.00043 0.00040
Se8 0.00005 0.00011 -0.00121
Sb1 -0.00026 0.00067 0.00005
Sb2 -0.00020 0.00041 0.00088
Sb3 -0.00008 -0.00064 0.00092
Sb4 0.00000 0.00031 0.00028
Ta1 0.00003 0.00000 -0.00039
Ta2 -0.00009 -0.00033 -0.00109
Ta3 0.00007 0.00071 0.00003
Ta4 -0.00002 -0.00045 0.00002
Ta5 0.00005 -0.00039 0.00044

N6 moved by 0.01500 0.00000 -0.00004; energy -150763.192954
N1 0.48288 0.65161 0.67027
N2 -0.00108 -0.00057 0.00204
N3 0.00088 -0.00135 0.00069
N4 0.00007 -0.00007 -0.00014
N5 0.00002 0.00022 -0.00019
N6 -0.48266 -0.65200 -0.66903
N7 0.00008 -0.00043 0.00053
N8 -0.00022 0.00042 -0.00006
N9 -0.00001 -0.00006 0.00008
N10 0.00030 0.00014 -0.00003
N11 -0.00006 -0.00013 0.00006
N12 0.00030 -0.00057 -0.00033
N13 -0.00048 0.00053 0.00065
N14 -0.00001 -0.00023 -0.00012
N15 -0.00001 -0.00015 0.00002
N16 -0.00102 0.00141 -0.00066
N17 0.00121 0.00059 -0.00211
N18 -0.00007 -0.00024 0.00015
As1 0.00009 -0.00055 0.00054
As2 0.00005 0.00072 -0.00057
As3 0.00004 -0.00079 -0.00025
As4 -0.00004 0.00075 -0.00027
As5 -0.00008 -0.00016 0.00006
Se1 0.00011 0.00008 -0.00007
Se2 0.00021 0.00069 0.00052
Se3 0.00004 0.00076 0.00068
Se4 0.00011 0.00001 -0.00048
Se5 0.00000 -0.00047 0.00002
Se6 -0.00011 0.00012 0.00001
Se7 0.00013 0.00041 0.00042
Se8 0.00004 0.00023 -0.00120
Sb1 -0.00048 -0.00070 -0.00201
Sb2 -0.00021 0.00039 0.00078
Sb3 -0.00007 -0.00070 0.00083
Sb4 0.00002 0.00060 0.00023
Ta1 0.00003 0.00009 -0.00035
Ta2 -0.00009 -0.00037 -0.00111
Ta3 0.00007 0.00061 0.00001
Ta4 -0.00001 -0.00051 -0.00002
Ta5 0.00005 -0.00035 0.00045

N6 moved by -0.01500 0.00000 0.00004; energy -150763.192897
N1 -0.49241 -0.62705 -0.64518
N2 -0.00111 -0.00056 0.00205
N3 0.00084 -0.00131 0.00070
N4 0.00007 -0.00007 -0.00010
N5 0.00000 -0.00013 0.00007
N6 0.49259 0.62766 0.64361
N7 0.00008 -0.00043 0.00055
N8 0.00057 -0.00029 -0.00036
N9 -0.00001 -0.00008 0.00008
N10 -0.00033 0.00031 -0.00048
N11 0.00023 -0.00035 -0.00045
N12 0.00035 -0.00009 -0.00057
N13 -0.00033 0.00020 0.00101
N14 -0.00029 -0.00002 0.00022
N15 -0.00001 -0.00005 -0.00017
N16 -0.00098 0.00136 -0.00069
N17 0.00123 0.00057 -0.00212
N18 -0.00007 -0.00021 0.00027
As1 0.00008 -0.00055 0.00027
As2 0.00011 0.00040 -0.00051
As3 -0.00023 -0.00062 -0.00028
As4 -0.00002 0.00069 -0.00026
As5 -0.00006 -0.00035 0.00018
Se1 0.00011 0.00007 -0.00006
Se2 -0.00035 0.00020 -0.00041
Se3 0.00003 0.00075 0.00067
Se4 0.00011 -0.00001 -0.00045
Se5 -0.00001 -0.00046 0.00003
Se6 -0.00011 0.00011 0.00007
Se7 0.00013 0.00041 0.00042
Se8 0.00008 0.00023 -0.00126
Sb1 -0.00006 -0.00010 0.00247
Sb2 -0.00020 0.00037 0.00078
Sb3 -0.00008 -0.00066 0.00089
Sb4 0.00000 0.00050 0.00029
Ta1 0.00003 0.00008 -0.00040
Ta2 -0.00009 -0.00035 -0.00114
Ta3 0.00007 0.00065 -0.00002
Ta4 -0.00002 -0.00044 -0.00010
Ta5 0.00005 -0.00041 0.00039

N6 moved by -0.00228 0.01483 0.00009; energy -150763.191648
N1 0.58218 0.74765 0.78569
N2 -0.00109 -0.00055 0.00205
N3 0.00087 -0.00134 0.00068
N4 0.00007 -0.00004 -0.00014
N5 0.00005 0.00005 -0.00007
N6 -0.58237 -0.74953 -0.78329
N7 0.00008 -0.00044 0.00052
N8 -0.00001 0.00035 -0.00009
N9 -0.00001 -0.00005 0.00007
N10 0.00015 0.00007 -0.00013
N11 0.00004 -0.00045 0.00015
N12 0.00058 0.00038 -0.00097
N13 -0.00051 0.00121 0.00077
N14 -0.00008 -0.00004 -0.00008
N15 -0.00004 -0.00029 -0.00006
N16 -0.00101 0.00140 -0.00066
N17 0.00121 0.00056 -0.00212
N18 -0.00007 -0.00019 0.00012
As1 0.00010 -0.00052 0.00065
As2 0.00003 0.00086 -0.00062
As3 0.00002 -0.00063 -0.00063
As4 -0.00004 0.00074 -0.00017
As5 -0.00008 -0.00026 0.00014
Se1 0.00011 0.00011 -0.00007
Se2 0.00007 0.00107 -0.00014
Se3 0.00003 0.00080 0.00072
Se4 0.00011 0.00002 -0.00048
Se5 0.00000 -0.00047 -0.00001
Se6 -0.00012 0.00015 -0.00001
Se7 0.00013 0.00043 0.00040
Se8 0.00006 0.00022 -0.00111
Sb1 -0.00026 -0.00075 -0.00186
Sb2 -0.00020 0.00033 0.00079
Sb3 -0.00007 -0.00076 0.00084
Sb4 0.00002 0.00050 0.00019
Ta1 0.00004 0.00004 -0.00038
Ta2 -0.00010 -0.00034 -0.00112
Ta3 0.00007 0.00060 0.00001
Ta4 -0.00001 -0.00059 -0.00002
Ta5 0.00005 -0.00037 0.00045

N6 moved by 0.00228 -0.01483 -0.00009; energy -150763.191646
N1 -0.54638 -0.74030 -0.74501
N2 -0.00111 -0.00058 0.00204
N3 0.00086 -0.00132 0.00071
N4 0.00007 -0.00009 -0.00010
N5 -0.00003 0.00004 -0.00005
N6 0.54697 0.74243 0.74219
N7 0.00008 -0.00042 0.00056
N8 0.00036 -0.00022 -0.00032
N9 -0.00001 -0.00010 0.00009
N10 -0.00018 0.00038 -0.00039
N11 0.00014 -0.00006 -0.00052
N12 0.00007 -0.00109 0.00010
N13 -0.00030 -0.00053 0.00091
N14 -0.00022 -0.00020 0.00018
N15 0.00002 0.00008 -0.00009
N16 -0.00099 0.00138 -0.00070
N17 0.00123 0.00060 -0.00211
N18 -0.00007 -0.00026 0.00029
As1 0.00007 -0.00059 0.00016
As2 0.00013 0.00027 -0.00047
As3 -0.00022 -0.00077 0.00009
As4 -0.00002 0.00070 -0.00036
As5 -0.00006 -0.00025 0.00010
Se1 0.00011 0.00004 -0.00006
Se2 -0.00022 -0.00017 0.00021
Se3 0.00003 0.00071 0.00063
Se4 0.00011 -0.00002 -0.00045
Se5 -0.00001 -0.00046 0.00006
Se6 -0.00010 0.00008 0.00010
Se7 0.00013 0.00040 0.00044
Se8 0.00006 0.00023 -0.00135
Sb1 -0.00028 -0.00003 0.00236
Sb2 -0.00020 0.00042 0.00078
Sb3 -0.00008 -0.00060 0.00088
Sb4 0.00000 0.00059 0.00033
Ta1 0.00003 0.00012 -0.00036
Ta2 -0.00009 -0.00038 -0.00112
Ta3 0.00007 0.00067 -0.00002
Ta4 -0.00002 -0.00036 -0.00010
Ta5 0.00005 -0.00039 0.00040

N6 moved by -0.00101 -0.00171 0.01487; energy -150763.191930
N1 0.56254 0.74166 0.74529
N2 -0.00110 -0.00059 0.00203
N3 0.00087 -0.00134 0.00071
N4 0.00007 -0.00009 -0.00010
N5 -0.00009 0.00021 -0.00016
N6 -0.56205 -0.73991 -0.74768
N7 0.00008 -0.00043 0.00055
N8 -0.00001 0.00024 -0.00047
N9 -0.00001 -0.00009 0.00010
N10 0.00021 0.00023 0.00009
N11 0.00001 -0.00004 -0.00014
N12 0.00000 -0.00072 0.00015
N13 -0.00010 -0.00037 0.00057
N14 -0.00006 -0.00028 0.00002
N15 0.00004 -0.00005 -0.00001
N16 -0.00101 0.00140 -0.00068
N17 0.00122 0.00062 -0.00210
N18 -0.00007 -0.00027 0.00024
As1 0.00010 -0.00066 0.00017
As2 0.00002 0.00025 -0.00017
As3 -0.00003 -0.00068 -0.00011
As4 -0.00004 0.00070 -0.00034
As5 -0.00008 -0.00023 0.00011
Se1 0.00011 0.00003 -0.00006
Se2 -0.00009 0.00035 0.00044
Se3 0.00004 0.00072 0.00064
Se4 0.00011 -0.00001 -0.00046
Se5 0.00000 -0.00046 0.00005
Se6 -0.00011 0.00009 0.00008
Se7 0.00013 0.00039 0.00042
Se8 0.00004 0.00008 -0.00144
Sb1 -0.00051 -0.00090 0.00147
Sb2 -0.00020 0.00043 0.00078
Sb3 -0.00007 -0.00062 0.00090
Sb4 0.00001 0.00061 0.00026
Ta1 0.00003 0.00014 -0.00036
Ta2 -0.00009 -0.00037 -0.00111
Ta3 0.00007 0.00066 -0.00001
Ta4 -0.00002 -0.00039 -0.00009
Ta5 0.00005 -0.00037 0.00043

N6 moved by 0.00101 0.00171 -0.01487; energy -150763.191919
N1 -0.53208 -0.70131 -0.73967
N2 -0.00110 -0.00054 0.00205
N3 0.00085 -0.00132 0.00068
N4 0.00007 -0.00005 -0.00013
N5 0.00010 -0.00012 0.00003
N6 0.53192 0.69971 0.74179
N7 0.00008 -0.00044 0.00053
N8 0.00037 -0.00012 0.00004
N9 -0.00001 -0.00005 0.00006
N10 -0.00024 0.00022 -0.00060
N11 0.00016 -0.00044 -0.00025
N12 0.00063 0.00007 -0.00101
N13 -0.00068 0.00104 0.00107
N14 -0.00025 0.00002 0.00008
N15 -0.00006 -0.00015 -0.00014
N16 -0.00100 0.00138 -0.00067
N17 0.00122 0.00055 -0.00213
N18 -0.00007 -0.00018 0.00018
As1 0.00007 -0.00044 0.00064
As2 0.00014 0.00088 -0.00093
As3 -0.00017 -0.00072 -0.00042
As4 -0.00001 0.00074 -0.00020
As5 -0.00006 -0.00028 0.00015
Se1 0.00011 0.00011 -0.00006
Se2 -0.00003 0.00054 -0.00038
Se3 0.00003 0.00079 0.00071
Se4 0.00011 0.00001 -0.00047
Se5 -0.00001 -0.00047 0.00000
Se6 -0.00011 0.00014 0.00000
Se7 0.00013 0.00043 0.00042
Se8 0.00008 0.00038 -0.00103
Sb1 -0.00001 0.00018 -0.00106
Sb2 -0.00020 0.00032 0.00079
Sb3 -0.00008 -0.00074 0.00083
Sb4 0.00001 0.00049 0.00027
Ta1 0.00004 0.00002 -0.00039
Ta2 -0.00009 -0.00036 -0.00114
Ta3 0.00007 0.00061 0.00000
Ta4 -0.00002 -0.00056 -0.00003
Ta5 0.00005 -0.00039 0.00042

N7 moved by 0.01500 0.00000 -0.00004; energy -150763.194383
N1 -0.00017 -0.00050 -0.00063
N2 -0.00105 -0.00057 0.00207
N3 0.00086 -0.00133 0.00069
N4 0.00748 0.00000 -0.00062
N5 0.00001 0.00004 -0.00006
N6 0.00036 0.00060 0.00049
N7 -0.29171 -0.00043 -0.00440
N8 0.00017 0.00007 -0.00021
N9 0.09658 -0.00193 0.00012
N10 -0.00001 0.00022 -0.00025
N11 0.00010 -0.00025 -0.00019
N12 0.00032 -0.00033 -0.00044
N13 -0.00040 0.00036 0.00083
N14 -0.00018 -0.00012 0.00004
N15 -0.00001 -0.00010 -0.00007
N16 -0.00100 0.00139 -0.00067
N17 0.00123 0.00057 -0.00212
N18 -0.00059 -0.00026 0.00013
As1 0.00050 -0.00056 0.00038
As2 0.00017 0.00057 -0.00052
As3 -0.00019 -0.00071 -0.00027
As4 -0.00105 0.00061 -0.00029
As5 -0.00013 -0.00025 0.00013
Se1 0.00194 0.00006 -0.00003
Se2 -0.00001 0.00045 0.00006
Se3 0.00006 0.00055 0.00075
Se4 -0.00032 0.00005 -0.00053
Se5 0.00832 -0.00007 0.00020
Se6 0.00093 0.00013 0.00002
Se7 0.01933 0.00062 0.00022
Se8 -0.00003 0.00023 -0.00123
Sb1 -0.00024 -0.00038 0.00019
Sb2 -0.00105 0.00038 0.00089
Sb3 0.00039 -0.00068 0.00081
Sb4 0.00017 0.00054 0.00026
Ta1 0.00537 -0.00001 -0.00029
Ta2 0.14611 0.00072 0.00341
Ta3 0.00054 0.00089 0.00059
Ta4 0.00589 -0.00028 0.00012
Ta5 0.00132 -0.00034 0.00045

N7 moved by -0.01500 0.00000 0.00004; energy -150763.194384
N1 -0.00017 -0.00050 -0.00063
N2 -0.00114 -0.00057 0.00201
N3 0.00086 -0.00133 0.00070
N4 -0.00735 0.00004 -0.00060
N5 0.00001 0.00004 -0.00006
N6 0.00036 0.00060 0.00049
N7 0.29185 -0.00075 -0.00551
N8 0.00017 0.00007 -0.00022
N9 -0.09660 -0.00159 0.00061
N10 -0.00001 0.00023 -0.00025
N11 0.00007 -0.00025 -0.00019
N12 0.00033 -0.00033 -0.00044
N13 -0.00040 0.00036 0.00083
N14 -0.00012 -0.00012 0.00005
N15 -0.00001 -0.00010 -0.00007
N16 -0.00100 0.00139 -0.00068
N17 0.00121 0.00060 -0.00212
N18 0.00045 -0.00028 0.00015
As1 -0.00033 -0.00056 0.00039
As2 -0.00001 0.00057 -0.00052
As3 0.00000 -0.00071 -0.00027
As4 0.00099 0.00067 -0.00027
As5 -0.00001 -0.00026 0.00012
Se1 -0.00172 0.00009 -0.00003
Se2 -0.00012 0.00045 0.00006
Se3 0.00001 0.00059 0.00072
Se4 0.00054 0.00003 -0.00050
Se5 -0.00833 -0.00008 0.00022
Se6 -0.00114 0.00012 0.00002
Se7 -0.01908 0.00085 0.00026
Se8 0.00015 0.00023 -0.00123
Sb1 -0.00029 -0.00038 0.00019
Sb2 0.00065 0.00039 0.00086
Sb3 -0.00054 -0.00070 0.00083
Sb4 -0.00015 0.00055 0.00026
Ta1 -0.00530 0.00003 -0.00027
Ta2 -0.14624 0.00036 0.00390
Ta3 -0.00040 0.00084 0.00064
Ta4 -0.00593 -0.00028 0.00015
Ta5 -0.00122 -0.00036 0.00044

N7 moved by -0.00228 0.01483 0.00009; energy -150763.194072
N1 -0.00016 -0.00048 -0.00061
N2 -0.00138 -0.00072 0.00213
N3 0.00093 -0.00153 0.00071
N4 -0.00113 0.01763 -0.01374
N5 -0.00001 -0.00010 -0.00004
N6 0.00036 0.00059 0.00050
N7 0.04430 -0.32885 -0.11028
N8 0.00014 0.00015 -0.00021
N9 -0.01458 0.04373 -0.02286
N10 0.00001 0.00014 -0.00025
N11 0.00009 -0.00037 -0.00010
N12 0.00037 -0.00036 -0.00044
N13 -0.00046 0.00041 0.00086
N14 -0.00016 0.00008 -0.00006
N15 0.00000 0.00003 -0.00007
N16 -0.00107 0.00161 -0.00060
N17 0.00148 0.00083 -0.00229
N18 0.00001 0.00408 0.00082
As1 0.00002 -0.00225 -0.00092
As2 0.00007 0.00158 0.00004
As3 -0.00008 -0.00080 -0.00009
As4 0.00014 -0.00314 -0.00009
As5 -0.00006 -0.00026 -0.00032
Se1 -0.00013 0.00630 0.00778
Se2 -0.00008 0.00042 0.00036
Se3 0.00000 -0.00593 0.00065
Se4 0.00018 0.00244 -0.00326
Se5 -0.00124 0.01274 0.01816
Se6 -0.00027 0.00358 -0.00292
Se7 -0.00283 0.02971 0.00776
Se8 0.00007 0.00028 -0.00175
Sb1 -0.00027 -0.00001 -0.00034
Sb2 -0.00008 -0.00326 0.00524
Sb3 -0.00014 -0.00065 0.00183
Sb4 -0.00001 0.00071 0.00045
Ta1 -0.00085 -0.00285 -0.00119
Ta2 -0.02227 0.06315 0.00977
Ta3 0.00010 0.17224 0.09044
Ta4 -0.00084 -0.01141 0.01645
Ta5 -0.00015 0.00047 -0.00146

N7 moved by 0.00228 -0.01483 -0.00009; energy -150763.193977
N1 -0.00017 -0.00052 -0.00064
N2 -0.00082 -0.00040 0.00196
N3 0.00079 -0.00113 0.00068
N4 0.00129 -0.01824 0.01382
N5 0.00002 0.00019 -0.00008
N6 0.00036 0.00061 0.00049
N7 -0.04398 0.34309 0.11979
N8 0.00020 -0.00002 -0.00021
N9 0.01507 -0.04455 0.02422
N10 -0.00003 0.00031 -0.00026
N11 0.00008 -0.00011 -0.00028
N12 0.00028 -0.00029 -0.00045
N13 -0.00034 0.00031 0.00079
N14 -0.00014 -0.00034 0.00015
N15 -0.00002 -0.00025 -0.00008
N16 -0.00094 0.00116 -0.00076
N17 0.00096 0.00033 -0.00194
N18 -0.00016 -0.00466 -0.00048
As1 0.00015 0.00113 0.00168
As2 0.00009 -0.00045 -0.00110
As3 -0.00011 -0.00062 -0.00043
As4 -0.00021 0.00462 -0.00042
As5 -0.00008 -0.00025 0.00059
Se1 0.00034 -0.00616 -0.00804
Se2 -0.00005 0.00047 -0.00026
Se3 0.00007 0.00764 0.00056
Se4 0.00005 -0.00256 0.00237
Se5 0.00126 -0.01401 -0.01787
Se6 0.00006 -0.00339 0.00308
Se7 0.00298 -0.02865 -0.00709
Se8 0.00005 0.00017 -0.00075
Sb1 -0.00026 -0.00075 0.00074
Sb2 -0.00034 0.00417 -0.00374
Sb3 -0.00001 -0.00066 -0.00009
Sb4 0.00003 0.00036 0.00006
Ta1 0.00088 0.00339 0.00051
Ta2 0.02220 -0.06450 -0.01286
Ta3 -0.00062 -0.18488 -0.09911
Ta4 0.00084 0.01064 -0.01695
Ta5 0.00026 -0.00126 0.00243

N7 moved by -0.00101 -0.00171 0.01487; energy -150763.195319
N1 -0.00015 -0.00048 -0.00061
N2 -0.00088 -0.00079 0.00194
N3 0.00091 -0.00145 0.00073
N4 -0.00049 0.01378 -0.02035
N5 0.00000 -0.00009 -0.00003
N6 0.00035 0.00058 0.00050
N7 0.02057 -0.07663 -0.17938
N8 0.00012 0.00016 -0.00026
N9 -0.00692 -0.01935 -0.02646
N10 0.00003 0.00012 -0.00024
N11 0.00013 -0.00037 -0.00016
N12 0.00035 -0.00036 -0.00044
N13 -0.00044 0.00039 0.00085
N14 -0.00020 0.00005 -0.00003
N15 0.00000 0.00003 -0.00007
N16 -0.00103 0.00151 -0.00069
N17 0.00106 0.00076 -0.00198
N18 -0.00003 -0.00068 -0.00105
As1 0.00006 -0.00284 -0.00058
As2 0.00008 0.00171 -0.00021
As3 -0.00009 -0.00066 -0.00047
As4 0.00004 -0.00323 0.00040
As5 -0.00007 -0.00022 0.00036
Se1 -0.00001 0.01273 0.00246
Se2 -0.00007 0.00047 0.00044
Se3 0.00004 -0.00698 0.00537
Se4 0.00014 0.00346 -0.00500
Se5 -0.00051 0.02888 0.02302
Se6 -0.00019 0.00192 -0.00304
Se7 -0.00129 -0.00870 -0.00421
Se8 0.00007 0.00068 -0.00012
Sb1 -0.00027 -0.00020 -0.00052
Sb2 -0.00013 -0.00505 0.00600
Sb3 -0.00012 -0.00057 -0.00222
Sb4 0.00000 0.00023 0.00032
Ta1 -0.00032 -0.00286 0.00320
Ta2 -0.01041 0.03308 0.12717
Ta3 0.00015 0.02223 0.06634
Ta4 -0.00040 0.00955 0.00902
Ta5 -0.00005 -0.00083 0.00004

N7 moved by 0.00101 0.00171 -0.01487; energy -150763.195276
N1 -0.00018 -0.00053 -0.00065
N2 -0.00132 -0.00034 0.00214
N3 0.00082 -0.00121 0.00066
N4 0.00065 -0.01409 0.02028
N5 0.00002 0.00018 -0.00010
N6 0.00037 0.00062 0.00049
N7 -0.01887 0.07432 0.17762
N8 0.00022 -0.00003 -0.00016
N9 0.00679 0.01991 0.02701
N10 -0.00006 0.00033 -0.00026
N11 0.00004 -0.00012 -0.00021
N12 0.00030 -0.00030 -0.00045
N13 -0.00037 0.00033 0.00080
N14 -0.00010 -0.00030 0.00012
N15 -0.00002 -0.00024 -0.00008
N16 -0.00097 0.00127 -0.00066
N17 0.00139 0.00040 -0.00226
N18 -0.00010 0.00026 0.00140
As1 0.00012 0.00173 0.00136
As2 0.00009 -0.00057 -0.00085
As3 -0.00011 -0.00074 -0.00007
As4 -0.00010 0.00463 -0.00097
As5 -0.00007 -0.00030 -0.00013
Se1 0.00022 -0.01278 -0.00262
Se2 -0.00006 0.00043 -0.00034
Se3 0.00003 0.00847 -0.00401
Se4 0.00008 -0.00342 0.00406
Se5 0.00050 -0.02966 -0.02290
Se6 -0.00003 -0.00169 0.00312
Se7 0.00154 0.00928 0.00502
Se8 0.00005 -0.00021 -0.00234
Sb1 -0.00027 -0.00057 0.00092
Sb2 -0.00027 0.00586 -0.00441
Sb3 -0.00003 -0.00083 0.00395
Sb4 0.00002 0.00087 0.00020
Ta1 0.00040 0.00300 -0.00380
Ta2 0.00893 -0.03220 -0.12692
Ta3 -0.00013 -0.02126 -0.06669
Ta4 0.00034 -0.01058 -0.00906
Ta5 0.00016 -0.00001 0.00083

N8 moved by 0.01500 0.00000 -0.00004; energy -150763.192716
N1 0.00074 -0.00054 -0.00096
N2 -0.00110 -0.00059 0.00204
N3 0.00049 -0.00111 0.00036
N4 0.00008 -0.00012 -0.00023
N5 -0.00013 -0.00055 0.00002
N6 -0.00004 0.00035 0.00024
N7 0.00008 -0.00046 0.00048
N8 -0.51689 0.77049 -0.49298
N9 -0.00001 -0.00013 0.00010
N10 0.51483 -0.77082 0.49392
N11 0.00114 0.00047 -0.00062
N12 0.00030 -0.00033 -0.00041
N13 -0.00038 0.00038 0.00080
N14 0.00028 -0.00018 0.00035
N15 0.00007 0.00044 0.00002
N16 -0.00040 0.00158 -0.00024
N17 0.00122 0.00061 -0.00211
N18 -0.00007 -0.00020 0.00013
As1 0.00009 -0.00053 0.00043
As2 0.00008 0.00057 -0.00056
As3 -0.00010 -0.00067 -0.00022
As4 -0.00003 0.00070 -0.00026
As5 -0.00007 -0.00025 0.00009
Se1 0.00012 -0.00018 -0.00018
Se2 -0.00006 0.00043 -0.00003
Se3 0.00003 0.00075 0.00066
Se4 0.00011 -0.00004 -0.00044
Se5 0.00000 -0.00048 0.00001
Se6 -0.00011 0.00013 0.00002
Se7 0.00013 0.00040 0.00042
Se8 0.00006 0.00020 -0.00125
Sb1 -0.00027 -0.00036 0.00035
Sb2 -0.00019 0.00052 -0.00012
Sb3 -0.00007 -0.00064 0.00089
Sb4 0.00001 0.00050 0.00026
Ta1 0.00004 0.00007 -0.00038
Ta2 -0.00009 -0.00038 -0.00108
Ta3 0.00006 0.00082 0.00004
Ta4 -0.00002 -0.00040 0.00004
Ta5 0.00005 -0.00047 0.00042

N8 moved by -0.01500 0.00000 0.00004; energy -150763.192751
N1 -0.00107 -0.00046 -0.00030
N2 -0.00110 -0.00054 0.00205
N3 0.00123 -0.00155 0.00103
N4 0.00006 -0.00002 -0.00001
N5 0.00016 0.00064 -0.00015
N6 0.00076 0.00085 0.00074
N7 0.00008 -0.00040 0.00060
N8 0.50922 -0.80329 0.51389
N9 -0.00001 -0.00001 0.00005
N10 -0.50687 0.80430 -0.51574
N11 -0.00099 -0.00100 0.00028
N12 0.00035 -0.00033 -0.00048
N13 -0.00043 0.00034 0.00085
N14 -0.00058 -0.00011 -0.00026
N15 -0.00010 -0.00064 -0.00016
N16 -0.00159 0.00120 -0.00112
N17 0.00122 0.00055 -0.00212
N18 -0.00007 -0.00025 0.00029
As1 0.00009 -0.00058 0.00039
As2 0.00008 0.00056 -0.00052
As3 -0.00010 -0.00074 -0.00031
As4 -0.00003 0.00074 -0.00027
As5 -0.00007 -0.00026 0.00015
Se1 0.00009 0.00032 0.00005
Se2 -0.00007 0.00047 0.00013
Se3 0.00003 0.00076 0.00069
Se4 0.00011 0.00003 -0.00050
Se5 -0.00001 -0.00046 0.00004
Se6 -0.00011 0.00010 0.00006
Se7 0.00013 0.00042 0.00043
Se8 0.00006 0.00026 -0.00122
Sb1 -0.00026 -0.00042 0.00005
Sb2 -0.00020 0.00023 0.00166
Sb3 -0.00007 -0.00071 0.00084
Sb4 0.00001 0.00059 0.00026
Ta1 0.00003 0.00010 -0.00037
Ta2 -0.00009 -0.00034 -0.00116
Ta3 0.00008 0.00045 -0.00005
Ta4 -0.00002 -0.00054 -0.00015
Ta5 0.00006 -0.00029 0.00043

N8 moved by -0.00228 0.01483 0.00009; energy -150763.185549
N1 -0.00064 -0.00020 0.00017
N2 -0.00111 -0.00056 0.00209
N3 0.00114 -0.00139 0.00098
N4 0.00004 0.00010 0.00014
N5 -0.00014 0.00076 -0.00056
N6 0.00076 0.00097 0.00076
N7 0.00008 -0.00035 0.00065
N8 0.89613 -1.37129 0.89198
N9 0.00000 0.00007 0.00003
N10 -0.89581 1.36706 -0.89367
N11 0.00062 0.00138 -0.00074
N12 0.00035 -0.00034 -0.00046
N13 -0.00043 0.00034 0.00083
N14 -0.00054 0.00120 -0.00032
N15 0.00003 -0.00059 -0.00006
N16 -0.00110 0.00205 -0.00086
N17 0.00123 0.00057 -0.00214
N18 -0.00010 -0.00038 0.00038
As1 0.00009 -0.00058 0.00038
As2 0.00008 0.00055 -0.00051
As3 -0.00010 -0.00074 -0.00036
As4 -0.00003 0.00075 -0.00027
As5 -0.00007 -0.00025 0.00013
Se1 0.00013 0.00047 0.00005
Se2 -0.00007 0.00046 0.00012
Se3 0.00003 0.00078 0.00072
Se4 0.00010 0.00014 -0.00046
Se5 -0.00001 -0.00046 0.00004
Se6 -0.00011 0.00010 0.00009
Se7 0.00012 0.00040 0.00044
Se8 0.00006 0.00027 -0.00118
Sb1 -0.00026 -0.00039 0.00002
Sb2 -0.00046 0.00006 0.00203
Sb3 -0.00007 -0.00074 0.00080
Sb4 0.00001 0.00058 0.00025
Ta1 0.00002 0.00014 -0.00032
Ta2 -0.00009 -0.00035 -0.00119
Ta3 0.00007 0.00015 -0.00009
Ta4 -0.00001 -0.00070 -0.00030
Ta5 0.00005 -0.00009 0.00046

N8 moved by 0.00228 -0.01483 -0.00009; energy -150763.186030
N1 0.00031 -0.00081 -0.00143
N2 -0.00109 -0.00057 0.00201
N3 0.00057 -0.00126 0.00041
N4 0.00010 -0.00023 -0.00038
N5 0.00015 -0.00069 0.00043
N6 -0.00006 0.00022 0.00020
N7 0.00008 -0.00052 0.00043
N8 -0.81638 1.28573 -0.80574
N9 -0.00002 -0.00021 0.00012
N10 0.81638 -1.28072 0.80655
N11 -0.00045 -0.00194 0.00036
N12 0.00030 -0.00031 -0.00042
N13 -0.00037 0.00038 0.00082
N14 0.00024 -0.00150 0.00047
N15 -0.00005 0.00040 -0.00008
N16 -0.00089 0.00071 -0.00049
N17 0.00121 0.00059 -0.00210
N18 -0.00004 -0.00008 0.00004
As1 0.00009 -0.00053 0.00043
As2 0.00008 0.00058 -0.00057
As3 -0.00010 -0.00067 -0.00018
As4 -0.00003 0.00068 -0.00026
As5 -0.00007 -0.00026 0.00011
Se1 0.00009 -0.00034 -0.00019
Se2 -0.00006 0.00043 -0.00003
Se3 0.00003 0.00073 0.00063
Se4 0.00012 -0.00014 -0.00047
Se5 0.00000 -0.00048 0.00001
Se6 -0.00011 0.00013 -0.00001
Se7 0.00013 0.00042 0.00041
Se8 0.00006 0.00018 -0.00129
Sb1 -0.00027 -0.00037 0.00038
Sb2 0.00006 0.00067 -0.00051
Sb3 -0.00007 -0.00061 0.00092
Sb4 0.00001 0.00051 0.00027
Ta1 0.00005 0.00003 -0.00043
Ta2 -0.00009 -0.00038 -0.00105
Ta3 0.00006 0.00112 0.00009
Ta4 -0.00002 -0.00025 0.00019
Ta5 0.00006 -0.00068 0.00039

N8 moved by -0.00101 -0.00171 0.01487; energy -150763.191973
N1 -0.00096 -0.00005 0.00069
N2 -0.00111 -0.00058 0.00208
N3 0.00056 -0.00113 0.00072
N4 0.00005 0.00001 -0.00010
N5 0.00000 -0.00043 -0.00016
N6 0.00048 0.00071 0.00025
N7 0.00008 -0.00044 0.00048
N8 -0.54014 0.84240 -0.55826
N9 0.00000 -0.00003 0.00003
N10 0.54089 -0.84132 0.55540
N11 0.00016 -0.00058 -0.00038
N12 0.00032 -0.00033 -0.00044
N13 -0.00040 0.00038 0.00082
N14 -0.00023 -0.00089 0.00079
N15 -0.00003 0.00021 0.00010
N16 -0.00034 0.00115 -0.00094
N17 0.00124 0.00061 -0.00214
N18 -0.00009 -0.00028 0.00022
As1 0.00009 -0.00051 0.00041
As2 0.00008 0.00054 -0.00056
As3 -0.00010 -0.00072 -0.00030
As4 -0.00003 0.00069 -0.00026
As5 -0.00007 -0.00026 0.00015
Se1 0.00013 -0.00006 -0.00033
Se2 -0.00007 0.00035 -0.00002
Se3 0.00003 0.00074 0.00064
Se4 0.00011 0.00007 -0.00054
Se5 -0.00001 -0.00050 0.00001
Se6 -0.00011 0.00013 0.00003
Se7 0.00013 0.00041 0.00040
Se8 0.00006 0.00022 -0.00128
Sb1 -0.00027 -0.00025 0.00029
Sb2 -0.00042 0.00047 0.00170
Sb3 -0.00007 -0.00063 0.00091
Sb4 0.00001 0.00052 0.00027
Ta1 0.00003 0.00011 -0.00031
Ta2 -0.00009 -0.00035 -0.00105
Ta3 0.00007 0.00055 0.00017
Ta4 -0.00001 -0.00053 -0.00002
Ta5 0.00003 -0.00043 0.00059

N8 moved by 0.00101 0.00171 -0.01487; energy -150763.191982
N1 0.00069 -0.00097 -0.00201
N2 -0.00109 -0.00055 0.00201
N3 0.00115 -0.00152 0.00065
N4 0.00009 -0.00016 -0.00015
N5 0.00001 0.00051 0.00005
N6 0.00021 0.00047 0.00073
N7 0.00008 -0.00043 0.00059
N8 0.57127 -0.88297 0.55471
N9 -0.00001 -0.00012 0.00013
N10 -0.57171 0.88247 -0.55269
N11 0.00002 0.00009 -0.00003
N12 0.00033 -0.00032 -0.00045
N13 -0.00040 0.00034 0.00083
N14 -0.00009 0.00065 -0.00068
N15 0.00000 -0.00041 -0.00026
N16 -0.00166 0.00163 -0.00038
N17 0.00120 0.00056 -0.00209
N18 -0.00006 -0.00016 0.00019
As1 0.00009 -0.00059 0.00040
As2 0.00008 0.00059 -0.00052
As3 -0.00010 -0.00069 -0.00023
As4 -0.00003 0.00075 -0.00027
As5 -0.00007 -0.00025 0.00010
Se1 0.00009 0.00019 0.00019
Se2 -0.00006 0.00055 0.00011
Se3 0.00003 0.00076 0.00070
Se4 0.00011 -0.00008 -0.00039
Se5 0.00000 -0.00044 0.00004
Se6 -0.00011 0.00010 0.00005
Se7 0.00013 0.00042 0.00044
Se8 0.00006 0.00023 -0.00120
Sb1 -0.00027 -0.00052 0.00012
Sb2 0.00000 0.00032 -0.00013
Sb3 -0.00007 -0.00072 0.00082
Sb4 0.00001 0.00058 0.00026
Ta1 0.00004 0.00005 -0.00044
Ta2 -0.00009 -0.00038 -0.00119
Ta3 0.00007 0.00075 -0.00018
Ta4 -0.00002 -0.00041 -0.00008
Ta5 0.00007 -0.00035 0.00026

N9 moved by 0.01500 0.00000 -0.00004; energy -150763.193804
N1 -0.00017 -0.00050 -0.00063
N2 -0.00114 -0.00059 0.00213
N3 0.00082 -0.00138 0.00064
N4 0.08521 -0.00165 -0.00018
N5 0.00001 0.00005 -0.00006
N6 0.00036 0.00060 0.00049
N7 0.09668 0.00104 0.00049
N8 0.00017 0.00008 -0.00020
N9 -0.36943 0.00013 0.00738
N10 0.00000 0.00021 -0.00026
N11 0.00010 -0.00024 -0.00019
N12 0.00032 -0.00033 -0.00044
N13 -0.00040 0.00036 0.00082
N14 -0.00020 -0.00013 0.00004
N15 -0.00001 -0.00011 -0.00008
N16 -0.00077 0.00147 -0.00069
N17 0.00127 0.00055 -0.00217
N18 0.00539 -0.00023 0.00037
As1 0.00025 -0.00054 0.00040
As2 0.00003 0.00056 -0.00053
As3 -0.00041 -0.00071 -0.00026
As4 -0.00052 0.00069 -0.00029
As5 -0.00009 -0.00026 0.00012
Se1 0.02376 0.00008 -0.00056
Se2 -0.00011 0.00044 0.00005
Se3 -0.00465 0.00064 0.00043
Se4 -0.00097 -0.00001 -0.00044
Se5 0.00025 -0.00046 0.00003
Se6 -0.00053 0.00014 0.00002
Se7 0.00252 0.00040 0.00053
Se8 -0.00135 0.00022 -0.00125
Sb1 -0.00028 -0.00037 0.00020
Sb2 -0.00051 0.00055 0.00076
Sb3 0.00217 -0.00061 0.00096
Sb4 0.00013 0.00055 0.00026
Ta1 0.00186 0.00010 -0.00039
Ta2 -0.00996 -0.00019 -0.00147
Ta3 0.17098 0.00030 -0.00593
Ta4 -0.00796 -0.00054 -0.00054
Ta5 0.00718 -0.00035 0.00049

N9 moved by -0.01500 0.00000 0.00004; energy -150763.193797
N1 -0.00017 -0.00050 -0.00063
N2 -0.00105 -0.00055 0.00196
N3 0.00090 -0.00127 0.00075
N4 -0.08507 -0.00131 0.00021
N5 0.00001 0.00005 -0.00006
N6 0.00036 0.00060 0.00049
N7 -0.09652 0.00119 0.00103
N8 0.00017 0.00006 -0.00022
N9 0.36943 -0.00024 0.00515
N10 -0.00002 0.00023 -0.00025
N11 0.00006 -0.00024 -0.00019
N12 0.00033 -0.00033 -0.00045
N13 -0.00041 0.00036 0.00083
N14 -0.00010 -0.00013 0.00005
N15 -0.00001 -0.00011 -0.00007
N16 -0.00123 0.00129 -0.00066
N17 0.00116 0.00061 -0.00206
N18 -0.00553 -0.00024 0.00042
As1 -0.00008 -0.00055 0.00040
As2 0.00013 0.00056 -0.00054
As3 0.00021 -0.00070 -0.00027
As4 0.00046 0.00073 -0.00029
As5 -0.00005 -0.00026 0.00010
Se1 -0.02355 0.00003 -0.00054
Se2 -0.00002 0.00045 0.00005
Se3 0.00472 0.00067 0.00042
Se4 0.00120 -0.00001 -0.00040
Se5 -0.00026 -0.00048 0.00001
Se6 0.00031 0.00012 0.00002
Se7 -0.00226 0.00039 0.00049
Se8 0.00147 0.00023 -0.00125
Sb1 -0.00026 -0.00038 0.00020
Sb2 0.00010 0.00057 0.00078
Sb3 -0.00231 -0.00065 0.00099
Sb4 -0.00011 0.00056 0.00027
Ta1 -0.00179 0.00008 -0.00033
Ta2 0.00977 -0.00010 -0.00143
Ta3 -0.17087 0.00006 -0.00480
Ta4 0.00792 -0.00052 -0.00054
Ta5 -0.00707 -0.00034 0.00039

N9 moved by -0.00228 0.01483 0.00009; energy -150763.194410
N1 -0.00017 -0.00052 -0.00062
N2 -0.00132 -0.00061 0.00207
N3 0.00086 -0.00124 0.00070
N4 -0.01272 0.05521 0.00797
N5 0.00000 0.00002 -0.00004
N6 0.00037 0.00063 0.00048
N7 -0.01519 0.04376 -0.01415
N8 0.00011 0.00020 -0.00016
N9 0.05634 -0.28506 0.02454
N10 0.00004 0.00013 -0.00022
N11 0.00003 -0.00023 -0.00006
N12 0.00033 -0.00036 -0.00043
N13 -0.00041 0.00039 0.00082
N14 -0.00011 -0.00019 -0.00012
N15 -0.00001 -0.00007 -0.00009
N16 -0.00103 0.00129 -0.00073
N17 0.00144 0.00071 -0.00230
N18 -0.00088 0.00981 0.01257
As1 0.00006 -0.00159 -0.00047
As2 0.00009 0.00119 -0.00011
As3 -0.00005 -0.00059 -0.00029
As4 0.00010 -0.00460 -0.00050
As5 -0.00007 -0.00055 -0.00025
Se1 -0.00345 -0.00274 -0.00433
Se2 -0.00006 0.00041 0.00024
Se3 0.00075 -0.01215 0.00557
Se4 0.00030 0.00439 0.00356
Se5 -0.00003 0.01050 0.00849
Se6 -0.00010 0.00536 -0.00909
Se7 -0.00022 0.00687 -0.00489
Se8 0.00027 0.00068 -0.00091
Sb1 -0.00027 -0.00005 0.00005
Sb2 -0.00013 0.00442 0.00005
Sb3 -0.00041 -0.00193 0.00016
Sb4 -0.00001 0.00151 0.00118
Ta1 -0.00033 -0.00871 0.00029
Ta2 0.00171 0.06613 0.01003
Ta3 -0.02588 0.05969 0.00188
Ta4 0.00107 0.05557 -0.03437
Ta5 -0.00104 -0.00774 -0.00648

N9 moved by 0.00228 -0.01483 -0.00009; energy -150763.194395
N1 -0.00016 -0.00048 -0.00064
N2 -0.00088 -0.00052 0.00202
N3 0.00087 -0.00143 0.00069
N4 0.01354 -0.05571 -0.00855
N5 0.00001 0.00007 -0.00009
N6 0.00035 0.00057 0.00051
N7 0.01459 -0.04440 0.01515
N8 0.00023 -0.00007 -0.00027
N9 -0.05643 0.28296 -0.03401
N10 -0.00006 0.00032 -0.00028
N11 0.00014 -0.00026 -0.00032
N12 0.00033 -0.00030 -0.00046
N13 -0.00040 0.00033 0.00083
N14 -0.00020 -0.00006 0.00022
N15 -0.00001 -0.00013 -0.00006
N16 -0.00097 0.00149 -0.00062
N17 0.00101 0.00046 -0.00194
N18 0.00077 -0.01037 -0.01239
As1 0.00011 0.00046 0.00128
As2 0.00007 -0.00004 -0.00097
As3 -0.00014 -0.00082 -0.00024
As4 -0.00016 0.00609 0.00000
As5 -0.00007 0.00004 0.00048
Se1 0.00370 0.00295 0.00465
Se2 -0.00007 0.00049 -0.00014
Se3 -0.00067 0.01353 -0.00445
Se4 -0.00009 -0.00435 -0.00458
Se5 0.00005 -0.01109 -0.00826
Se6 -0.00015 -0.00527 0.00937
Se7 0.00047 -0.00596 0.00562
Se8 -0.00015 -0.00023 -0.00157
Sb1 -0.00027 -0.00073 0.00034
Sb2 -0.00028 -0.00399 0.00158
Sb3 0.00027 0.00065 0.00174
Sb4 0.00003 -0.00042 -0.00068
Ta1 0.00040 0.00877 -0.00096
Ta2 -0.00158 -0.05899 -0.00890
Ta3 0.02602 -0.05821 -0.00067
Ta4 -0.00140 -0.06256 0.03903
Ta5 0.00121 0.00715 0.00760

N9 moved by -0.00101 -0.00171 0.01487; energy -150763.194923
N1 -0.00016 -0.00047 -0.00062
N2 -0.00117 -0.00071 0.00202
N3 0.00099 -0.00178 0.00073
N4 -0.00594 -0.00619 -0.02773
N5 -0.00001 -0.00014 -0.00007
N6 0.00035 0.00058 0.00051
N7 -0.00667 -0.02903 -0.02712
N8 0.00020 0.00001 -0.00028
N9 0.02453 0.06529 -0.20993
N10 -0.00005 0.00023 -0.00025
N11 0.00018 -0.00041 -0.00021
N12 0.00040 -0.00039 -0.00047
N13 -0.00049 0.00042 0.00089
N14 -0.00025 0.00009 0.00001
N15 0.00000 0.00007 -0.00003
N16 -0.00114 0.00185 -0.00027
N17 0.00133 0.00082 -0.00219
N18 -0.00048 -0.00892 -0.01701
As1 0.00008 -0.00110 0.00068
As2 0.00008 0.00057 -0.00080
As3 -0.00007 -0.00044 -0.00052
As4 0.00004 0.00219 0.00022
As5 -0.00007 0.00006 0.00149
Se1 -0.00146 0.00868 0.03259
Se2 -0.00006 0.00075 0.00021
Se3 0.00047 0.01163 0.03538
Se4 0.00017 -0.00036 -0.00643
Se5 0.00001 -0.00221 -0.00102
Se6 -0.00009 -0.00159 0.00147
Se7 -0.00008 0.00415 -0.00530
Se8 0.00017 0.00063 0.00194
Sb1 -0.00026 -0.00127 -0.00003
Sb2 -0.00016 -0.01066 0.00667
Sb3 -0.00026 -0.00377 -0.00911
Sb4 0.00000 -0.00011 0.00009
Ta1 -0.00017 0.00048 -0.00145
Ta2 0.00067 0.01731 0.03706
Ta3 -0.01091 -0.01558 0.12319
Ta4 0.00072 -0.03003 0.06141
Ta5 -0.00045 -0.00068 0.00435

N9 moved by 0.00101 0.00171 -0.01487; energy -150763.194941
N1 -0.00018 -0.00053 -0.00064
N2 -0.00103 -0.00042 0.00207
N3 0.00073 -0.00087 0.00065
N4 0.00608 0.00609 0.02718
N5 0.00003 0.00023 -0.00005
N6 0.00036 0.00062 0.00047
N7 0.00696 0.02805 0.02839
N8 0.00014 0.00012 -0.00015
N9 -0.02628 -0.06158 0.21271
N10 0.00003 0.00022 -0.00025
N11 -0.00001 -0.00008 -0.00017
N12 0.00025 -0.00027 -0.00042
N13 -0.00031 0.00030 0.00076
N14 -0.00006 -0.00034 0.00009
N15 -0.00002 -0.00028 -0.00012
N16 -0.00086 0.00092 -0.00107
N17 0.00111 0.00034 -0.00205
N18 0.00031 0.00806 0.01700
As1 0.00009 0.00000 0.00014
As2 0.00008 0.00055 -0.00028
As3 -0.00012 -0.00095 -0.00003
As4 -0.00010 -0.00071 -0.00076
As5 -0.00007 -0.00056 -0.00122
Se1 0.00168 -0.00855 -0.03284
Se2 -0.00007 0.00016 -0.00010
Se3 -0.00038 -0.00981 -0.03335
Se4 0.00005 0.00039 0.00545
Se5 -0.00001 0.00119 0.00095
Se6 -0.00012 0.00181 -0.00141
Se7 0.00032 -0.00329 0.00603
Se8 -0.00004 -0.00015 -0.00430
Sb1 -0.00027 0.00048 0.00042
Sb2 -0.00024 0.01137 -0.00516
Sb3 0.00010 0.00235 0.01067
Sb4 0.00002 0.00119 0.00043
Ta1 0.00024 -0.00021 0.00070
Ta2 -0.00077 -0.01810 -0.03912
Ta3 0.01241 0.01640 -0.12749
Ta4 -0.00061 0.02602 -0.05970
Ta5 0.00056 -0.00019 -0.00341

N10 moved by 0.01500 0.00000 -0.00004; energy -150763.192746
N1 0.00004 -0.00029 -0.00043
N2 -0.00110 -0.00053 0.00205
N3 0.00146 -0.00139 0.00146
N4 0.00005 -0.00002 -0.00003
N5 0.00174 0.00064 -0.00034
N6 0.00068 0.00081 0.00076
N7 0.00008 -0.00041 0.00059
N8 0.50704 -0.80351 0.51432
N9 0.00000 -0.00002 0.00004
N10 -0.51002 0.80328 -0.51571
N11 -0.00031 -0.00032 0.00028
N12 0.00035 -0.00033 -0.00048
N13 -0.00043 0.00034 0.00085
N14 0.00014 -0.00046 -0.00021
N15 -0.00009 -0.00053 -0.00015
N16 -0.00038 0.00173 -0.00157
N17 0.00122 0.00055 -0.00212
N18 -0.00008 -0.00023 0.00028
As1 0.00009 -0.00058 0.00039
As2 0.00008 0.00056 -0.00052
As3 -0.00010 -0.00073 -0.00030
As4 -0.00003 0.00074 -0.00027
As5 -0.00006 -0.00026 0.00014
Se1 0.00012 0.00032 0.00005
Se2 -0.00006 0.00047 0.00012
Se3 0.00003 0.00076 0.00069
Se4 0.00011 0.00002 -0.00048
Se5 -0.00001 -0.00046 0.00004
Se6 -0.00011 0.00010 0.00006
Se7 0.00013 0.00042 0.00043
Se8 0.00006 0.00025 -0.00122
Sb1 -0.00027 -0.00042 0.00006
Sb2 -0.00037 0.00019 0.00149
Sb3 -0.00007 -0.00071 0.00084
Sb4 0.00001 0.00059 0.00026
Ta1 0.00003 0.00009 -0.00038
Ta2 -0.00009 -0.00034 -0.00116
Ta3 0.00007 0.00047 -0.00005
Ta4 -0.00001 -0.00054 -0.00014
Ta5 0.00006 -0.00030 0.00039

N10 moved by -0.01500 0.00000 0.00004; energy -150763.192707
N1 -0.00038 -0.00071 -0.00083
N2 -0.00110 -0.00060 0.00204
N3 0.00027 -0.00127 -0.00006
N4 0.00009 -0.00012 -0.00022
N5 -0.00169 -0.00054 0.00013
N6 0.00004 0.00039 0.00022
N7 0.00008 -0.00046 0.00049
N8 -0.51466 0.77061 -0.49340
N9 -0.00001 -0.00012 0.00011
N10 0.51791 -0.76987 0.49395
N11 0.00047 -0.00017 -0.00065
N12 0.00030 -0.00033 -0.00041
N13 -0.00037 0.00038 0.00080
N14 -0.00045 0.00021 0.00031
N15 0.00006 0.00034 0.00001
N16 -0.00161 0.00110 0.00024
N17 0.00122 0.00061 -0.00211
N18 -0.00006 -0.00022 0.00013
As1 0.00009 -0.00053 0.00042
As2 0.00008 0.00057 -0.00056
As3 -0.00010 -0.00068 -0.00023
As4 -0.00003 0.00070 -0.00026
As5 -0.00008 -0.00025 0.00010
Se1 0.00009 -0.00018 -0.00017
Se2 -0.00007 0.00043 -0.00002
Se3 0.00003 0.00075 0.00066
Se4 0.00011 -0.00003 -0.00045
Se5 0.00000 -0.00048 0.00001
Se6 -0.00011 0.00013 0.00002
Se7 0.00013 0.00040 0.00042
Se8 0.00006 0.00020 -0.00125
Sb1 -0.00027 -0.00035 0.00034
Sb2 -0.00002 0.00056 0.00004
Sb3 -0.00007 -0.00064 0.00089
Sb4 0.00001 0.00050 0.00026
Ta1 0.00004 0.00007 -0.00037
Ta2 -0.00009 -0.00039 -0.00109
Ta3 0.00006 0.00081 0.00004
Ta4 -0.00002 -0.00040 0.00003
Ta5 0.00005 -0.00046 0.00046

N10 moved by -0.00228 0.01483 0.00009; energy -150763.186037
N1 -0.00001 0.00023 -0.00026
N2 -0.00109 -0.00060 0.00201
N3 0.00092 -0.00061 0.00030
N4 0.00010 -0.00019 -0.00035
N5 0.00005 0.00002 -0.00069
N6 0.00023 0.00040 0.00042
N7 0.00008 -0.00052 0.00042
N8 -0.81670 1.28091 -0.80560
N9 -0.00002 -0.00018 0.00008
N10 0.81636 -1.28497 0.80590
N11 0.00031 -0.00034 -0.00057
N12 0.00028 -0.00032 -0.00041
N13 -0.00035 0.00034 0.00080
N14 -0.00038 0.00034 0.00017
N15 -0.00013 0.00043 -0.00030
N16 -0.00077 0.00381 0.00124
N17 0.00121 0.00060 -0.00210
N18 -0.00005 -0.00012 0.00006
As1 0.00009 -0.00053 0.00043
As2 0.00008 0.00059 -0.00057
As3 -0.00010 -0.00068 -0.00017
As4 -0.00003 0.00068 -0.00026
As5 -0.00007 -0.00026 0.00012
Se1 0.00009 -0.00031 -0.00034
Se2 -0.00006 0.00047 -0.00005
Se3 0.00003 0.00073 0.00062
Se4 0.00011 -0.00010 -0.00046
Se5 0.00000 -0.00049 0.00001
Se6 -0.00011 0.00014 -0.00001
Se7 0.00013 0.00041 0.00041
Se8 0.00006 0.00018 -0.00130
Sb1 -0.00027 -0.00039 0.00039
Sb2 0.00003 0.00062 -0.00042
Sb3 -0.00007 -0.00060 0.00094
Sb4 0.00001 0.00051 0.00027
Ta1 0.00005 0.00004 -0.00040
Ta2 -0.00009 -0.00036 -0.00103
Ta3 0.00006 0.00102 0.00012
Ta4 -0.00002 -0.00030 0.00018
Ta5 0.00005 -0.00062 0.00045

N10 moved by 0.00228 -0.01483 -0.00009; energy -150763.185548
N1 -0.00034 -0.00126 -0.00099
N2 -0.00110 -0.00053 0.00208
N3 0.00080 -0.00199 0.00108
N4 0.00004 0.00005 0.00010
N5 -0.00004 0.00003 0.00055
N6 0.00048 0.00080 0.00054
N7 0.00008 -0.00035 0.00066
N8 0.89646 -1.36670 0.89186
N9 0.00000 0.00003 0.00007
N10 -0.89579 1.37128 -0.89306
N11 -0.00013 -0.00014 0.00018
N12 0.00037 -0.00033 -0.00048
N13 -0.00045 0.00038 0.00085
N14 0.00007 -0.00058 -0.00006
N15 0.00011 -0.00060 0.00016
N16 -0.00122 -0.00098 -0.00253
N17 0.00123 0.00056 -0.00214
N18 -0.00009 -0.00033 0.00035
As1 0.00009 -0.00058 0.00038
As2 0.00008 0.00054 -0.00051
As3 -0.00010 -0.00073 -0.00036
As4 -0.00003 0.00075 -0.00027
As5 -0.00007 -0.00025 0.00012
Se1 0.00013 0.00044 0.00020
Se2 -0.00007 0.00042 0.00014
Se3 0.00003 0.00078 0.00073
Se4 0.00011 0.00010 -0.00047
Se5 -0.00001 -0.00045 0.00004
Se6 -0.00011 0.00010 0.00009
Se7 0.00013 0.00041 0.00043
Se8 0.00006 0.00027 -0.00117
Sb1 -0.00026 -0.00038 0.00001
Sb2 -0.00043 0.00013 0.00192
Sb3 -0.00007 -0.00075 0.00080
Sb4 0.00001 0.00058 0.00025
Ta1 0.00002 0.00012 -0.00034
Ta2 -0.00009 -0.00036 -0.00121
Ta3 0.00007 0.00026 -0.00012
Ta4 -0.00001 -0.00065 -0.00028
Ta5 0.00005 -0.00015 0.00041

N10 moved by -0.00101 -0.00171 0.01487; energy -150763.191953
N1 0.00012 -0.00001 -0.00037
N2 -0.00108 -0.00056 0.00200
N3 0.00121 -0.00147 0.00044
N4 0.00007 -0.00005 -0.00006
N5 -0.00025 -0.00075 0.00295
N6 0.00057 0.00076 0.00085
N7 0.00008 -0.00042 0.00056
N8 0.57286 -0.88340 0.55211
N9 -0.00001 -0.00004 0.00008
N10 -0.57240 0.88358 -0.55806
N11 -0.00020 -0.00044 0.00028
N12 0.00032 -0.00033 -0.00042
N13 -0.00039 0.00036 0.00082
N14 0.00011 -0.00034 -0.00030
N15 0.00003 -0.00061 -0.00018
N16 -0.00195 0.00290 0.00038
N17 0.00120 0.00057 -0.00208
N18 -0.00007 -0.00021 0.00026
As1 0.00009 -0.00058 0.00041
As2 0.00008 0.00059 -0.00053
As3 -0.00010 -0.00066 -0.00023
As4 -0.00003 0.00074 -0.00027
As5 -0.00007 -0.00023 0.00005
Se1 0.00008 0.00008 -0.00017
Se2 -0.00007 0.00051 -0.00007
Se3 0.00003 0.00076 0.00070
Se4 0.00011 -0.00002 -0.00047
Se5 0.00000 -0.00045 0.00004
Se6 -0.00011 0.00010 0.00006
Se7 0.00013 0.00043 0.00043
Se8 0.00006 0.00022 -0.00118
Sb1 -0.00027 -0.00047 0.00013
Sb2 -0.00016 0.00015 0.00217
Sb3 -0.00007 -0.00073 0.00082
Sb4 0.00001 0.00055 0.00025
Ta1 0.00004 0.00008 -0.00040
Ta2 -0.00009 -0.00036 -0.00117
Ta3 0.00008 0.00051 -0.00003
Ta4 -0.00002 -0.00050 -0.00012
Ta5 0.00005 -0.00031 0.00032

N10 moved by 0.00101 0.00171 -0.01487; energy -150763.191958
N1 -0.00044 -0.00101 -0.00091
N2 -0.00111 -0.00057 0.00208
N3 0.00050 -0.00118 0.00092
N4 0.00007 -0.00010 -0.00019
N5 0.00029 0.00086 -0.00317
N6 0.00014 0.00043 0.00013
N7 0.00008 -0.00045 0.00052
N8 -0.54177 0.84292 -0.55582
N9 0.00000 -0.00011 0.00007
N10 0.54161 -0.84261 0.56094
N11 0.00037 -0.00005 -0.00067
N12 0.00033 -0.00033 -0.00047
N13 -0.00041 0.00036 0.00083
N14 -0.00042 0.00011 0.00040
N15 -0.00006 0.00045 0.00002
N16 -0.00007 -0.00009 -0.00169
N17 0.00124 0.00059 -0.00215
N18 -0.00007 -0.00023 0.00015
As1 0.00009 -0.00053 0.00041
As2 0.00008 0.00054 -0.00055
As3 -0.00010 -0.00075 -0.00030
As4 -0.00003 0.00069 -0.00027
As5 -0.00007 -0.00028 0.00019
Se1 0.00014 0.00005 0.00005
Se2 -0.00006 0.00039 0.00017
Se3 0.00003 0.00075 0.00064
Se4 0.00011 0.00001 -0.00046
Se5 -0.00001 -0.00049 0.00001
Se6 -0.00011 0.00013 0.00002
Se7 0.00013 0.00040 0.00041
Se8 0.00006 0.00023 -0.00129
Sb1 -0.00027 -0.00031 0.00027
Sb2 -0.00024 0.00063 -0.00061
Sb3 -0.00007 -0.00062 0.00091
Sb4 0.00001 0.00054 0.00027
Ta1 0.00003 0.00008 -0.00035
Ta2 -0.00009 -0.00036 -0.00108
Ta3 0.00006 0.00077 0.00002
Ta4 -0.00002 -0.00044 0.00002
Ta5 0.00005 -0.00046 0.00053

N11 moved by 0.01500 0.00000 -0.00004; energy -150763.194269
N1 -0.00007 -0.00067 0.00000
N2 -0.00112 -0.00040 0.00215
N3 0.00089 -0.00137 0.00064
N4 0.00007 -0.00017 -0.00016
N5 0.00002 0.00008 -0.00010
N6 0.00021 0.00053 0.00040
N7 0.00009 -0.00043 0.00059
N8 0.00125 0.00079 0.00001
N9 0.00001 -0.00012 0.00017
N10 -0.00041 0.00039 -0.00055
N11 -0.30778 0.24192 0.71211
N12 0.00031 -0.00051 -0.00071
N13 0.00048 0.00073 0.00128
N14 0.30640 -0.24277 -0.71183
N15 -0.00002 -0.00015 -0.00004
N16 -0.00103 0.00146 -0.00062
N17 0.00164 0.00031 -0.00230
N18 -0.00007 -0.00037 0.00005
As1 0.00009 -0.00055 0.00041
As2 0.00008 0.00056 -0.00054
As3 -0.00010 -0.00073 -0.00028
As4 -0.00002 0.00071 -0.00026
As5 -0.00007 -0.00026 0.00016
Se1 0.00010 -0.00014 -0.00008
Se2 -0.00006 0.00041 0.00005
Se3 0.00004 0.00075 0.00068
Se4 -0.00014 -0.00020 -0.00112
Se5 0.00000 -0.00044 0.00004
Se6 -0.00011 0.00012 0.00004
Se7 0.00013 0.00042 0.00044
Se8 0.00006 0.00023 -0.00125
Sb1 -0.00027 -0.00034 0.00021
Sb2 -0.00032 0.00048 0.00040
Sb3 -0.00007 -0.00065 0.00086
Sb4 0.00001 0.00054 0.00026
Ta1 -0.00009 -0.00007 -0.00029
Ta2 -0.00010 -0.00036 -0.00120
Ta3 0.00006 0.00079 -0.00009
Ta4 -0.00002 -0.00035 -0.00009
Ta5 -0.00008 -0.00022 0.00059

N11 moved by -0.01500 0.00000 0.00004; energy -150763.194354
N1 -0.00025 -0.00034 -0.00126
N2 -0.00107 -0.00073 0.00194
N3 0.00083 -0.00129 0.00074
N4 0.00007 0.00003 -0.00008
N5 0.00000 0.00001 -0.00003
N6 0.00050 0.00067 0.00059
N7 0.00007 -0.00044 0.00049
N8 -0.00089 -0.00063 -0.00043
N9 -0.00003 -0.00002 -0.00002
N10 0.00038 0.00006 0.00004
N11 0.29051 -0.24650 -0.72450
N12 0.00036 -0.00015 -0.00018
N13 -0.00133 -0.00005 0.00035
N14 -0.28925 0.24664 0.72397
N15 -0.00001 -0.00006 -0.00011
N16 -0.00097 0.00131 -0.00073
N17 0.00080 0.00084 -0.00193
N18 -0.00007 -0.00008 0.00036
As1 0.00008 -0.00056 0.00041
As2 0.00008 0.00057 -0.00054
As3 -0.00010 -0.00068 -0.00025
As4 -0.00004 0.00072 -0.00027
As5 -0.00007 -0.00025 0.00008
Se1 0.00011 0.00028 -0.00005
Se2 -0.00007 0.00048 0.00005
Se3 0.00003 0.00076 0.00066
Se4 0.00036 0.00019 0.00018
Se5 -0.00001 -0.00049 0.00001
Se6 -0.00011 0.00011 0.00004
Se7 0.00012 0.00040 0.00040
Se8 0.00006 0.00022 -0.00121
Sb1 -0.00027 -0.00043 0.00019
Sb2 -0.00009 0.00027 0.00116
Sb3 -0.00007 -0.00070 0.00087
Sb4 0.00001 0.00055 0.00026
Ta1 0.00016 0.00023 -0.00045
Ta2 -0.00008 -0.00037 -0.00105
Ta3 0.00008 0.00048 0.00007
Ta4 -0.00001 -0.00060 -0.00003
Ta5 0.00019 -0.00054 0.00027

N11 moved by -0.00228 0.01483 0.00009; energy -150763.194440
N1 -0.00051 0.00031 -0.00166
N2 -0.00089 -0.00054 0.00170
N3 0.00091 -0.00142 0.00074
N4 0.00008 0.00003 -0.00018
N5 0.00000 0.00002 -0.00007
N6 0.00049 0.00042 0.00069
N7 0.00008 -0.00057 0.00040
N8 0.00075 0.00177 -0.00032
N9 -0.00001 -0.00005 -0.00010
N10 -0.00003 0.00009 -0.00043
N11 0.28985 -0.23510 -0.70780
N12 -0.00001 -0.00022 -0.00001
N13 -0.00008 0.00123 0.00110
N14 -0.29058 0.23025 0.70751
N15 0.00000 -0.00007 -0.00006
N16 -0.00104 0.00136 -0.00073
N17 0.00111 0.00179 -0.00227
N18 -0.00007 0.00008 0.00041
As1 0.00009 -0.00053 0.00043
As2 0.00008 0.00056 -0.00055
As3 -0.00010 -0.00069 -0.00032
As4 -0.00003 0.00071 -0.00025
As5 -0.00007 -0.00025 0.00007
Se1 0.00011 0.00019 -0.00020
Se2 -0.00006 0.00045 -0.00001
Se3 0.00003 0.00076 0.00066
Se4 0.00022 0.00016 0.00018
Se5 0.00000 -0.00052 0.00001
Se6 -0.00011 0.00012 0.00002
Se7 0.00012 0.00046 0.00040
Se8 0.00006 0.00023 -0.00120
Sb1 -0.00027 -0.00037 0.00029
Sb2 -0.00011 0.00019 0.00139
Sb3 -0.00007 -0.00069 0.00089
Sb4 0.00001 0.00051 0.00026
Ta1 0.00006 0.00025 -0.00054
Ta2 -0.00009 -0.00028 -0.00100
Ta3 0.00007 0.00070 0.00023
Ta4 -0.00002 -0.00059 0.00006
Ta5 0.00006 -0.00082 0.00034

N11 moved by 0.00228 -0.01483 -0.00009; energy -150763.194360
N1 0.00018 -0.00128 0.00037
N2 -0.00131 -0.00058 0.00240
N3 0.00082 -0.00124 0.00065
N4 0.00006 -0.00017 -0.00006
N5 0.00002 0.00007 -0.00006
N6 0.00022 0.00076 0.00029
N7 0.00008 -0.00030 0.00068
N8 -0.00037 -0.00155 -0.00009
N9 0.00000 -0.00010 0.00026
N10 -0.00001 0.00036 -0.00010
N11 -0.28875 0.25260 0.69728
N12 0.00067 -0.00045 -0.00088
N13 -0.00073 -0.00052 0.00052
N14 0.28935 -0.24850 -0.69718
N15 -0.00002 -0.00014 -0.00009
N16 -0.00097 0.00142 -0.00062
N17 0.00132 -0.00069 -0.00195
N18 -0.00007 -0.00054 0.00000
As1 0.00009 -0.00058 0.00039
As2 0.00008 0.00056 -0.00053
As3 -0.00010 -0.00072 -0.00022
As4 -0.00003 0.00073 -0.00028
As5 -0.00007 -0.00026 0.00018
Se1 0.00011 -0.00005 0.00007
Se2 -0.00006 0.00045 0.00011
Se3 0.00003 0.00075 0.00069
Se4 0.00000 -0.00018 -0.00114
Se5 -0.00001 -0.00042 0.00004
Se6 -0.00011 0.00011 0.00006
Se7 0.00013 0.00037 0.00045
Se8 0.00006 0.00022 -0.00126
Sb1 -0.00027 -0.00040 0.00011
Sb2 -0.00030 0.00057 0.00018
Sb3 -0.00007 -0.00066 0.00084
Sb4 0.00001 0.00058 0.00026
Ta1 0.00001 -0.00010 -0.00021
Ta2 -0.00009 -0.00044 -0.00125
Ta3 0.00007 0.00057 -0.00024
Ta4 -0.00001 -0.00036 -0.00017
Ta5 0.00004 0.00006 0.00051

N11 moved by -0.00101 -0.00171 0.01487; energy -150763.183697
N1 -0.00003 -0.00153 0.00021
N2 -0.00124 -0.00090 0.00199
N3 0.00080 -0.00128 0.00075
N4 0.00007 0.00009 0.00006
N5 0.00000 0.00002 -0.00001
N6 0.00060 0.00099 0.00059
N7 0.00008 -0.00033 0.00059
N8 -0.00043 -0.00081 -0.00049
N9 -0.00001 0.00006 0.00008
N10 0.00048 -0.00008 0.00026
N11 0.73883 -0.61535 -1.77519
N12 0.00022 -0.00032 -0.00033
N13 -0.00010 0.00062 0.00086
N14 -0.73985 0.61586 1.77142
N15 -0.00001 -0.00007 -0.00013
N16 -0.00094 0.00129 -0.00074
N17 0.00155 0.00070 -0.00167
N18 -0.00007 -0.00018 0.00042
As1 0.00008 -0.00058 0.00039
As2 0.00008 0.00057 -0.00051
As3 -0.00010 -0.00068 -0.00028
As4 -0.00002 0.00075 -0.00027
As5 -0.00007 -0.00024 0.00007
Se1 0.00011 0.00037 0.00006
Se2 -0.00007 0.00054 0.00011
Se3 0.00003 0.00079 0.00072
Se4 0.00026 0.00039 0.00057
Se5 -0.00001 -0.00046 0.00002
Se6 -0.00011 0.00009 0.00009
Se7 0.00012 0.00039 0.00042
Se8 0.00006 0.00025 -0.00114
Sb1 -0.00027 -0.00048 0.00005
Sb2 -0.00004 0.00063 0.00161
Sb3 -0.00007 -0.00077 0.00079
Sb4 0.00001 0.00058 0.00025
Ta1 0.00005 0.00022 -0.00048
Ta2 -0.00009 -0.00044 -0.00114
Ta3 0.00006 0.00021 -0.00008
Ta4 -0.00002 -0.00070 -0.00024
Ta5 0.00006 -0.00023 0.00036

N11 moved by 0.00101 0.00171 -0.01487; energy -150763.184375
N1 -0.00031 0.00057 -0.00151
N2 -0.00097 -0.00024 0.00211
N3 0.00092 -0.00138 0.00064
N4 0.00007 -0.00024 -0.00030
N5 0.00002 0.00007 -0.00012
N6 0.00011 0.00020 0.00038
N7 0.00008 -0.00053 0.00049
N8 0.00078 0.00094 0.00008
N9 0.00000 -0.00021 0.00008
N10 -0.00052 0.00054 -0.00078
N11 -0.66340 0.54365 1.63608
N12 0.00045 -0.00034 -0.00057
N13 -0.00072 0.00011 0.00080
N14 0.66432 -0.54490 -1.63244
N15 -0.00001 -0.00014 -0.00002
N16 -0.00106 0.00149 -0.00061
N17 0.00092 0.00046 -0.00256
N18 -0.00007 -0.00028 -0.00002
As1 0.00009 -0.00052 0.00043
As2 0.00008 0.00056 -0.00057
As3 -0.00010 -0.00073 -0.00025
As4 -0.00003 0.00069 -0.00026
As5 -0.00007 -0.00027 0.00018
Se1 0.00011 -0.00023 -0.00019
Se2 -0.00006 0.00036 -0.00002
Se3 0.00003 0.00071 0.00063
Se4 -0.00004 -0.00040 -0.00153
Se5 0.00000 -0.00047 0.00003
Se6 -0.00011 0.00014 -0.00001
Se7 0.00013 0.00043 0.00042
Se8 0.00006 0.00021 -0.00133
Sb1 -0.00027 -0.00029 0.00035
Sb2 -0.00037 0.00011 -0.00011
Sb3 -0.00007 -0.00058 0.00094
Sb4 0.00001 0.00052 0.00028
Ta1 0.00002 -0.00007 -0.00026
Ta2 -0.00009 -0.00029 -0.00111
Ta3 0.00008 0.00107 0.00007
Ta4 -0.00002 -0.00023 0.00013
Ta5 0.00004 -0.00053 0.00049

N12 moved by 0.01500 0.00000 -0.00004; energy -150763.193104
N1 -0.00019 -0.00067 -0.00050
N2 -0.00100 -0.00058 0.00194
N3 0.00098 -0.00141 0.00119
N4 0.00007 -0.00009 -0.00009
N5 -0.00017 -0.00003 0.00005
N6 0.00033 0.00086 0.00020
N7 0.00008 -0.00038 0.00057
N8 0.00014 0.00009 -0.00022
N9 -0.00002 -0.00007 0.00015
N10 0.00002 0.00018 -0.00026
N11 0.00007 -0.00059 -0.00035
N12 -0.46201 0.37889 0.79796
N13 0.46042 -0.37901 -0.79844
N14 -0.00020 0.00005 0.00015
N15 0.00078 0.00032 -0.00017
N16 -0.00075 0.00110 -0.00071
N17 0.00113 0.00062 -0.00227
N18 -0.00007 -0.00024 0.00018
As1 0.00009 -0.00049 0.00043
As2 0.00008 0.00055 -0.00057
As3 0.00050 -0.00047 0.00035
As4 -0.00002 0.00069 -0.00021
As5 -0.00015 -0.00010 0.00040
Se1 0.00010 0.00000 -0.00004
Se2 -0.00007 0.00038 -0.00003
Se3 0.00005 0.00076 0.00069
Se4 0.00011 0.00000 -0.00045
Se5 -0.00001 -0.00046 0.00003
Se6 -0.00012 0.00015 0.00006
Se7 0.00013 0.00041 0.00042
Se8 0.00012 0.00022 -0.00134
Sb1 -0.00027 -0.00030 0.00038
Sb2 -0.00021 0.00049 0.00074
Sb3 -0.00009 -0.00063 0.00095
Sb4 0.00006 0.00029 0.00016
Ta1 0.00003 0.00006 -0.00038
Ta2 -0.00008 -0.00042 -0.00118
Ta3 0.00007 0.00062 -0.00007
Ta4 -0.00001 -0.00045 -0.00011
Ta5 0.00005 -0.00037 0.00042

N12 moved by -0.01500 0.00000 0.00004; energy -150763.193150
N1 -0.00014 -0.00033 -0.00075
N2 -0.00120 -0.00055 0.00215
N3 0.00076 -0.00126 0.00020
N4 0.00007 -0.00005 -0.00014
N5 0.00019 0.00011 -0.00018
N6 0.00039 0.00034 0.00079
N7 0.00008 -0.00048 0.00051
N8 0.00020 0.00004 -0.00021
N9 0.00000 -0.00007 0.00000
N10 -0.00004 0.00027 -0.00024
N11 0.00011 0.00010 -0.00003
N12 0.45150 -0.39371 -0.82861
N13 -0.45006 0.39392 0.82986
N14 -0.00011 -0.00030 -0.00006
N15 -0.00083 -0.00056 0.00001
N16 -0.00126 0.00167 -0.00064
N17 0.00130 0.00054 -0.00197
N18 -0.00007 -0.00022 0.00023
As1 0.00009 -0.00062 0.00038
As2 0.00008 0.00058 -0.00051
As3 -0.00070 -0.00091 -0.00090
As4 -0.00003 0.00074 -0.00032
As5 0.00001 -0.00040 -0.00012
Se1 0.00011 0.00014 -0.00008
Se2 -0.00006 0.00052 0.00013
Se3 0.00001 0.00074 0.00065
Se4 0.00011 0.00000 -0.00048
Se5 0.00000 -0.00047 0.00002
Se6 -0.00010 0.00008 0.00003
Se7 0.00013 0.00041 0.00043
Se8 0.00000 0.00022 -0.00113
Sb1 -0.00026 -0.00048 0.00002
Sb2 -0.00020 0.00026 0.00083
Sb3 -0.00006 -0.00072 0.00078
Sb4 -0.00004 0.00080 0.00035
Ta1 0.00004 0.00010 -0.00037
Ta2 -0.00010 -0.00031 -0.00107
Ta3 0.00007 0.00065 0.00006
Ta4 -0.00003 -0.00049 0.00000
Ta5 0.00005 -0.00039 0.00042

N12 moved by -0.00228 0.01483 0.00009; energy -150763.193146
N1 0.00006 -0.00024 -0.00059
N2 -0.00122 -0.00066 0.00208
N3 0.00038 -0.00121 0.00005
N4 0.00007 -0.00012 -0.00016
N5 0.00006 0.00048 -0.00014
N6 0.00012 0.00129 0.00020
N7 0.00008 -0.00047 0.00050
N8 0.00017 0.00005 -0.00022
N9 -0.00001 -0.00010 0.00001
N10 -0.00001 0.00024 -0.00025
N11 -0.00009 -0.00011 -0.00016
N12 0.46055 -0.38370 -0.82970
N13 -0.46033 0.38042 0.83101
N14 0.00000 -0.00025 -0.00006
N15 0.00023 0.00065 0.00037
N16 -0.00111 0.00174 -0.00063
N17 0.00136 0.00071 -0.00188
N18 -0.00007 -0.00025 0.00018
As1 0.00009 -0.00064 0.00037
As2 0.00008 0.00061 -0.00050
As3 -0.00014 -0.00028 -0.00086
As4 -0.00003 0.00073 -0.00027
As5 -0.00003 0.00044 0.00033
Se1 0.00011 0.00005 -0.00009
Se2 -0.00007 0.00057 0.00014
Se3 0.00004 0.00057 0.00053
Se4 0.00011 -0.00003 -0.00047
Se5 -0.00001 -0.00043 0.00002
Se6 -0.00011 0.00013 0.00004
Se7 0.00013 0.00042 0.00043
Se8 0.00007 -0.00010 -0.00140
Sb1 -0.00026 -0.00059 0.00000
Sb2 -0.00020 0.00040 0.00087
Sb3 -0.00006 -0.00046 0.00091
Sb4 0.00002 0.00038 0.00028
Ta1 0.00004 0.00007 -0.00037
Ta2 -0.00009 -0.00038 -0.00105
Ta3 0.00007 0.00071 0.00005
Ta4 -0.00002 -0.00029 0.00002
Ta5 0.00005 -0.00038 0.00042

N12 moved by 0.00228 -0.01483 -0.00009; energy -150763.193102
N1 -0.00038 -0.00076 -0.00065
N2 -0.00098 -0.00048 0.00200
N3 0.00135 -0.00146 0.00137
N4 0.00007 -0.00002 -0.00008
N5 -0.00005 -0.00040 0.00002
N6 0.00059 -0.00004 0.00076
N7 0.00008 -0.00039 0.00058
N8 0.00017 0.00008 -0.00021
N9 -0.00001 -0.00004 0.00015
N10 -0.00001 0.00021 -0.00025
N11 0.00026 -0.00039 -0.00022
N12 -0.44741 0.39620 0.79909
N13 0.44705 -0.39283 -0.79963
N14 -0.00030 0.00000 0.00015
N15 -0.00026 -0.00090 -0.00054
N16 -0.00088 0.00102 -0.00072
N17 0.00108 0.00047 -0.00235
N18 -0.00007 -0.00020 0.00023
As1 0.00009 -0.00047 0.00045
As2 0.00008 0.00052 -0.00057
As3 -0.00006 -0.00112 0.00036
As4 -0.00003 0.00071 -0.00026
As5 -0.00011 -0.00093 -0.00009
Se1 0.00011 0.00009 -0.00004
Se2 -0.00006 0.00033 -0.00005
Se3 0.00003 0.00094 0.00082
Se4 0.00011 0.00003 -0.00045
Se5 0.00000 -0.00050 0.00003
Se6 -0.00011 0.00010 0.00004
Se7 0.00013 0.00041 0.00042
Se8 0.00005 0.00056 -0.00108
Sb1 -0.00027 -0.00019 0.00040
Sb2 -0.00020 0.00036 0.00070
Sb3 -0.00008 -0.00090 0.00082
Sb4 0.00000 0.00070 0.00024
Ta1 0.00003 0.00010 -0.00038
Ta2 -0.00009 -0.00035 -0.00121
Ta3 0.00007 0.00055 -0.00007
Ta4 -0.00002 -0.00066 -0.00014
Ta5 0.00005 -0.00038 0.00042

N12 moved by -0.00101 -0.00171 0.01487; energy -150763.185950
N1 -0.00031 -0.00046 -0.00086
N2 -0.00117 -0.00048 0.00209
N3 0.00095 -0.00180 0.00106
N4 0.00007 -0.00003 -0.00008
N5 -0.00010 0.00003 -0.00016
N6 0.00051 -0.00001 0.00108
N7 0.00008 -0.00042 0.00056
N8 0.00021 0.00005 -0.00020
N9 0.00000 -0.00005 0.00006
N10 -0.00005 0.00026 -0.00023
N11 -0.00015 0.00016 -0.00003
N12 0.82811 -0.71032 -1.46866
N13 -0.82811 0.71112 1.46633
N14 -0.00007 -0.00023 0.00011
N15 0.00025 -0.00023 0.00005
N16 -0.00112 0.00158 -0.00074
N17 0.00133 0.00044 -0.00209
N18 -0.00007 -0.00018 0.00027
As1 0.00009 -0.00055 0.00039
As2 0.00008 0.00053 -0.00053
As3 -0.00025 -0.00166 0.00061
As4 -0.00003 0.00072 -0.00025
As5 0.00001 0.00050 0.00105
Se1 0.00011 0.00013 -0.00005
Se2 -0.00006 0.00041 0.00007
Se3 0.00003 0.00082 0.00069
Se4 0.00011 0.00002 -0.00045
Se5 0.00000 -0.00048 0.00004
Se6 -0.00011 0.00012 0.00005
Se7 0.00013 0.00042 0.00042
Se8 0.00007 0.00051 -0.00125
Sb1 -0.00027 -0.00030 0.00012
Sb2 -0.00020 0.00027 0.00076
Sb3 -0.00007 -0.00075 0.00099
Sb4 -0.00002 0.00044 0.00009
Ta1 0.00004 0.00009 -0.00039
Ta2 -0.00010 -0.00035 -0.00116
Ta3 0.00007 0.00059 -0.00002
Ta4 -0.00002 -0.00055 -0.00010
Ta5 0.00005 -0.00040 0.00038

N12 moved by 0.00101 0.00171 -0.01487; energy -150763.186408
N1 -0.00003 -0.00055 -0.00039
N2 -0.00103 -0.00065 0.00200
N3 0.00077 -0.00084 0.00035
N4 0.00007 -0.00011 -0.00016
N5 0.00011 0.00005 0.00005
N6 0.00021 0.00123 -0.00010
N7 0.00008 -0.00044 0.00053
N8 0.00013 0.00008 -0.00022
N9 -0.00001 -0.00009 0.00010
N10 0.00003 0.00019 -0.00028
N11 0.00032 -0.00066 -0.00035
N12 -0.75230 0.63726 1.37466
N13 0.75212 -0.63800 -1.37156
N14 -0.00023 -0.00001 -0.00001
N15 -0.00028 0.00003 -0.00022
N16 -0.00088 0.00118 -0.00062
N17 0.00111 0.00072 -0.00215
N18 -0.00007 -0.00027 0.00015
As1 0.00009 -0.00055 0.00043
As2 0.00008 0.00059 -0.00054
As3 0.00008 0.00026 -0.00114
As4 -0.00003 0.00071 -0.00028
As5 -0.00016 -0.00104 -0.00082
Se1 0.00010 0.00001 -0.00007
Se2 -0.00006 0.00048 0.00002
Se3 0.00004 0.00070 0.00067
Se4 0.00011 -0.00002 -0.00048
Se5 -0.00001 -0.00045 0.00001
Se6 -0.00011 0.00011 0.00004
Se7 0.00013 0.00041 0.00042
Se8 0.00005 -0.00004 -0.00122
Sb1 -0.00027 -0.00046 0.00029
Sb2 -0.00021 0.00049 0.00080
Sb3 -0.00008 -0.00061 0.00073
Sb4 0.00004 0.00066 0.00044
Ta1 0.00003 0.00007 -0.00036
Ta2 -0.00009 -0.00038 -0.00110
Ta3 0.00007 0.00068 0.00000
Ta4 -0.00001 -0.00041 -0.00003
Ta5 0.00005 -0.00036 0.00046

N13 moved by 0.01500 0.00000 -0.00004; energy -150763.193151
N1 -0.00018 -0.00028 -0.00079
N2 -0.00119 -0.00057 0.00219
N3 0.00175 -0.00139 0.00053
N4 0.00007 -0.00005 -0.00015
N5 0.00004 0.00012 -0.00019
N6 0.00029 0.00048 0.00077
N7 0.00008 -0.00049 0.00050
N8 0.00020 0.00004 -0.00021
N9 0.00000 -0.00007 -0.00001
N10 -0.00004 0.00027 -0.00024
N11 0.00101 0.00025 0.00025
N12 0.44999 -0.39366 -0.82863
N13 -0.45125 0.39330 0.82924
N14 -0.00023 -0.00031 -0.00022
N15 -0.00006 -0.00017 0.00013
N16 -0.00134 0.00164 -0.00068
N17 0.00125 0.00057 -0.00197
N18 -0.00007 -0.00022 0.00022
As1 0.00009 -0.00062 0.00038
As2 0.00008 0.00058 -0.00051
As3 -0.00020 -0.00082 -0.00072
As4 -0.00003 0.00074 -0.00031
As5 -0.00005 -0.00040 -0.00013
Se1 0.00011 0.00015 -0.00009
Se2 -0.00007 0.00052 0.00013
Se3 0.00003 0.00072 0.00063
Se4 0.00011 0.00000 -0.00049
Se5 0.00000 -0.00047 0.00002
Se6 -0.00011 0.00009 0.00003
Se7 0.00013 0.00041 0.00042
Se8 0.00005 0.00018 -0.00113
Sb1 -0.00026 -0.00048 0.00002
Sb2 -0.00020 0.00026 0.00084
Sb3 -0.00007 -0.00068 0.00079
Sb4 0.00000 0.00078 0.00034
Ta1 0.00004 0.00010 -0.00037
Ta2 -0.00009 -0.00031 -0.00105
Ta3 0.00007 0.00065 0.00007
Ta4 -0.00002 -0.00047 0.00001
Ta5 0.00005 -0.00039 0.00043

N13 moved by -0.01500 0.00000 0.00004; energy -150763.193108
N1 -0.00015 -0.00072 -0.00046
N2 -0.00100 -0.00056 0.00190
N3 -0.00002 -0.00129 0.00086
N4 0.00007 -0.00009 -0.00009
N5 -0.00002 -0.00003 0.00006
N6 0.00043 0.00072 0.00022
N7 0.00008 -0.00037 0.00058
N8 0.00014 0.00009 -0.00021
N9 -0.00001 -0.00007 0.00017
N10 0.00002 0.00018 -0.00027
N11 -0.00080 -0.00069 -0.00060
N12 -0.46049 0.37883 0.79795
N13 0.46156 -0.37838 -0.79783
N14 -0.00008 0.00006 0.00032
N15 0.00002 -0.00004 -0.00028
N16 -0.00066 0.00113 -0.00067
N17 0.00117 0.00059 -0.00227
N18 -0.00007 -0.00023 0.00019
As1 0.00009 -0.00049 0.00043
As2 0.00008 0.00055 -0.00057
As3 0.00000 -0.00059 0.00020
As4 -0.00003 0.00070 -0.00022
As5 -0.00010 -0.00010 0.00039
Se1 0.00010 0.00000 -0.00004
Se2 -0.00006 0.00038 -0.00003
Se3 0.00004 0.00079 0.00072
Se4 0.00011 -0.00001 -0.00044
Se5 -0.00001 -0.00047 0.00003
Se6 -0.00011 0.00014 0.00006
Se7 0.00013 0.00041 0.00042
Se8 0.00007 0.00028 -0.00134
Sb1 -0.00027 -0.00029 0.00038
Sb2 -0.00021 0.00050 0.00073
Sb3 -0.00008 -0.00067 0.00094
Sb4 0.00002 0.00031 0.00018
Ta1 0.00003 0.00006 -0.00038
Ta2 -0.00009 -0.00042 -0.00120
Ta3 0.00007 0.00061 -0.00009
Ta4 -0.00002 -0.00048 -0.00013
Ta5 0.00005 -0.00037 0.00042

N13 moved by -0.00228 0.01483 0.00009; energy -150763.193108
N1 -0.00011 -0.00056 -0.00044
N2 -0.00092 -0.00041 0.00197
N3 0.00139 -0.00014 0.00036
N4 0.00007 -0.00003 -0.00006
N5 0.00002 -0.00006 0.00003
N6 0.00053 0.00154 -0.00016
N7 0.00008 -0.00038 0.00058
N8 0.00019 0.00005 -0.00020
N9 -0.00001 -0.00004 0.00015
N10 -0.00002 0.00019 -0.00026
N11 0.00034 0.00062 0.00015
N12 -0.44735 0.39283 0.79944
N13 0.44683 -0.39561 -0.79905
N14 -0.00042 -0.00003 0.00049
N15 -0.00002 0.00005 -0.00028
N16 -0.00125 0.00128 -0.00091
N17 0.00102 0.00045 -0.00244
N18 -0.00007 -0.00020 0.00024
As1 0.00009 -0.00048 0.00044
As2 0.00008 0.00052 -0.00057
As3 -0.00008 -0.00095 0.00014
As4 -0.00003 0.00070 -0.00023
As5 -0.00010 -0.00037 0.00036
Se1 0.00010 0.00008 -0.00002
Se2 -0.00006 0.00031 -0.00003
Se3 0.00003 0.00087 0.00077
Se4 0.00011 0.00003 -0.00045
Se5 0.00000 -0.00049 0.00003
Se6 -0.00011 0.00012 0.00005
Se7 0.00013 0.00041 0.00041
Se8 0.00005 0.00048 -0.00126
Sb1 -0.00027 -0.00022 0.00039
Sb2 -0.00020 0.00035 0.00068
Sb3 -0.00008 -0.00077 0.00090
Sb4 0.00000 0.00053 0.00022
Ta1 0.00003 0.00009 -0.00039
Ta2 -0.00009 -0.00038 -0.00120
Ta3 0.00007 0.00054 -0.00007
Ta4 -0.00002 -0.00060 -0.00016
Ta5 0.00005 -0.00038 0.00042

N13 moved by 0.00228 -0.01483 -0.00009; energy -150763.193149
N1 -0.00022 -0.00044 -0.00080
N2 -0.00128 -0.00072 0.00211
N3 0.00031 -0.00257 0.00106
N4 0.00007 -0.00011 -0.00018
N5 0.00000 0.00015 -0.00015
N6 0.00019 -0.00029 0.00111
N7 0.00008 -0.00049 0.00050
N8 0.00015 0.00008 -0.00023
N9 -0.00001 -0.00011 0.00001
N10 0.00000 0.00026 -0.00024
N11 -0.00017 -0.00111 -0.00050
N12 0.46046 -0.38036 -0.83007
N13 -0.46010 0.38320 0.83041
N14 0.00012 -0.00021 -0.00040
N15 -0.00001 -0.00026 0.00013
N16 -0.00074 0.00149 -0.00043
N17 0.00142 0.00073 -0.00180
N18 -0.00007 -0.00025 0.00017
As1 0.00009 -0.00063 0.00038
As2 0.00008 0.00061 -0.00051
As3 -0.00012 -0.00045 -0.00065
As4 -0.00003 0.00073 -0.00030
As5 -0.00005 -0.00013 -0.00011
Se1 0.00011 0.00006 -0.00010
Se2 -0.00007 0.00058 0.00012
Se3 0.00004 0.00065 0.00058
Se4 0.00011 -0.00004 -0.00048
Se5 -0.00001 -0.00045 0.00002
Se6 -0.00011 0.00011 0.00003
Se7 0.00013 0.00041 0.00043
Se8 0.00007 -0.00003 -0.00121
Sb1 -0.00027 -0.00056 0.00002
Sb2 -0.00020 0.00041 0.00089
Sb3 -0.00007 -0.00058 0.00083
Sb4 0.00002 0.00056 0.00030
Ta1 0.00004 0.00007 -0.00036
Ta2 -0.00009 -0.00035 -0.00105
Ta3 0.00007 0.00073 0.00006
Ta4 -0.00002 -0.00035 0.00004
Ta5 0.00005 -0.00038 0.00043

N13 moved by -0.00101 -0.00171 0.01487; energy -150763.186412
N1 -0.00008 -0.00067 -0.00038
N2 -0.00127 -0.00071 0.00213
N3 0.00076 -0.00197 0.00146
N4 0.00007 -0.00009 -0.00012
N5 0.00010 -0.00006 0.00005
N6 0.00018 0.00042 0.00027
N7 0.00008 -0.00040 0.00057
N8 0.00014 0.00007 -0.00023
N9 -0.00001 -0.00008 0.00014
N10 0.00002 0.00020 -0.00026
N11 0.00045 -0.00002 -0.00016
N12 -0.75306 0.63848 1.37199
N13 0.75250 -0.63755 -1.37459
N14 -0.00029 -0.00012 0.00023
N15 -0.00028 0.00016 -0.00014
N16 -0.00059 0.00094 -0.00052
N17 0.00140 0.00069 -0.00162
N18 -0.00007 -0.00023 0.00018
As1 0.00009 -0.00051 0.00044
As2 0.00008 0.00056 -0.00056
As3 0.00020 -0.00060 0.00092
As4 -0.00003 0.00070 -0.00024
As5 -0.00016 -0.00011 0.00023
Se1 0.00010 0.00001 -0.00007
Se2 -0.00006 0.00042 -0.00002
Se3 0.00004 0.00078 0.00071
Se4 0.00011 -0.00003 -0.00047
Se5 -0.00001 -0.00048 0.00004
Se6 -0.00011 0.00013 0.00004
Se7 0.00013 0.00041 0.00042
Se8 0.00004 0.00029 -0.00140
Sb1 -0.00027 -0.00036 0.00036
Sb2 -0.00021 0.00049 0.00077
Sb3 -0.00008 -0.00065 0.00092
Sb4 0.00003 0.00037 0.00025
Ta1 0.00003 0.00006 -0.00037
Ta2 -0.00009 -0.00039 -0.00118
Ta3 0.00007 0.00065 -0.00006
Ta4 -0.00002 -0.00048 -0.00010
Ta5 0.00005 -0.00037 0.00042

N13 moved by 0.00101 0.00171 -0.01487; energy -150763.185943
N1 -0.00027 -0.00035 -0.00088
N2 -0.00093 -0.00042 0.00196
N3 0.00096 -0.00069 -0.00004
N4 0.00007 -0.00005 -0.00012
N5 -0.00009 0.00015 -0.00017
N6 0.00056 0.00080 0.00072
N7 0.00008 -0.00046 0.00052
N8 0.00020 0.00007 -0.00020
N9 -0.00001 -0.00006 0.00002
N10 -0.00004 0.00024 -0.00024
N11 -0.00027 -0.00047 -0.00023
N12 0.82882 -0.71148 -1.46590
N13 -0.82845 0.71066 1.46917
N14 -0.00002 -0.00012 -0.00012
N15 0.00026 -0.00036 -0.00001
N16 -0.00140 0.00182 -0.00083
N17 0.00104 0.00047 -0.00257
N18 -0.00007 -0.00022 0.00024
As1 0.00009 -0.00060 0.00038
As2 0.00008 0.00056 -0.00051
As3 -0.00039 -0.00082 -0.00143
As4 -0.00003 0.00073 -0.00029
As5 0.00002 -0.00040 0.00003
Se1 0.00011 0.00013 -0.00005
Se2 -0.00007 0.00047 0.00011
Se3 0.00003 0.00073 0.00065
Se4 0.00011 0.00003 -0.00046
Se5 -0.00001 -0.00046 0.00001
Se6 -0.00011 0.00010 0.00004
Se7 0.00013 0.00042 0.00043
Se8 0.00008 0.00018 -0.00107
Sb1 -0.00026 -0.00040 0.00005
Sb2 -0.00020 0.00026 0.00079
Sb3 -0.00007 -0.00070 0.00080
Sb4 -0.00001 0.00072 0.00027
Ta1 0.00004 0.00010 -0.00038
Ta2 -0.00009 -0.00034 -0.00107
Ta3 0.00007 0.00061 0.00005
Ta4 -0.00002 -0.00048 -0.00003
Ta5 0.00005 -0.00039 0.00043

N14 moved by 0.01500 0.00000 -0.00004; energy -150763.194338
N1 -0.00029 -0.00052 -0.00093
N2 -0.00098 -0.00086 0.00182
N3 0.00084 -0.00129 0.00074
N4 0.00004 0.00001 -0.00009
N5 0.00000 0.00001 -0.00003
N6 0.00050 0.00069 0.00061
N7 0.00005 -0.00045 0.00048
N8 0.00060 -0.00025 -0.00029
N9 -0.00006 -0.00003 -0.00002
N10 0.00028 0.00004 0.00001
N11 0.28917 -0.24738 -0.72565
N12 0.00029 -0.00018 -0.00035
N13 -0.00049 0.00007 0.00065
N14 -0.29254 0.24636 0.72399
N15 -0.00001 -0.00007 -0.00010
N16 -0.00097 0.00132 -0.00073
N17 0.00165 0.00171 -0.00194
N18 -0.00008 -0.00006 0.00037
As1 0.00007 -0.00055 0.00041
As2 0.00008 0.00057 -0.00054
As3 -0.00010 -0.00068 -0.00024
As4 -0.00005 0.00072 -0.00027
As5 -0.00007 -0.00025 0.00009
Se1 0.00012 0.00026 -0.00005
Se2 -0.00007 0.00048 0.00005
Se3 0.00003 0.00076 0.00066
Se4 0.00114 0.00016 0.00072
Se5 -0.00002 -0.00050 0.00001
Se6 -0.00011 0.00011 0.00004
Se7 0.00011 0.00040 0.00040
Se8 0.00006 0.00022 -0.00122
Sb1 -0.00027 -0.00043 0.00019
Sb2 0.00019 0.00045 0.00129
Sb3 -0.00007 -0.00069 0.00088
Sb4 0.00001 0.00055 0.00026
Ta1 0.00041 0.00023 -0.00044
Ta2 -0.00006 -0.00036 -0.00104
Ta3 0.00010 0.00050 0.00007
Ta4 0.00000 -0.00059 0.00000
Ta5 0.00051 -0.00054 0.00023

N14 moved by -0.01500 0.00000 0.00004; energy -150763.194256
N1 -0.00004 -0.00048 -0.00032
N2 -0.00122 -0.00027 0.00229
N3 0.00089 -0.00137 0.00065
N4 0.00010 -0.00016 -0.00015
N5 0.00002 0.00008 -0.00009
N6 0.00022 0.00051 0.00038
N7 0.00011 -0.00042 0.00060
N8 -0.00026 0.00041 -0.00014
N9 0.00004 -0.00011 0.00017
N10 -0.00031 0.00041 -0.00052
N11 -0.30647 0.24278 0.71327
N12 0.00037 -0.00048 -0.00054
N13 -0.00034 0.00065 0.00100
N14 0.30970 -0.24250 -0.71198
N15 -0.00002 -0.00014 -0.00005
N16 -0.00103 0.00146 -0.00062
N17 0.00079 -0.00057 -0.00230
N18 -0.00006 -0.00038 0.00005
As1 0.00010 -0.00055 0.00041
As2 0.00008 0.00056 -0.00054
As3 -0.00010 -0.00073 -0.00029
As4 0.00000 0.00071 -0.00026
As5 -0.00007 -0.00026 0.00016
Se1 0.00009 -0.00012 -0.00007
Se2 -0.00006 0.00042 0.00005
Se3 0.00004 0.00075 0.00069
Se4 -0.00091 -0.00018 -0.00158
Se5 0.00001 -0.00044 0.00004
Se6 -0.00011 0.00012 0.00004
Se7 0.00014 0.00042 0.00044
Se8 0.00006 0.00023 -0.00124
Sb1 -0.00026 -0.00035 0.00021
Sb2 -0.00059 0.00032 0.00029
Sb3 -0.00007 -0.00066 0.00085
Sb4 0.00001 0.00054 0.00026
Ta1 -0.00034 -0.00007 -0.00031
Ta2 -0.00012 -0.00036 -0.00121
Ta3 0.00003 0.00077 -0.00009
Ta4 -0.00003 -0.00036 -0.00012
Ta5 -0.00040 -0.00021 0.00062

N14 moved by -0.00228 0.01483 0.00009; energy -150763.194360
N1 0.00000 -0.00072 -0.00019
N2 -0.00120 -0.00062 0.00190
N3 0.00084 -0.00137 0.00063
N4 0.00007 -0.00020 -0.00004
N5 0.00001 0.00006 -0.00005
N6 0.00023 0.00065 0.00033
N7 0.00009 -0.00022 0.00075
N8 0.00007 0.00150 -0.00082
N9 0.00000 -0.00015 0.00030
N10 -0.00039 0.00067 -0.00050
N11 -0.28903 0.24819 0.69770
N12 0.00050 -0.00045 -0.00056
N13 -0.00058 0.00048 0.00085
N14 0.28923 -0.25226 -0.69572
N15 -0.00002 -0.00014 -0.00009
N16 -0.00098 0.00141 -0.00062
N17 0.00181 0.00197 -0.00243
N18 -0.00007 -0.00058 -0.00005
As1 0.00009 -0.00058 0.00039
As2 0.00008 0.00057 -0.00053
As3 -0.00010 -0.00072 -0.00024
As4 -0.00003 0.00072 -0.00029
As5 -0.00007 -0.00026 0.00016
Se1 0.00011 -0.00010 0.00018
Se2 -0.00006 0.00045 0.00010
Se3 0.00003 0.00076 0.00069
Se4 -0.00016 -0.00011 -0.00137
Se5 0.00000 -0.00038 0.00004
Se6 -0.00011 0.00012 0.00006
Se7 0.00014 0.00034 0.00049
Se8 0.00006 0.00023 -0.00125
Sb1 -0.00027 -0.00040 0.00014
Sb2 -0.00017 0.00137 0.00052
Sb3 -0.00007 -0.00068 0.00085
Sb4 0.00001 0.00058 0.00027
Ta1 -0.00001 -0.00022 -0.00014
Ta2 -0.00010 -0.00047 -0.00128
Ta3 0.00006 0.00049 -0.00035
Ta4 -0.00001 -0.00031 -0.00012
Ta5 0.00001 0.00032 0.00034

N14 moved by 0.00228 -0.01483 -0.00009; energy -150763.194450
N1 -0.00033 -0.00027 -0.00107
N2 -0.00099 -0.00049 0.00220
N3 0.00088 -0.00130 0.00076
N4 0.00007 0.00006 -0.00021
N5 0.00000 0.00003 -0.00008
N6 0.00048 0.00054 0.00066
N7 0.00007 -0.00064 0.00034
N8 0.00027 -0.00129 0.00037
N9 -0.00002 0.00000 -0.00015
N10 0.00036 -0.00021 -0.00002
N11 0.29015 -0.23067 -0.70832
N12 0.00015 -0.00021 -0.00032
N13 -0.00023 0.00025 0.00080
N14 -0.29042 0.23395 0.70610
N15 -0.00001 -0.00008 -0.00006
N16 -0.00102 0.00137 -0.00073
N17 0.00059 -0.00091 -0.00180
N18 -0.00007 0.00012 0.00046
As1 0.00008 -0.00053 0.00042
As2 0.00008 0.00056 -0.00054
As3 -0.00010 -0.00069 -0.00029
As4 -0.00003 0.00072 -0.00024
As5 -0.00007 -0.00025 0.00009
Se1 0.00011 0.00023 -0.00031
Se2 -0.00006 0.00044 0.00000
Se3 0.00003 0.00075 0.00066
Se4 0.00039 0.00010 0.00039
Se5 -0.00001 -0.00056 0.00001
Se6 -0.00011 0.00011 0.00002
Se7 0.00012 0.00048 0.00035
Se8 0.00006 0.00023 -0.00122
Sb1 -0.00027 -0.00037 0.00027
Sb2 -0.00025 -0.00058 0.00106
Sb3 -0.00007 -0.00067 0.00088
Sb4 0.00001 0.00051 0.00026
Ta1 0.00008 0.00037 -0.00060
Ta2 -0.00009 -0.00026 -0.00097
Ta3 0.00008 0.00078 0.00034
Ta4 -0.00002 -0.00063 0.00001
Ta5 0.00009 -0.00107 0.00051

N14 moved by -0.00101 -0.00171 0.01487; energy -150763.184386
N1 0.00004 -0.00032 -0.00046
N2 -0.00118 -0.00026 0.00257
N3 0.00091 -0.00139 0.00063
N4 0.00006 -0.00022 -0.00034
N5 0.00002 0.00009 -0.00013
N6 0.00019 0.00043 0.00044
N7 0.00008 -0.00056 0.00044
N8 0.00044 -0.00042 0.00058
N9 0.00000 -0.00024 0.00000
N10 -0.00026 0.00028 -0.00061
N11 -0.66285 0.54413 1.63228
N12 0.00042 -0.00042 -0.00039
N13 -0.00064 0.00078 0.00104
N14 0.66314 -0.54251 -1.63447
N15 -0.00001 -0.00016 -0.00002
N16 -0.00105 0.00149 -0.00059
N17 0.00081 -0.00086 -0.00246
N18 -0.00007 0.00004 0.00025
As1 0.00009 -0.00053 0.00043
As2 0.00008 0.00056 -0.00057
As3 -0.00010 -0.00074 -0.00027
As4 -0.00003 0.00069 -0.00030
As5 -0.00007 -0.00027 0.00017
Se1 0.00010 -0.00020 -0.00027
Se2 -0.00006 0.00036 -0.00002
Se3 0.00003 0.00072 0.00062
Se4 0.00040 -0.00045 0.00109
Se5 0.00000 -0.00050 0.00001
Se6 -0.00011 0.00015 -0.00002
Se7 0.00012 0.00049 0.00030
Se8 0.00006 0.00022 -0.00132
Sb1 -0.00027 -0.00029 0.00032
Sb2 -0.00028 0.00035 0.00046
Sb3 -0.00007 -0.00060 0.00095
Sb4 0.00001 0.00054 0.00028
Ta1 0.00003 0.00013 -0.00019
Ta2 -0.00009 -0.00029 -0.00105
Ta3 0.00008 0.00107 0.00014
Ta4 -0.00001 -0.00028 0.00032
Ta5 0.00005 -0.00100 0.00018

N14 moved by 0.00101 0.00171 -0.01487; energy -150763.183708
N1 -0.00037 -0.00069 -0.00078
N2 -0.00103 -0.00086 0.00153
N3 0.00082 -0.00127 0.00075
N4 0.00008 0.00006 0.00009
N5 0.00000 0.00000 0.00000
N6 0.00053 0.00077 0.00054
N7 0.00008 -0.00030 0.00065
N8 -0.00012 0.00055 -0.00101
N9 -0.00001 0.00009 0.00016
N10 0.00022 0.00019 0.00010
N11 0.73831 -0.61581 -1.77168
N12 0.00024 -0.00024 -0.00051
N13 -0.00017 -0.00006 0.00062
N14 -0.73869 0.61355 1.77364
N15 -0.00001 -0.00006 -0.00013
N16 -0.00095 0.00129 -0.00075
N17 0.00164 0.00201 -0.00179
N18 -0.00007 -0.00050 0.00014
As1 0.00008 -0.00058 0.00038
As2 0.00008 0.00057 -0.00051
As3 -0.00010 -0.00067 -0.00025
As4 -0.00002 0.00075 -0.00024
As5 -0.00007 -0.00024 0.00008
Se1 0.00011 0.00033 0.00014
Se2 -0.00007 0.00053 0.00011
Se3 0.00003 0.00079 0.00073
Se4 -0.00018 0.00043 -0.00200
Se5 -0.00001 -0.00043 0.00004
Se6 -0.00011 0.00008 0.00010
Se7 0.00013 0.00034 0.00055
Se8 0.00006 0.00023 -0.00116
Sb1 -0.00027 -0.00048 0.00009
Sb2 -0.00014 0.00037 0.00102
Sb3 -0.00007 -0.00074 0.00078
Sb4 0.00001 0.00056 0.00024
Ta1 0.00003 0.00002 -0.00053
Ta2 -0.00009 -0.00043 -0.00120
Ta3 0.00006 0.00022 -0.00015
Ta4 -0.00002 -0.00065 -0.00042
Ta5 0.00005 0.00023 0.00067

N15 moved by 0.01500 0.00000 -0.00004; energy -150763.196440
N1 -0.00019 -0.00040 -0.00070
N2 -0.00110 -0.00057 0.00204
N3 0.00088 -0.00158 0.00019
N4 0.00007 -0.00007 -0.00011
N5 0.01699 0.17995 0.00615
N6 0.00036 0.00057 0.00054
N7 0.00008 -0.00042 0.00055
N8 0.00026 0.00011 -0.00021
N9 -0.00001 -0.00007 0.00009
N10 -0.00009 0.00009 -0.00022
N11 0.00008 -0.00024 -0.00019
N12 0.00113 0.00005 -0.00008
N13 -0.00044 0.00035 0.00056
N14 -0.00015 -0.00013 0.00004
N15 -0.01870 -0.18030 -0.00572
N16 -0.00110 0.00148 -0.00069
N17 0.00122 0.00058 -0.00212
N18 -0.00007 -0.00023 0.00022
As1 0.00009 -0.00056 0.00041
As2 0.00005 0.00056 -0.00053
As3 -0.00022 -0.00066 -0.00032
As4 -0.00003 0.00072 -0.00027
As5 0.00106 -0.00028 0.00001
Se1 0.00011 0.00007 -0.00006
Se2 -0.00019 0.00052 0.00017
Se3 0.00004 0.00077 0.00069
Se4 0.00011 0.00000 -0.00046
Se5 -0.00001 -0.00047 0.00003
Se6 -0.00011 0.00011 0.00005
Se7 0.00013 0.00041 0.00042
Se8 0.00017 0.00027 -0.00126
Sb1 -0.00028 -0.00044 0.00014
Sb2 -0.00020 0.00038 0.00078
Sb3 -0.00005 -0.00068 0.00086
Sb4 0.00006 0.00056 0.00025
Ta1 0.00004 0.00008 -0.00038
Ta2 -0.00009 -0.00037 -0.00114
Ta3 0.00007 0.00063 -0.00002
Ta4 -0.00001 -0.00048 -0.00007
Ta5 0.00005 -0.00038 0.00042

N15 moved by -0.01500 0.00000 0.00004; energy -150763.196474
N1 -0.00015 -0.00059 -0.00055
N2 -0.00110 -0.00056 0.00205
N3 0.00085 -0.00108 0.00119
N4 0.00007 -0.00007 -0.00013
N5 -0.01027 -0.15136 -0.00533
N6 0.00036 0.00063 0.00045
N7 0.00008 -0.00044 0.00053
N8 0.00009 0.00001 -0.00021
N9 -0.00001 -0.00007 0.00007
N10 0.00006 0.00036 -0.00027
N11 0.00009 -0.00025 -0.00019
N12 -0.00047 -0.00068 -0.00082
N13 -0.00037 0.00037 0.00111
N14 -0.00015 -0.00012 0.00005
N15 0.01198 0.15155 0.00464
N16 -0.00091 0.00129 -0.00066
N17 0.00122 0.00058 -0.00212
N18 -0.00007 -0.00023 0.00020
As1 0.00008 -0.00055 0.00041
As2 0.00011 0.00057 -0.00055
As3 0.00002 -0.00074 -0.00022
As4 -0.00002 0.00071 -0.00026
As5 -0.00122 -0.00023 0.00021
Se1 0.00011 0.00008 -0.00007
Se2 0.00007 0.00038 -0.00005
Se3 0.00003 0.00075 0.00067
Se4 0.00011 0.00000 -0.00047
Se5 0.00000 -0.00047 0.00002
Se6 -0.00010 0.00012 0.00004
Se7 0.00013 0.00041 0.00042
Se8 -0.00005 0.00019 -0.00121
Sb1 -0.00026 -0.00034 0.00025
Sb2 -0.00020 0.00037 0.00079
Sb3 -0.00010 -0.00067 0.00086
Sb4 -0.00004 0.00054 0.00027
Ta1 0.00003 0.00008 -0.00037
Ta2 -0.00009 -0.00036 -0.00111
Ta3 0.00007 0.00064 0.00000
Ta4 -0.00002 -0.00047 -0.00004
Ta5 0.00005 -0.00038 0.00043

N15 moved by -0.00228 0.01483 0.00009; energy -150763.181290
N1 -0.00016 -0.00027 -0.00070
N2 -0.00108 -0.00058 0.00200
N3 0.00096 -0.00144 0.00101
N4 0.00007 -0.00006 0.00002
N5 0.14744 2.04614 0.07154
N6 0.00031 0.00041 0.00051
N7 0.00008 -0.00029 0.00070
N8 0.00069 -0.00036 0.00009
N9 -0.00001 -0.00004 0.00026
N10 -0.00043 0.00070 -0.00078
N11 0.00004 -0.00021 -0.00015
N12 0.00064 0.00048 -0.00050
N13 -0.00046 0.00050 0.00115
N14 -0.00011 -0.00015 0.00000
N15 -0.14748 -2.04874 -0.07508
N16 -0.00117 0.00154 -0.00056
N17 0.00120 0.00059 -0.00209
N18 -0.00007 -0.00024 0.00033
As1 0.00008 -0.00070 0.00043
As2 0.00010 0.00076 -0.00047
As3 -0.00007 -0.00044 -0.00024
As4 -0.00002 0.00079 -0.00028
As5 -0.00035 -0.00028 0.00108
Se1 0.00010 -0.00007 0.00000
Se2 0.00002 0.00251 0.00199
Se3 0.00003 0.00079 0.00075
Se4 0.00011 -0.00002 -0.00036
Se5 0.00000 -0.00044 0.00011
Se6 -0.00011 0.00011 0.00013
Se7 0.00013 0.00042 0.00045
Se8 0.00003 0.00032 -0.00118
Sb1 -0.00028 -0.00113 0.00023
Sb2 -0.00020 0.00056 0.00065
Sb3 -0.00008 -0.00072 0.00088
Sb4 -0.00001 0.00024 0.00003
Ta1 0.00003 0.00009 -0.00042
Ta2 -0.00009 -0.00048 -0.00132
Ta3 0.00007 0.00055 -0.00022
Ta4 -0.00002 -0.00051 -0.00030
Ta5 0.00005 -0.00039 0.00034

N15 moved by 0.00228 -0.01483 -0.00009; energy -150763.180215
N1 -0.00017 -0.00073 -0.00055
N2 -0.00112 -0.00055 0.00209
N3 0.00077 -0.00123 0.00037
N4 0.00007 -0.00008 -0.00024
N5 -0.17759 -2.26909 -0.08129
N6 0.00041 0.00079 0.00047
N7 0.00008 -0.00057 0.00040
N8 -0.00035 0.00049 -0.00051
N9 -0.00001 -0.00010 -0.00009
N10 0.00040 -0.00024 0.00025
N11 0.00013 -0.00027 -0.00022
N12 0.00002 -0.00109 -0.00039
N13 -0.00034 0.00022 0.00052
N14 -0.00019 -0.00010 0.00009
N15 0.17763 2.27147 0.08436
N16 -0.00084 0.00124 -0.00080
N17 0.00124 0.00057 -0.00214
N18 -0.00007 -0.00021 0.00009
As1 0.00009 -0.00042 0.00039
As2 0.00006 0.00038 -0.00061
As3 -0.00013 -0.00095 -0.00027
As4 -0.00003 0.00065 -0.00025
As5 0.00020 -0.00025 -0.00071
Se1 0.00011 0.00020 -0.00012
Se2 -0.00016 -0.00154 -0.00185
Se3 0.00003 0.00073 0.00060
Se4 0.00011 0.00002 -0.00056
Se5 -0.00001 -0.00049 -0.00005
Se6 -0.00011 0.00012 -0.00005
Se7 0.00013 0.00041 0.00040
Se8 0.00009 0.00014 -0.00128
Sb1 -0.00025 0.00033 0.00019
Sb2 -0.00020 0.00020 0.00091
Sb3 -0.00007 -0.00064 0.00084
Sb4 0.00002 0.00082 0.00047
Ta1 0.00004 0.00007 -0.00034
Ta2 -0.00009 -0.00026 -0.00094
Ta3 0.00007 0.00071 0.00019
Ta4 -0.00002 -0.00044 0.00016
Ta5 0.00005 -0.00037 0.00050

N15 moved by -0.00101 -0.00171 0.01487; energy -150763.196432
N1 -0.00028 -0.00049 -0.00072
N2 -0.00110 -0.00059 0.00203
N3 0.00039 -0.00060 0.00280
N4 0.00007 -0.00009 -0.00013
N5 -0.01264 -0.16726 -0.00705
N6 0.00046 0.00065 0.00056
N7 0.00008 -0.00044 0.00053
N8 0.00020 0.00013 -0.00006
N9 -0.00001 -0.00009 0.00010
N10 -0.00004 -0.00007 -0.00032
N11 0.00012 -0.00023 -0.00024
N12 0.00013 -0.00003 -0.00028
N13 -0.00019 0.00017 0.00074
N14 -0.00018 -0.00014 0.00010
N15 0.01353 0.16730 0.00250
N16 -0.00098 0.00138 -0.00040
N17 0.00122 0.00061 -0.00210
N18 -0.00007 -0.00018 0.00015
As1 0.00009 -0.00034 0.00039
As2 0.00008 0.00037 -0.00056
As3 -0.00006 -0.00035 -0.00014
As4 -0.00003 0.00062 -0.00017
As5 -0.00041 -0.00087 0.00176
Se1 0.00010 0.00004 -0.00007
Se2 -0.00015 -0.00008 -0.00014
Se3 0.00003 0.00074 0.00072
Se4 0.00011 -0.00002 -0.00046
Se5 -0.00001 -0.00046 -0.00002
Se6 -0.00011 0.00017 0.00003
Se7 0.00013 0.00043 0.00041
Se8 0.00002 0.00005 -0.00118
Sb1 -0.00025 0.00027 0.00036
Sb2 -0.00020 0.00044 0.00083
Sb3 -0.00008 -0.00067 0.00093
Sb4 -0.00001 0.00010 0.00037
Ta1 0.00003 0.00000 -0.00039
Ta2 -0.00009 -0.00034 -0.00114
Ta3 0.00007 0.00068 -0.00002
Ta4 -0.00002 -0.00047 -0.00006
Ta5 0.00005 -0.00040 0.00041

N15 moved by 0.00101 0.00171 -0.01487; energy -150763.196396
N1 -0.00005 -0.00050 -0.00054
N2 -0.00109 -0.00054 0.00206
N3 0.00132 -0.00204 -0.00129
N4 0.00007 -0.00005 -0.00010
N5 0.01510 0.19588 0.00291
N6 0.00026 0.00054 0.00043
N7 0.00008 -0.00042 0.00056
N8 0.00015 0.00000 -0.00036
N9 0.00000 -0.00005 0.00006
N10 0.00001 0.00051 -0.00017
N11 0.00005 -0.00026 -0.00013
N12 0.00052 -0.00067 -0.00060
N13 -0.00062 0.00056 0.00091
N14 -0.00012 -0.00011 -0.00001
N15 -0.01600 -0.19607 0.00129
N16 -0.00103 0.00141 -0.00093
N17 0.00121 0.00056 -0.00213
N18 -0.00007 -0.00028 0.00026
As1 0.00008 -0.00077 0.00042
As2 0.00009 0.00076 -0.00052
As3 -0.00014 -0.00105 -0.00043
As4 -0.00003 0.00082 -0.00036
As5 0.00029 0.00038 -0.00157
Se1 0.00011 0.00010 -0.00005
Se2 0.00003 0.00097 0.00026
Se3 0.00004 0.00077 0.00063
Se4 0.00011 0.00002 -0.00047
Se5 0.00000 -0.00048 0.00007
Se6 -0.00011 0.00006 0.00005
Se7 0.00013 0.00040 0.00044
Se8 0.00010 0.00041 -0.00129
Sb1 -0.00028 -0.00104 0.00003
Sb2 -0.00020 0.00032 0.00073
Sb3 -0.00006 -0.00069 0.00080
Sb4 0.00003 0.00099 0.00015
Ta1 0.00004 0.00016 -0.00036
Ta2 -0.00009 -0.00039 -0.00111
Ta3 0.00006 0.00059 0.00001
Ta4 -0.00002 -0.00048 -0.00006
Ta5 0.00005 -0.00035 0.00044

N16 moved by 0.01500 0.00000 -0.00004; energy -150763.192689
N1 -0.00014 -0.00048 -0.00061
N2 -0.00088 -0.00051 0.00191
N3 0.51663 -0.77868 0.48273
N4 0.00007 -0.00003 -0.00016
N5 0.00007 0.00027 -0.00005
N6 0.00034 0.00058 0.00048
N7 0.00008 -0.00050 0.00050
N8 0.00077 0.00005 0.00048
N9 0.00022 -0.00007 -0.00004
N10 0.00059 0.00052 -0.00113
N11 0.00006 -0.00028 -0.00014
N12 0.00058 -0.00041 -0.00056
N13 -0.00074 0.00005 0.00118
N14 -0.00012 -0.00010 0.00000
N15 -0.00011 -0.00028 -0.00008
N16 -0.51915 0.77839 -0.48195
N17 0.00116 0.00101 -0.00174
N18 -0.00008 -0.00019 0.00020
As1 0.00009 -0.00053 0.00041
As2 0.00008 0.00054 -0.00054
As3 -0.00010 -0.00074 -0.00034
As4 -0.00003 0.00070 -0.00026
As5 -0.00007 -0.00027 0.00016
Se1 0.00139 0.00028 -0.00130
Se2 -0.00006 0.00040 0.00006
Se3 0.00003 0.00075 0.00065
Se4 0.00011 -0.00005 -0.00047
Se5 0.00000 -0.00048 0.00002
Se6 -0.00011 0.00012 0.00003
Se7 0.00013 0.00042 0.00041
Se8 0.00006 0.00025 -0.00124
Sb1 -0.00027 -0.00032 0.00021
Sb2 -0.00026 0.00026 0.00095
Sb3 -0.00007 -0.00067 0.00090
Sb4 0.00001 0.00054 0.00027
Ta1 0.00003 0.00004 -0.00039
Ta2 -0.00009 -0.00027 -0.00110
Ta3 -0.00026 0.00059 0.00016
Ta4 -0.00002 -0.00051 0.00000
Ta5 0.00006 -0.00044 0.00041

N16 moved by -0.01500 0.00000 0.00004; energy -150763.192759
N1 -0.00019 -0.00053 -0.00065
N2 -0.00132 -0.00062 0.00218
N3 -0.50700 0.80942 -0.50215
N4 0.00007 -0.00011 -0.00008
N5 -0.00005 -0.00019 -0.00007
N6 0.00038 0.00061 0.00050
N7 0.00008 -0.00037 0.00058
N8 -0.00043 0.00008 -0.00092
N9 -0.00025 -0.00008 0.00020
N10 -0.00063 -0.00013 0.00061
N11 0.00011 -0.00020 -0.00024
N12 0.00007 -0.00026 -0.00033
N13 -0.00007 0.00068 0.00048
N14 -0.00018 -0.00015 0.00009
N15 0.00008 0.00008 -0.00007
N16 0.50930 -0.80897 0.50138
N17 0.00129 0.00016 -0.00249
N18 -0.00007 -0.00026 0.00021
As1 0.00009 -0.00057 0.00041
As2 0.00008 0.00058 -0.00054
As3 -0.00010 -0.00066 -0.00019
As4 -0.00003 0.00074 -0.00027
As5 -0.00007 -0.00024 0.00009
Se1 -0.00122 -0.00013 0.00121
Se2 -0.00006 0.00050 0.00004
Se3 0.00004 0.00076 0.00069
Se4 0.00011 0.00005 -0.00046
Se5 -0.00001 -0.00046 0.00003
Se6 -0.00011 0.00011 0.00005
Se7 0.00013 0.00040 0.00043
Se8 0.00006 0.00020 -0.00122
Sb1 -0.00027 -0.00045 0.00018
Sb2 -0.00014 0.00049 0.00061
Sb3 -0.00008 -0.00069 0.00083
Sb4 0.00001 0.00055 0.00026
Ta1 0.00004 0.00012 -0.00036
Ta2 -0.00010 -0.00046 -0.00115
Ta3 0.00041 0.00068 -0.00016
Ta4 -0.00002 -0.00044 -0.00011
Ta5 0.00004 -0.00032 0.00044

N16 moved by -0.00228 0.01483 0.00009; energy -150763.185406
N1 -0.00019 -0.00053 -0.00065
N2 -0.00115 -0.00028 0.00236
N3 -0.90343 1.38792 -0.87777
N4 0.00008 -0.00032 -0.00012
N5 -0.00007 -0.00010 0.00004
N6 0.00039 0.00062 0.00051
N7 0.00008 -0.00020 0.00069
N8 0.00027 0.00074 -0.00046
N9 0.00004 -0.00016 0.00056
N10 0.00020 0.00259 0.00165
N11 0.00016 -0.00025 -0.00029
N12 0.00001 0.00000 -0.00022
N13 -0.00010 0.00033 0.00035
N14 -0.00023 -0.00012 0.00015
N15 0.00010 0.00009 -0.00007
N16 0.90274 -1.39169 0.87448
N17 0.00147 0.00093 -0.00180
N18 -0.00007 -0.00031 0.00012
As1 0.00009 -0.00060 0.00040
As2 0.00008 0.00059 -0.00052
As3 -0.00010 -0.00066 -0.00023
As4 -0.00003 0.00076 -0.00027
As5 -0.00007 -0.00023 0.00007
Se1 0.00013 -0.00054 0.00099
Se2 -0.00006 0.00052 0.00007
Se3 0.00003 0.00080 0.00078
Se4 0.00010 -0.00004 -0.00038
Se5 -0.00001 -0.00040 0.00005
Se6 -0.00011 0.00009 0.00009
Se7 0.00012 0.00040 0.00045
Se8 0.00006 0.00023 -0.00116
Sb1 -0.00027 -0.00049 0.00013
Sb2 -0.00018 0.00082 0.00096
Sb3 -0.00007 -0.00074 0.00075
Sb4 0.00001 0.00056 0.00025
Ta1 0.00003 0.00009 -0.00038
Ta2 -0.00009 -0.00068 -0.00130
Ta3 0.00000 0.00083 -0.00045
Ta4 -0.00002 -0.00022 -0.00024
Ta5 0.00005 -0.00037 0.00048

N16 moved by 0.00228 -0.01483 -0.00009; energy -150763.185860
N1 -0.00014 -0.00047 -0.00061
N2 -0.00105 -0.00085 0.00173
N3 0.82412 -1.30127 0.79303
N4 0.00006 0.00018 -0.00012
N5 0.00008 0.00020 -0.00016
N6 0.00033 0.00058 0.00048
N7 0.00008 -0.00067 0.00039
N8 0.00007 -0.00066 0.00004
N9 -0.00006 0.00002 -0.00041
N10 -0.00023 -0.00219 -0.00222
N11 0.00001 -0.00023 -0.00009
N12 0.00065 -0.00065 -0.00067
N13 -0.00071 0.00037 0.00131
N14 -0.00008 -0.00013 -0.00005
N15 -0.00012 -0.00030 -0.00009
N16 -0.82370 1.30532 -0.78959
N17 0.00096 0.00023 -0.00243
N18 -0.00007 -0.00015 0.00030
As1 0.00009 -0.00051 0.00041
As2 0.00008 0.00054 -0.00055
As3 -0.00010 -0.00075 -0.00030
As4 -0.00003 0.00067 -0.00026
As5 -0.00007 -0.00028 0.00018
Se1 0.00008 0.00068 -0.00119
Se2 -0.00006 0.00037 0.00003
Se3 0.00003 0.00071 0.00057
Se4 0.00012 0.00003 -0.00055
Se5 0.00000 -0.00053 0.00000
Se6 -0.00011 0.00014 -0.00001
Se7 0.00013 0.00043 0.00040
Se8 0.00006 0.00023 -0.00131
Sb1 -0.00027 -0.00029 0.00027
Sb2 -0.00022 -0.00007 0.00062
Sb3 -0.00007 -0.00061 0.00098
Sb4 0.00001 0.00054 0.00028
Ta1 0.00004 0.00007 -0.00037
Ta2 -0.00009 -0.00004 -0.00094
Ta3 0.00014 0.00043 0.00045
Ta4 -0.00002 -0.00073 0.00013
Ta5 0.00005 -0.00039 0.00037

N16 moved by -0.00101 -0.00171 0.01487; energy -150763.192144
N1 -0.00018 -0.00051 -0.00061
N2 -0.00095 -0.00029 0.00215
N3 0.53176 -0.83317 0.53144
N4 0.00007 -0.00027 -0.00023
N5 -0.00001 0.00020 0.00023
N6 0.00037 0.00062 0.00049
N7 0.00008 -0.00038 0.00051
N8 0.00055 -0.00013 -0.00049
N9 -0.00005 -0.00012 0.00042
N10 -0.00097 0.00165 0.00075
N11 0.00013 -0.00028 -0.00024
N12 0.00031 -0.00032 -0.00052
N13 -0.00042 0.00015 0.00099
N14 -0.00019 -0.00009 0.00012
N15 -0.00003 -0.00001 0.00020
N16 -0.53115 0.83132 -0.53573
N17 0.00149 0.00085 -0.00180
N18 -0.00007 -0.00022 0.00005
As1 0.00009 -0.00055 0.00040
As2 0.00008 0.00055 -0.00054
As3 -0.00010 -0.00076 -0.00029
As4 -0.00003 0.00070 -0.00027
As5 -0.00007 -0.00028 0.00020
Se1 -0.00034 -0.00024 0.00246
Se2 -0.00006 0.00040 0.00007
Se3 0.00003 0.00075 0.00066
Se4 0.00011 -0.00004 -0.00051
Se5 -0.00001 -0.00046 0.00002
Se6 -0.00011 0.00012 0.00002
Se7 0.00013 0.00041 0.00040
Se8 0.00006 0.00024 -0.00129
Sb1 -0.00027 -0.00034 0.00019
Sb2 -0.00021 0.00080 0.00064
Sb3 -0.00007 -0.00063 0.00089
Sb4 0.00001 0.00057 0.00027
Ta1 0.00003 0.00007 -0.00037
Ta2 -0.00009 -0.00046 -0.00112
Ta3 0.00004 0.00078 -0.00006
Ta4 -0.00002 -0.00023 0.00004
Ta5 0.00006 -0.00040 0.00050

N16 moved by 0.00101 0.00171 -0.01487; energy -150763.192179
N1 -0.00016 -0.00049 -0.00065
N2 -0.00123 -0.00083 0.00193
N3 -0.55904 0.86896 -0.52513
N4 0.00007 0.00014 -0.00002
N5 0.00003 -0.00010 -0.00037
N6 0.00035 0.00058 0.00049
N7 0.00008 -0.00050 0.00056
N8 -0.00020 0.00026 0.00010
N9 0.00003 -0.00002 -0.00028
N10 0.00097 -0.00123 -0.00130
N11 0.00003 -0.00020 -0.00013
N12 0.00035 -0.00034 -0.00037
N13 -0.00040 0.00057 0.00068
N14 -0.00010 -0.00017 -0.00003
N15 0.00001 -0.00022 -0.00035
N16 0.55812 -0.86695 0.52943
N17 0.00095 0.00034 -0.00241
N18 -0.00007 -0.00023 0.00037
As1 0.00009 -0.00056 0.00041
As2 0.00008 0.00058 -0.00053
As3 -0.00010 -0.00064 -0.00024
As4 -0.00003 0.00074 -0.00026
As5 -0.00007 -0.00023 0.00005
Se1 0.00055 0.00041 -0.00256
Se2 -0.00006 0.00049 0.00003
Se3 0.00003 0.00076 0.00069
Se4 0.00011 0.00004 -0.00043
Se5 0.00000 -0.00048 0.00002
Se6 -0.00011 0.00011 0.00006
Se7 0.00013 0.00042 0.00044
Se8 0.00006 0.00022 -0.00118
Sb1 -0.00027 -0.00042 0.00022
Sb2 -0.00020 -0.00008 0.00093
Sb3 -0.00007 -0.00071 0.00085
Sb4 0.00001 0.00052 0.00025
Ta1 0.00004 0.00010 -0.00038
Ta2 -0.00009 -0.00024 -0.00111
Ta3 0.00009 0.00048 0.00007
Ta4 -0.00002 -0.00073 -0.00014
Ta5 0.00005 -0.00036 0.00035

N17 moved by 0.01500 0.00000 -0.00004; energy -150763.193356
N1 -0.00015 -0.00048 -0.00062
N2 0.42867 0.24845 -0.81971
N3 0.00133 -0.00077 0.00099
N4 0.00007 0.00003 -0.00001
N5 0.00001 0.00008 -0.00006
N6 0.00035 0.00058 0.00049
N7 0.00009 -0.00016 0.00040
N8 0.00017 0.00008 -0.00019
N9 0.00005 0.00015 0.00022
N10 -0.00001 0.00022 -0.00027
N11 0.00050 -0.00027 0.00014
N12 0.00024 -0.00020 -0.00032
N13 -0.00036 0.00016 0.00099
N14 0.00027 0.00056 -0.00027
N15 -0.00001 -0.00013 -0.00007
N16 -0.00107 0.00163 -0.00038
N17 -0.42940 -0.24922 0.81921
N18 -0.00007 -0.00017 0.00043
As1 0.00008 -0.00054 0.00040
As2 0.00008 0.00054 -0.00054
As3 -0.00010 -0.00071 -0.00029
As4 0.00001 0.00075 -0.00025
As5 -0.00007 -0.00025 0.00014
Se1 0.00032 0.00020 -0.00024
Se2 -0.00006 0.00044 0.00005
Se3 0.00003 0.00081 0.00070
Se4 -0.00012 -0.00043 -0.00076
Se5 -0.00003 -0.00050 0.00000
Se6 -0.00011 0.00008 0.00007
Se7 -0.00013 0.00011 0.00015
Se8 0.00006 0.00023 -0.00122
Sb1 -0.00027 -0.00037 0.00020
Sb2 -0.00022 0.00043 0.00095
Sb3 -0.00007 -0.00067 0.00083
Sb4 0.00001 0.00053 0.00025
Ta1 -0.00002 0.00041 -0.00057
Ta2 -0.00008 -0.00062 -0.00094
Ta3 -0.00005 0.00011 -0.00005
Ta4 -0.00002 -0.00061 -0.00021
Ta5 0.00010 -0.00053 0.00037

N17 moved by -0.01500 0.00000 0.00004; energy -150763.193383
N1 -0.00018 -0.00052 -0.00063
N2 -0.41825 -0.25803 0.85180
N3 0.00039 -0.00192 0.00038
N4 0.00007 -0.00017 -0.00022
N5 0.00001 0.00002 -0.00007
N6 0.00037 0.00061 0.00050
N7 0.00007 -0.00070 0.00068
N8 0.00017 0.00006 -0.00023
N9 -0.00006 -0.00030 -0.00006
N10 -0.00001 0.00023 -0.00023
N11 -0.00034 -0.00018 -0.00054
N12 0.00041 -0.00046 -0.00057
N13 -0.00044 0.00055 0.00067
N14 -0.00058 -0.00081 0.00036
N15 -0.00001 -0.00009 -0.00008
N16 -0.00093 0.00114 -0.00097
N17 0.41925 0.25884 -0.85141
N18 -0.00007 -0.00028 -0.00002
As1 0.00009 -0.00057 0.00041
As2 0.00008 0.00058 -0.00054
As3 -0.00010 -0.00070 -0.00024
As4 -0.00006 0.00068 -0.00028
As5 -0.00007 -0.00026 0.00010
Se1 -0.00010 -0.00004 0.00010
Se2 -0.00006 0.00046 0.00005
Se3 0.00003 0.00071 0.00065
Se4 0.00033 0.00041 -0.00019
Se5 0.00003 -0.00044 0.00005
Se6 -0.00011 0.00015 0.00001
Se7 0.00039 0.00071 0.00069
Se8 0.00006 0.00022 -0.00125
Sb1 -0.00027 -0.00040 0.00020
Sb2 -0.00018 0.00032 0.00062
Sb3 -0.00007 -0.00068 0.00090
Sb4 0.00001 0.00056 0.00027
Ta1 0.00009 -0.00025 -0.00018
Ta2 -0.00011 -0.00011 -0.00130
Ta3 0.00019 0.00115 0.00004
Ta4 -0.00002 -0.00034 0.00009
Ta5 0.00001 -0.00023 0.00048

N17 moved by -0.00228 0.01483 0.00009; energy -150763.195920
N1 -0.00018 -0.00048 -0.00064
N2 0.18180 0.11466 -0.36164
N3 0.00104 -0.00019 0.00184
N4 0.00006 -0.00009 -0.00001
N5 0.00001 0.00002 -0.00009
N6 0.00037 0.00058 0.00053
N7 0.00007 -0.00023 0.00076
N8 0.00020 0.00006 -0.00019
N9 -0.00005 0.00002 0.00031
N10 -0.00004 0.00024 -0.00026
N11 -0.00024 0.00098 -0.00001
N12 0.00037 -0.00022 -0.00058
N13 -0.00041 0.00024 0.00090
N14 0.00093 0.00143 -0.00109
N15 -0.00001 -0.00009 -0.00005
N16 -0.00059 0.00176 -0.00041
N17 -0.18231 -0.12091 0.36139
N18 -0.00010 -0.00011 0.00044
As1 0.00009 -0.00055 0.00040
As2 0.00008 0.00056 -0.00054
As3 -0.00010 -0.00069 -0.00027
As4 -0.00004 0.00076 -0.00026
As5 -0.00007 -0.00025 0.00012
Se1 -0.00053 0.00091 -0.00041
Se2 -0.00006 0.00045 0.00003
Se3 0.00003 0.00080 0.00073
Se4 -0.00018 0.00099 0.00033
Se5 0.00000 -0.00046 -0.00002
Se6 -0.00011 0.00008 0.00008
Se7 0.00020 0.00010 0.00004
Se8 0.00006 0.00022 -0.00121
Sb1 -0.00027 -0.00039 0.00023
Sb2 -0.00028 0.00060 0.00059
Sb3 -0.00007 -0.00069 0.00081
Sb4 0.00001 0.00053 0.00025
Ta1 0.00013 0.00057 -0.00053
Ta2 -0.00010 -0.00078 -0.00127
Ta3 0.00019 0.00063 -0.00049
Ta4 -0.00002 -0.00057 -0.00025
Ta5 0.00015 -0.00056 0.00046

N17 moved by 0.00228 -0.01483 -0.00009; energy -150763.195985
N1 -0.00015 -0.00052 -0.00061
N2 -0.17747 -0.09967 0.34941
N3 0.00070 -0.00253 -0.00049
N4 0.00008 -0.00005 -0.00022
N5 0.00001 0.00007 -0.00003
N6 0.00035 0.00062 0.00046
N7 0.00009 -0.00063 0.00031
N8 0.00014 0.00007 -0.00023
N9 0.00003 -0.00015 -0.00015
N10 0.00002 0.00021 -0.00024
N11 0.00041 -0.00143 -0.00038
N12 0.00027 -0.00043 -0.00030
N13 -0.00038 0.00047 0.00076
N14 -0.00119 -0.00160 0.00115
N15 -0.00001 -0.00012 -0.00010
N16 -0.00145 0.00100 -0.00098
N17 0.17822 0.10589 -0.34926
N18 -0.00004 -0.00034 0.00000
As1 0.00009 -0.00056 0.00041
As2 0.00008 0.00057 -0.00053
As3 -0.00010 -0.00071 -0.00026
As4 -0.00001 0.00068 -0.00027
As5 -0.00007 -0.00026 0.00012
Se1 0.00076 -0.00077 0.00029
Se2 -0.00006 0.00045 0.00006
Se3 0.00003 0.00071 0.00062
Se4 0.00039 -0.00094 -0.00123
Se5 -0.00001 -0.00048 0.00007
Se6 -0.00011 0.00015 0.00001
Se7 0.00005 0.00072 0.00078
Se8 0.00006 0.00023 -0.00126
Sb1 -0.00027 -0.00038 0.00017
Sb2 -0.00012 0.00014 0.00099
Sb3 -0.00007 -0.00067 0.00091
Sb4 0.00001 0.00056 0.00027
Ta1 -0.00006 -0.00039 -0.00024
Ta2 -0.00008 0.00005 -0.00096
Ta3 -0.00006 0.00061 0.00048
Ta4 -0.00001 -0.00040 0.00012
Ta5 -0.00004 -0.00021 0.00039

N17 moved by -0.00101 -0.00171 0.01487; energy -150763.182195
N1 -0.00017 -0.00049 -0.00065
N2 -0.93572 -0.55844 1.82918
N3 0.00116 -0.00047 0.00123
N4 0.00008 -0.00012 -0.00021
N5 0.00001 0.00001 -0.00008
N6 0.00036 0.00060 0.00050
N7 0.00008 -0.00065 0.00066
N8 0.00017 0.00005 -0.00025
N9 -0.00006 -0.00028 -0.00005
N10 -0.00001 0.00024 -0.00022
N11 -0.00009 -0.00057 0.00017
N12 0.00018 -0.00014 -0.00039
N13 -0.00026 0.00009 0.00124
N14 -0.00013 -0.00064 -0.00015
N15 -0.00001 -0.00009 -0.00006
N16 -0.00067 0.00169 -0.00036
N17 0.93505 0.55861 -1.83323
N18 -0.00007 -0.00031 0.00003
As1 0.00009 -0.00059 0.00041
As2 0.00008 0.00059 -0.00052
As3 -0.00010 -0.00068 -0.00031
As4 -0.00002 0.00069 -0.00026
As5 -0.00007 -0.00025 0.00006
Se1 0.00018 -0.00207 0.00087
Se2 -0.00006 0.00049 0.00007
Se3 0.00004 0.00072 0.00071
Se4 0.00018 0.00093 0.00049
Se5 0.00002 -0.00042 0.00015
Se6 -0.00011 0.00013 0.00004
Se7 0.00041 0.00080 0.00155
Se8 0.00006 0.00025 -0.00117
Sb1 -0.00027 -0.00042 0.00015
Sb2 -0.00025 0.00082 0.00076
Sb3 -0.00007 -0.00074 0.00083
Sb4 0.00001 0.00055 0.00026
Ta1 -0.00004 -0.00037 -0.00017
Ta2 -0.00008 0.00001 -0.00131
Ta3 0.00015 0.00105 -0.00015
Ta4 -0.00001 -0.00040 0.00001
Ta5 0.00000 -0.00024 0.00018

N17 moved by 0.00101 0.00171 -0.01487; energy -150763.183102
N1 -0.00017 -0.00052 -0.00061
N2 0.83089 0.49980 -1.66873
N3 0.00056 -0.00219 0.00015
N4 0.00006 -0.00003 -0.00003
N5 0.00001 0.00008 -0.00004
N6 0.00036 0.00060 0.00048
N7 0.00008 -0.00021 0.00044
N8 0.00017 0.00009 -0.00018
N9 0.00005 0.00014 0.00021
N10 -0.00001 0.00021 -0.00029
N11 0.00026 0.00008 -0.00055
N12 0.00048 -0.00052 -0.00050
N13 -0.00055 0.00064 0.00038
N14 -0.00017 0.00040 0.00024
N15 -0.00001 -0.00013 -0.00009
N16 -0.00133 0.00107 -0.00099
N17 -0.82991 -0.49993 1.67275
N18 -0.00007 -0.00015 0.00038
As1 0.00008 -0.00052 0.00041
As2 0.00008 0.00054 -0.00056
As3 -0.00010 -0.00073 -0.00022
As4 -0.00003 0.00074 -0.00027
As5 -0.00007 -0.00027 0.00019
Se1 0.00002 0.00229 -0.00103
Se2 -0.00006 0.00041 0.00003
Se3 0.00003 0.00079 0.00064
Se4 0.00004 -0.00097 -0.00147
Se5 -0.00003 -0.00052 -0.00010
Se6 -0.00011 0.00010 0.00005
Se7 -0.00017 0.00001 -0.00075
Se8 0.00006 0.00020 -0.00130
Sb1 -0.00027 -0.00035 0.00026
Sb2 -0.00016 -0.00008 0.00079
Sb3 -0.00007 -0.00061 0.00090
Sb4 0.00001 0.00055 0.00026
Ta1 0.00010 0.00055 -0.00058
Ta2 -0.00011 -0.00076 -0.00094
Ta3 -0.00001 0.00022 0.00013
Ta4 -0.00002 -0.00054 -0.00013
Ta5 0.00011 -0.00052 0.00069

N18 moved by 0.01500 0.00000 -0.00004; energy -150763.195404
N1 -0.00016 -0.00050 -0.00063
N2 -0.00105 -0.00055 0.00206
N3 0.00086 -0.00133 0.00070
N4 0.03603 0.00029 -0.00019
N5 0.00001 0.00005 -0.00006
N6 0.00036 0.00060 0.00049
N7 -0.00044 -0.00041 0.00058
N8 0.00017 0.00004 -0.00023
N9 0.00545 -0.00015 0.00033
N10 -0.00002 0.00025 -0.00025
N11 0.00009 -0.00024 -0.00019
N12 0.00033 -0.00033 -0.00044
N13 -0.00040 0.00036 0.00083
N14 -0.00016 -0.00013 0.00005
N15 -0.00001 -0.00011 -0.00007
N16 -0.00101 0.00139 -0.00068
N17 0.00122 0.00055 -0.00212
N18 -0.15566 -0.00131 0.00323
As1 0.00316 -0.00056 0.00045
As2 0.00006 0.00056 -0.00055
As3 -0.00013 -0.00070 -0.00027
As4 0.00010 0.00073 -0.00025
As5 -0.00005 -0.00025 0.00013
Se1 0.00246 0.00004 -0.00003
Se2 0.00010 0.00045 0.00005
Se3 -0.00045 0.00069 0.00063
Se4 0.00006 -0.00009 -0.00042
Se5 -0.00078 -0.00043 0.00002
Se6 0.00551 0.00017 0.00015
Se7 -0.00526 0.00047 0.00045
Se8 -0.00034 0.00023 -0.00123
Sb1 0.00013 -0.00039 0.00019
Sb2 0.00414 0.00064 0.00064
Sb3 0.00015 -0.00067 0.00086
Sb4 0.00001 0.00054 0.00025
Ta1 0.02227 0.00007 -0.00047
Ta2 0.00113 -0.00031 -0.00111
Ta3 0.00797 0.00047 -0.00018
Ta4 0.01385 0.00008 -0.00015
Ta5 0.06032 -0.00025 -0.00251

N18 moved by -0.01500 0.00000 0.00004; energy -150763.195402
N1 -0.00017 -0.00050 -0.00063
N2 -0.00114 -0.00058 0.00204
N3 0.00086 -0.00133 0.00069
N4 -0.03588 0.00049 -0.00002
N5 0.00000 0.00005 -0.00006
N6 0.00036 0.00060 0.00050
N7 0.00060 -0.00041 0.00057
N8 0.00017 0.00010 -0.00019
N9 -0.00546 -0.00009 0.00030
N10 0.00000 0.00020 -0.00026
N11 0.00008 -0.00025 -0.00018
N12 0.00032 -0.00033 -0.00044
N13 -0.00040 0.00036 0.00083
N14 -0.00014 -0.00012 0.00004
N15 -0.00001 -0.00011 -0.00007
N16 -0.00100 0.00138 -0.00068
N17 0.00122 0.00061 -0.00211
N18 0.15552 -0.00100 0.00229
As1 -0.00299 -0.00055 0.00046
As2 0.00010 0.00056 -0.00055
As3 -0.00007 -0.00070 -0.00027
As4 -0.00015 0.00076 -0.00027
As5 -0.00010 -0.00026 0.00012
Se1 -0.00225 0.00008 -0.00002
Se2 -0.00023 0.00045 0.00005
Se3 0.00052 0.00067 0.00061
Se4 0.00016 -0.00010 -0.00038
Se5 0.00077 -0.00046 0.00001
Se6 -0.00572 0.00014 0.00013
Se7 0.00551 0.00046 0.00042
Se8 0.00046 0.00024 -0.00123
Sb1 -0.00067 -0.00039 0.00020
Sb2 -0.00454 0.00060 0.00069
Sb3 -0.00030 -0.00068 0.00089
Sb4 0.00001 0.00055 0.00026
Ta1 -0.02220 -0.00019 -0.00034
Ta2 -0.00131 -0.00032 -0.00111
Ta3 -0.00783 0.00048 -0.00006
Ta4 -0.01388 -0.00004 -0.00008
Ta5 -0.06021 -0.00041 -0.00208

N18 moved by -0.00228 0.01483 0.00009; energy -150763.193862
N1 -0.00015 -0.00053 -0.00061
N2 -0.00120 -0.00061 0.00221
N3 0.00083 -0.00127 0.00069
N4 -0.00572 0.02789 -0.01407
N5 0.00001 0.00006 -0.00011
N6 0.00035 0.00063 0.00046
N7 0.00016 0.00401 0.00057
N8 0.00020 -0.00007 -0.00028
N9 -0.00089 0.01029 -0.00742
N10 -0.00002 0.00032 -0.00023
N11 -0.00006 0.00005 -0.00012
N12 0.00032 -0.00036 -0.00040
N13 -0.00040 0.00038 0.00082
N14 0.00001 -0.00045 0.00029
N15 -0.00001 -0.00012 -0.00003
N16 -0.00096 0.00131 -0.00068
N17 0.00128 0.00071 -0.00218
N18 0.02354 -0.36610 -0.05878
As1 -0.00038 -0.00137 0.00218
As2 0.00008 0.00169 -0.00110
As3 -0.00009 -0.00056 0.00004
As4 -0.00011 0.00845 -0.01902
As5 -0.00007 0.00019 0.00036
Se1 -0.00023 -0.00052 -0.00207
Se2 -0.00009 0.00069 -0.00032
Se3 0.00015 0.01594 0.01563
Se4 0.00015 0.00114 0.02770
Se5 0.00006 0.00577 -0.00612
Se6 -0.00091 0.00039 0.01293
Se7 0.00094 0.00551 0.00377
Se8 0.00013 0.00026 0.00004
Sb1 -0.00033 -0.00150 0.00054
Sb2 -0.00091 0.00587 -0.00778
Sb3 -0.00011 -0.00048 -0.00341
Sb4 0.00001 0.00020 -0.00033
Ta1 -0.00323 0.11610 0.00790
Ta2 -0.00030 -0.01124 0.00113
Ta3 -0.00114 -0.00109 0.00534
Ta4 -0.00179 0.12131 0.03694
Ta5 -0.00910 0.05704 0.00554

N18 moved by 0.00228 -0.01483 -0.00009; energy -150763.193789
N1 -0.00018 -0.00048 -0.00065
N2 -0.00100 -0.00052 0.00188
N3 0.00090 -0.00138 0.00070
N4 0.00543 -0.02715 0.01296
N5 0.00001 0.00003 -0.00002
N6 0.00037 0.00057 0.00053
N7 -0.00001 -0.00474 0.00052
N8 0.00014 0.00021 -0.00014
N9 0.00081 -0.01014 0.00738
N10 0.00000 0.00012 -0.00027
N11 0.00023 -0.00053 -0.00027
N12 0.00033 -0.00030 -0.00049
N13 -0.00041 0.00034 0.00083
N14 -0.00031 0.00020 -0.00019
N15 -0.00001 -0.00009 -0.00012
N16 -0.00104 0.00146 -0.00068
N17 0.00117 0.00045 -0.00206
N18 -0.02314 0.36533 0.05472
As1 0.00057 0.00019 -0.00132
As2 0.00008 -0.00058 0.00002
As3 -0.00011 -0.00086 -0.00059
As4 0.00006 -0.00708 0.01914
As5 -0.00007 -0.00069 -0.00001
Se1 0.00046 0.00054 0.00193
Se2 -0.00004 0.00022 0.00043
Se3 -0.00010 -0.01375 -0.01367
Se4 -0.00001 -0.00094 -0.02897
Se5 -0.00009 -0.00701 0.00639
Se6 0.00073 -0.00031 -0.01277
Se7 -0.00072 -0.00474 -0.00318
Se8 -0.00001 0.00021 -0.00239
Sb1 -0.00020 0.00071 -0.00016
Sb2 0.00053 -0.00522 0.00948
Sb3 -0.00003 -0.00080 0.00473
Sb4 0.00001 0.00084 0.00081
Ta1 0.00324 -0.12643 -0.00869
Ta2 0.00009 0.01026 -0.00314
Ta3 0.00128 0.00210 -0.00511
Ta4 0.00214 -0.11279 -0.03229
Ta5 0.00890 -0.05729 -0.00529

N18 moved by -0.00101 -0.00171 0.01487; energy -150763.195270
N1 -0.00012 -0.00042 -0.00060
N2 -0.00135 -0.00058 0.00237
N3 0.00088 -0.00126 0.00077
N4 -0.00246 -0.00671 -0.01496
N5 0.00000 -0.00007 0.00003
N6 0.00031 0.00050 0.00052
N7 0.00010 -0.00024 -0.00062
N8 0.00009 0.00024 -0.00017
N9 -0.00044 0.01137 -0.01461
N10 0.00007 0.00008 -0.00021
N11 -0.00005 -0.00010 0.00003
N12 0.00030 -0.00035 -0.00039
N13 -0.00039 0.00039 0.00080
N14 -0.00001 -0.00032 0.00006
N15 0.00000 0.00002 -0.00012
N16 -0.00101 0.00131 -0.00085
N17 0.00144 0.00082 -0.00224
N18 0.01004 -0.01414 -0.17636
As1 -0.00013 0.00007 -0.00091
As2 0.00008 0.00026 -0.00031
As3 -0.00009 -0.00115 -0.00029
As4 0.00004 -0.00488 0.01648
As5 -0.00007 0.00048 0.00173
Se1 -0.00009 -0.00360 -0.00217
Se2 -0.00008 0.00069 0.00026
Se3 0.00008 0.00436 0.00250
Se4 0.00026 0.02585 0.03230
Se5 0.00004 0.00020 -0.00184
Se6 -0.00047 0.00124 0.01505
Se7 0.00050 -0.00239 -0.00194
Se8 0.00009 -0.00033 -0.00090
Sb1 -0.00028 -0.00059 -0.00021
Sb2 -0.00044 -0.00199 0.01174
Sb3 -0.00010 0.00125 -0.00219
Sb4 0.00001 -0.00158 -0.00093
Ta1 -0.00149 0.00610 0.02542
Ta2 -0.00018 -0.00506 -0.00135
Ta3 -0.00045 0.00227 0.01021
Ta4 -0.00088 -0.01001 0.03656
Ta5 -0.00373 -0.00178 0.06734

N18 moved by 0.00101 0.00171 -0.01487; energy -150763.195239
N1 -0.00021 -0.00058 -0.00066
N2 -0.00085 -0.00054 0.00172
N3 0.00085 -0.00140 0.00062
N4 0.00268 0.00602 0.01499
N5 0.00002 0.00016 -0.00015
N6 0.00041 0.00070 0.00047
N7 0.00006 -0.00055 0.00169
N8 0.00025 -0.00011 -0.00025
N9 0.00043 -0.01150 0.01484
N10 -0.00009 0.00038 -0.00029
N11 0.00022 -0.00039 -0.00041
N12 0.00035 -0.00030 -0.00050
N13 -0.00042 0.00033 0.00085
N14 -0.00029 0.00007 0.00004
N15 -0.00002 -0.00023 -0.00003
N16 -0.00099 0.00147 -0.00050
N17 0.00100 0.00033 -0.00200
N18 -0.01093 0.01314 0.17922
As1 0.00030 -0.00119 0.00186
As2 0.00008 0.00086 -0.00079
As3 -0.00011 -0.00025 -0.00024
As4 -0.00010 0.00614 -0.01711
As5 -0.00007 -0.00100 -0.00148
Se1 0.00031 0.00382 0.00207
Se2 -0.00005 0.00021 -0.00016
Se3 -0.00001 -0.00284 -0.00116
Se4 -0.00005 -0.02636 -0.03359
Se5 -0.00005 -0.00118 0.00186
Se6 0.00023 -0.00086 -0.01456
Se7 -0.00023 0.00330 0.00287
Se8 0.00003 0.00080 -0.00156
Sb1 -0.00026 -0.00018 0.00062
Sb2 0.00004 0.00294 -0.01026
Sb3 -0.00005 -0.00260 0.00391
Sb4 0.00001 0.00268 0.00143
Ta1 0.00150 -0.00540 -0.02599
Ta2 0.00000 0.00427 -0.00087
Ta3 0.00061 -0.00101 -0.01046
Ta4 0.00085 0.00943 -0.03675
Ta5 0.00454 0.00142 -0.06924

As1 moved by 0.01500 0.00000 -0.00004; energy -150763.195716
N1 -0.00019 -0.00052 -0.00063
N2 -0.00109 -0.00057 0.00204
N3 0.00086 -0.00133 0.00069
N4 0.00025 -0.00007 -0.00013
N5 -0.00001 0.00005 -0.00007
N6 0.00037 0.00061 0.00051
N7 0.00050 -0.00040 0.00057
N8 0.00017 0.00007 -0.00021
N9 0.00016 -0.00006 0.00008
N10 -0.00001 0.00023 -0.00025
N11 0.00009 -0.00024 -0.00019
N12 0.00033 -0.00033 -0.00044
N13 -0.00040 0.00036 0.00083
N14 -0.00016 -0.00013 0.00005
N15 -0.00001 -0.00011 -0.00007
N16 -0.00100 0.00139 -0.00068
N17 0.00122 0.00058 -0.00212
N18 0.00301 -0.00025 0.00019
As1 -0.11387 -0.00252 -0.00060
As2 0.10009 0.00263 0.00035
As3 -0.00030 -0.00070 -0.00029
As4 0.00486 0.00068 -0.00003
As5 0.00007 -0.00026 0.00012
Se1 0.00031 0.00007 -0.00007
Se2 -0.00189 0.00044 0.00004
Se3 0.00005 0.00075 0.00066
Se4 -0.00021 0.00000 -0.00046
Se5 0.00422 -0.00049 -0.00007
Se6 0.00235 0.00010 0.00002
Se7 -0.00074 0.00041 0.00044
Se8 0.00042 0.00022 -0.00123
Sb1 0.00004 -0.00039 0.00020
Sb2 -0.00029 0.00038 0.00079
Sb3 0.00001 -0.00068 0.00089
Sb4 0.00006 0.00054 0.00026
Ta1 0.00208 0.00013 -0.00047
Ta2 -0.00105 -0.00042 -0.00110
Ta3 0.00025 0.00061 -0.00001
Ta4 -0.00013 -0.00048 -0.00004
Ta5 -0.00037 -0.00039 0.00044

As1 moved by -0.01500 0.00000 0.00004; energy -150763.195717
N1 -0.00014 -0.00048 -0.00062
N2 -0.00111 -0.00057 0.00205
N3 0.00086 -0.00133 0.00069
N4 -0.00011 -0.00006 -0.00012
N5 0.00003 0.00004 -0.00006
N6 0.00035 0.00059 0.00048
N7 -0.00034 -0.00041 0.00057
N8 0.00017 0.00007 -0.00021
N9 -0.00017 -0.00005 0.00007
N10 -0.00001 0.00023 -0.00025
N11 0.00008 -0.00024 -0.00019
N12 0.00033 -0.00033 -0.00044
N13 -0.00040 0.00036 0.00083
N14 -0.00014 -0.00013 0.00005
N15 -0.00002 -0.00010 -0.00008
N16 -0.00100 0.00139 -0.00068
N17 0.00122 0.00058 -0.00212
N18 -0.00315 -0.00022 0.00020
As1 0.11404 -0.00252 -0.00128
As2 -0.09992 0.00257 0.00094
As3 0.00010 -0.00071 -0.00027
As4 -0.00491 0.00065 -0.00004
As5 -0.00021 -0.00025 0.00012
Se1 -0.00010 0.00008 -0.00006
Se2 0.00176 0.00044 0.00004
Se3 0.00002 0.00077 0.00068
Se4 0.00043 0.00000 -0.00047
Se5 -0.00423 -0.00044 0.00006
Se6 -0.00257 0.00012 0.00005
Se7 0.00100 0.00041 0.00041
Se8 -0.00030 0.00023 -0.00122
Sb1 -0.00057 -0.00041 0.00021
Sb2 -0.00011 0.00037 0.00079
Sb3 -0.00016 -0.00068 0.00086
Sb4 -0.00004 0.00055 0.00026
Ta1 -0.00201 0.00011 -0.00045
Ta2 0.00087 -0.00039 -0.00112
Ta3 -0.00011 0.00061 -0.00001
Ta4 0.00010 -0.00049 -0.00006
Ta5 0.00047 -0.00039 0.00043

As1 moved by -0.00228 0.01483 0.00009; energy -150763.195331
N1 -0.00014 -0.00055 -0.00050
N2 -0.00111 -0.00058 0.00206
N3 0.00084 -0.00129 0.00069
N4 0.00004 -0.00151 -0.00178
N5 0.00001 0.00018 -0.00030
N6 0.00036 0.00063 0.00038
N7 0.00001 -0.00210 -0.00193
N8 0.00020 0.00005 -0.00017
N9 -0.00003 -0.00109 -0.00058
N10 -0.00003 0.00025 -0.00028
N11 0.00009 -0.00022 -0.00022
N12 0.00039 -0.00040 -0.00044
N13 -0.00047 0.00043 0.00088
N14 -0.00015 -0.00015 0.00007
N15 -0.00002 -0.00024 0.00013
N16 -0.00098 0.00135 -0.00068
N17 0.00124 0.00059 -0.00215
N18 -0.00054 -0.00100 0.00073
As1 0.01798 -0.16294 -0.01265
As2 -0.01562 0.12506 0.04430
As3 -0.00007 -0.00057 -0.00173
As4 -0.00085 0.03621 -0.03414
As5 -0.00009 0.00002 0.00066
Se1 0.00008 -0.00030 -0.00042
Se2 0.00023 -0.00068 -0.00402
Se3 0.00003 0.00144 0.00120
Se4 0.00016 -0.00092 0.00015
Se5 -0.00065 -0.00174 0.00390
Se6 -0.00048 0.00774 -0.00696
Se7 0.00027 0.00153 0.00027
Se8 0.00000 0.00248 -0.00239
Sb1 -0.00031 -0.00921 0.00817
Sb2 -0.00019 0.00072 0.00054
Sb3 -0.00009 0.00274 -0.00029
Sb4 0.00000 0.00018 -0.00055
Ta1 -0.00027 -0.00268 0.00176
Ta2 0.00004 0.00185 0.00120
Ta3 0.00004 0.00214 0.00147
Ta4 0.00001 0.00196 0.00261
Ta5 0.00012 0.00058 0.00105

As1 moved by 0.00228 -0.01483 -0.00009; energy -150763.195382
N1 -0.00019 -0.00045 -0.00075
N2 -0.00109 -0.00055 0.00202
N3 0.00088 -0.00137 0.00070
N4 0.00010 0.00136 0.00150
N5 0.00001 -0.00009 0.00017
N6 0.00036 0.00056 0.00060
N7 0.00015 0.00126 0.00302
N8 0.00015 0.00009 -0.00025
N9 0.00002 0.00096 0.00074
N10 0.00001 0.00020 -0.00023
N11 0.00008 -0.00027 -0.00016
N12 0.00026 -0.00026 -0.00044
N13 -0.00034 0.00029 0.00078
N14 -0.00015 -0.00010 0.00003
N15 -0.00001 0.00004 -0.00027
N16 -0.00102 0.00143 -0.00068
N17 0.00120 0.00057 -0.00209
N18 0.00039 0.00055 -0.00034
As1 -0.01663 0.15934 0.01220
As2 0.01456 -0.12174 -0.04317
As3 -0.00012 -0.00084 0.00125
As4 0.00081 -0.03470 0.03288
As5 -0.00005 -0.00052 -0.00040
Se1 0.00014 0.00044 0.00029
Se2 -0.00035 0.00158 0.00411
Se3 0.00004 0.00014 0.00018
Se4 0.00006 0.00091 -0.00108
Se5 0.00063 0.00083 -0.00387
Se6 0.00028 -0.00717 0.00683
Se7 -0.00002 -0.00071 0.00060
Se8 0.00012 -0.00203 -0.00005
Sb1 -0.00021 0.00841 -0.00788
Sb2 -0.00021 0.00004 0.00103
Sb3 -0.00005 -0.00414 0.00195
Sb4 0.00002 0.00083 0.00103
Ta1 0.00037 0.00285 -0.00250
Ta2 -0.00022 -0.00265 -0.00345
Ta3 0.00010 -0.00089 -0.00148
Ta4 -0.00004 -0.00289 -0.00267
Ta5 -0.00001 -0.00134 -0.00016

As1 moved by -0.00101 -0.00171 0.01487; energy -150763.195536
N1 -0.00026 -0.00069 -0.00063
N2 -0.00109 -0.00055 0.00206
N3 0.00086 -0.00133 0.00070
N4 0.00006 -0.00006 0.00121
N5 0.00001 0.00000 0.00001
N6 0.00049 0.00086 0.00031
N7 0.00004 -0.00154 -0.00031
N8 0.00019 0.00005 -0.00021
N9 -0.00002 -0.00084 0.00032
N10 -0.00003 0.00025 -0.00025
N11 0.00008 -0.00023 -0.00020
N12 0.00034 -0.00036 -0.00047
N13 -0.00042 0.00038 0.00085
N14 -0.00015 -0.00014 0.00007
N15 -0.00001 -0.00007 -0.00011
N16 -0.00100 0.00138 -0.00068
N17 0.00121 0.00058 -0.00211
N18 -0.00028 0.00164 -0.00107
As1 0.00787 0.00481 -0.14005
As2 -0.00695 0.03240 0.04434
As3 -0.00009 -0.00159 0.00133
As4 -0.00018 -0.04380 0.06788
As5 -0.00009 -0.00065 -0.00023
Se1 0.00009 0.00011 0.00000
Se2 0.00008 -0.00123 0.00499
Se3 0.00004 0.00065 0.00062
Se4 0.00013 0.00047 -0.00091
Se5 -0.00029 0.00428 0.00513
Se6 -0.00029 -0.00303 0.00135
Se7 0.00017 -0.00032 0.00046
Se8 0.00005 -0.00075 0.00269
Sb1 -0.00032 0.01178 0.00771
Sb2 -0.00020 0.00047 0.00061
Sb3 -0.00009 -0.00394 -0.00179
Sb4 0.00001 0.00212 0.00092
Ta1 -0.00009 -0.00242 0.00519
Ta2 -0.00002 0.00123 -0.00074
Ta3 0.00005 0.00146 -0.00030
Ta4 -0.00001 0.00015 -0.00068
Ta5 0.00008 -0.00159 0.00202

As1 moved by 0.00101 0.00171 -0.01487; energy -150763.195464
N1 -0.00007 -0.00032 -0.00063
N2 -0.00111 -0.00058 0.00203
N3 0.00086 -0.00133 0.00069
N4 0.00008 -0.00009 -0.00145
N5 0.00001 0.00009 -0.00013
N6 0.00023 0.00034 0.00067
N7 0.00011 0.00067 0.00136
N8 0.00016 0.00008 -0.00021
N9 0.00000 0.00068 -0.00017
N10 0.00000 0.00021 -0.00026
N11 0.00009 -0.00026 -0.00017
N12 0.00031 -0.00030 -0.00042
N13 -0.00038 0.00034 0.00080
N14 -0.00015 -0.00011 0.00003
N15 -0.00001 -0.00014 -0.00004
N16 -0.00100 0.00139 -0.00067
N17 0.00123 0.00059 -0.00212
N18 0.00015 -0.00206 0.00143
As1 -0.00737 -0.00923 0.14566
As2 0.00684 -0.03064 -0.04577
As3 -0.00010 0.00016 -0.00184
As4 0.00006 0.04799 -0.07283
As5 -0.00006 0.00013 0.00048
Se1 0.00012 0.00003 -0.00014
Se2 -0.00021 0.00215 -0.00482
Se3 0.00003 0.00091 0.00077
Se4 0.00009 -0.00048 0.00000
Se5 0.00029 -0.00544 -0.00523
Se6 0.00007 0.00340 -0.00135
Se7 0.00008 0.00119 0.00040
Se8 0.00007 0.00114 -0.00502
Sb1 -0.00023 -0.01249 -0.00706
Sb2 -0.00021 0.00029 0.00096
Sb3 -0.00006 0.00251 0.00342
Sb4 0.00001 -0.00102 -0.00041
Ta1 0.00017 0.00259 -0.00619
Ta2 -0.00016 -0.00196 -0.00148
Ta3 0.00008 -0.00018 0.00030
Ta4 -0.00003 -0.00111 0.00059
Ta5 0.00002 0.00084 -0.00117

As2 moved by 0.01500 0.00000 -0.00004; energy -150763.195682
N1 -0.00007 -0.00042 -0.00061
N2 -0.00110 -0.00057 0.00204
N3 0.00086 -0.00133 0.00069
N4 -0.00002 -0.00007 -0.00012
N5 0.00012 0.00003 -0.00005
N6 0.00033 0.00055 0.00042
N7 0.00017 -0.00043 0.00054
N8 0.00017 0.00007 -0.00021
N9 -0.00006 -0.00007 0.00008
N10 -0.00001 0.00022 -0.00025
N11 0.00008 -0.00024 -0.00019
N12 0.00033 -0.00033 -0.00044
N13 -0.00040 0.00036 0.00083
N14 -0.00015 -0.00013 0.00005
N15 -0.00004 -0.00009 -0.00008
N16 -0.00100 0.00139 -0.00068
N17 0.00122 0.00058 -0.00212
N18 -0.00009 -0.00022 0.00020
As1 0.10008 -0.00256 -0.00109
As2 -0.11866 0.00254 0.00123
As3 -0.00027 -0.00071 -0.00026
As4 0.00297 0.00072 -0.00033
As5 -0.00026 -0.00026 0.00011
Se1 0.00011 0.00007 -0.00006
Se2 0.00749 0.00048 0.00011
Se3 -0.00001 0.00076 0.00068
Se4 0.00025 0.00000 -0.00047
Se5 0.00165 -0.00049 0.00001
Se6 -0.00027 0.00012 0.00004
Se7 0.00010 0.00042 0.00042
Se8 -0.00007 0.00024 -0.00121
Sb1 0.00637 -0.00042 0.00001
Sb2 -0.00021 0.00038 0.00079
Sb3 -0.00018 -0.00068 0.00085
Sb4 0.00043 0.00055 0.00026
Ta1 0.00008 0.00007 -0.00039
Ta2 -0.00050 -0.00036 -0.00112
Ta3 0.00011 0.00063 -0.00001
Ta4 0.00046 -0.00048 -0.00006
Ta5 -0.00002 -0.00038 0.00044

As2 moved by -0.01500 0.00000 0.00004; energy -150763.195679
N1 -0.00026 -0.00058 -0.00064
N2 -0.00110 -0.00057 0.00204
N3 0.00086 -0.00133 0.00069
N4 0.00016 -0.00007 -0.00012
N5 -0.00011 0.00006 -0.00008
N6 0.00039 0.00065 0.00056
N7 -0.00001 -0.00043 0.00054
N8 0.00017 0.00007 -0.00021
N9 0.00005 -0.00007 0.00008
N10 -0.00001 0.00023 -0.00025
N11 0.00008 -0.00024 -0.00019
N12 0.00033 -0.00033 -0.00044
N13 -0.00040 0.00036 0.00083
N14 -0.00015 -0.00013 0.00005
N15 0.00002 -0.00012 -0.00007
N16 -0.00100 0.00139 -0.00068
N17 0.00122 0.00058 -0.00212
N18 -0.00005 -0.00022 0.00020
As1 -0.09992 -0.00256 -0.00055
As2 0.11883 0.00252 0.00052
As3 0.00008 -0.00070 -0.00027
As4 -0.00302 0.00073 -0.00033
As5 0.00012 -0.00025 0.00012
Se1 0.00010 0.00008 -0.00006
Se2 -0.00762 0.00049 0.00008
Se3 0.00008 0.00075 0.00067
Se4 -0.00003 0.00000 -0.00047
Se5 -0.00166 -0.00048 0.00002
Se6 0.00005 0.00013 0.00004
Se7 0.00016 0.00042 0.00042
Se8 0.00019 0.00022 -0.00124
Sb1 -0.00691 -0.00036 0.00007
Sb2 -0.00020 0.00038 0.00079
Sb3 0.00003 -0.00067 0.00086
Sb4 -0.00041 0.00054 0.00026
Ta1 -0.00001 0.00008 -0.00037
Ta2 0.00032 -0.00036 -0.00111
Ta3 0.00003 0.00064 -0.00001
Ta4 -0.00049 -0.00048 -0.00006
Ta5 0.00013 -0.00038 0.00043

As2 moved by -0.00228 0.01483 0.00009; energy -150763.195440
N1 -0.00029 -0.00069 -0.00063
N2 -0.00108 -0.00056 0.00204
N3 0.00088 -0.00135 0.00071
N4 0.00009 0.00045 0.00054
N5 0.00000 -0.00015 0.00022
N6 0.00052 0.00093 0.00024
N7 0.00007 0.00059 0.00180
N8 0.00018 0.00005 -0.00024
N9 0.00000 0.00054 0.00016
N10 -0.00002 0.00025 -0.00023
N11 0.00008 -0.00024 -0.00018
N12 0.00031 -0.00029 -0.00047
N13 -0.00039 0.00032 0.00082
N14 -0.00014 -0.00012 0.00004
N15 -0.00001 0.00008 -0.00025
N16 -0.00102 0.00141 -0.00069
N17 0.00120 0.00058 -0.00210
N18 -0.00007 0.00090 0.00003
As1 -0.01436 0.12176 0.04520
As2 0.01752 -0.15076 -0.01576
As3 -0.00008 -0.00069 -0.00155
As4 -0.00049 -0.00813 0.00401
As5 -0.00004 -0.00118 -0.00005
Se1 0.00011 0.00031 0.00011
Se2 -0.00121 -0.00278 0.01329
Se3 0.00004 0.00060 0.00035
Se4 0.00009 0.00057 -0.00093
Se5 -0.00026 0.00233 0.00168
Se6 -0.00009 0.00037 -0.00219
Se7 0.00013 0.00066 0.00065
Se8 0.00008 -0.00122 -0.00041
Sb1 -0.00144 0.03751 -0.04392
Sb2 -0.00020 0.00005 0.00102
Sb3 -0.00005 -0.00204 0.00225
Sb4 -0.00006 0.00344 0.00119
Ta1 0.00003 0.00004 -0.00229
Ta2 -0.00002 -0.00224 -0.00206
Ta3 0.00006 -0.00023 -0.00075
Ta4 -0.00011 -0.00044 -0.00143
Ta5 0.00006 -0.00067 -0.00019

As2 moved by 0.00228 -0.01483 -0.00009; energy -150763.195402
N1 -0.00004 -0.00031 -0.00062
N2 -0.00111 -0.00057 0.00205
N3 0.00084 -0.00131 0.00068
N4 0.00005 -0.00058 -0.00077
N5 0.00001 0.00024 -0.00034
N6 0.00020 0.00027 0.00075
N7 0.00009 -0.00144 -0.00071
N8 0.00016 0.00008 -0.00018
N9 -0.00001 -0.00069 0.00000
N10 0.00000 0.00020 -0.00027
N11 0.00009 -0.00024 -0.00019
N12 0.00034 -0.00037 -0.00042
N13 -0.00042 0.00040 0.00083
N14 -0.00016 -0.00013 0.00005
N15 -0.00001 -0.00029 0.00010
N16 -0.00098 0.00136 -0.00066
N17 0.00124 0.00059 -0.00214
N18 -0.00007 -0.00136 0.00037
As1 0.01575 -0.12503 -0.04665
As2 -0.01854 0.15381 0.01621
As3 -0.00011 -0.00071 0.00102
As4 0.00041 0.00962 -0.00440
As5 -0.00010 0.00065 0.00030
Se1 0.00011 -0.00016 -0.00024
Se2 0.00107 0.00365 -0.01313
Se3 0.00003 0.00094 0.00102
Se4 0.00013 -0.00056 0.00000
Se5 0.00026 -0.00327 -0.00162
Se6 -0.00012 -0.00012 0.00223
Se7 0.00013 0.00019 0.00018
Se8 0.00004 0.00170 -0.00205
Sb1 0.00089 -0.03813 0.04491
Sb2 -0.00020 0.00070 0.00056
Sb3 -0.00009 0.00069 -0.00056
Sb4 0.00007 -0.00231 -0.00065
Ta1 0.00005 0.00010 0.00152
Ta2 -0.00017 0.00149 -0.00018
Ta3 0.00008 0.00148 0.00072
Ta4 0.00006 -0.00052 0.00131
Ta5 0.00004 -0.00010 0.00103

As2 moved by -0.00101 -0.00171 0.01487; energy -150763.195545
N1 -0.00019 -0.00044 -0.00086
N2 -0.00110 -0.00056 0.00203
N3 0.00087 -0.00134 0.00070
N4 0.00008 -0.00043 -0.00088
N5 -0.00001 0.00003 -0.00004
N6 0.00031 0.00047 0.00090
N7 0.00008 0.00002 0.00079
N8 0.00015 0.00010 -0.00022
N9 0.00000 0.00029 -0.00015
N10 0.00001 0.00019 -0.00025
N11 0.00008 -0.00026 -0.00016
N12 0.00030 -0.00030 -0.00043
N13 -0.00038 0.00034 0.00080
N14 -0.00015 -0.00012 0.00001
N15 0.00000 -0.00005 -0.00007
N16 -0.00100 0.00140 -0.00068
N17 0.00123 0.00058 -0.00210
N18 -0.00007 -0.00093 0.00041
As1 -0.00670 0.02846 0.04545
As2 0.00789 0.00436 -0.13717
As3 -0.00007 -0.00091 -0.00034
As4 -0.00018 0.01186 0.01487
As5 -0.00006 0.00008 0.00106
Se1 0.00011 -0.00003 -0.00011
Se2 -0.00058 0.00737 0.00165
Se3 0.00004 0.00064 0.00028
Se4 0.00010 -0.00041 -0.00022
Se5 -0.00014 -0.00082 0.00149
Se6 -0.00008 -0.00172 0.00142
Se7 0.00014 0.00075 0.00087
Se8 0.00007 0.00069 -0.00256
Sb1 -0.00047 -0.05042 0.07182
Sb2 -0.00020 0.00034 0.00081
Sb3 -0.00007 0.00114 0.00157
Sb4 -0.00002 0.00037 -0.00059
Ta1 0.00003 0.00075 -0.00071
Ta2 -0.00007 -0.00186 -0.00109
Ta3 0.00007 0.00042 0.00035
Ta4 -0.00005 -0.00011 0.00105
Ta5 0.00006 0.00004 0.00035

As2 moved by 0.00101 0.00171 -0.01487; energy -150763.195584
N1 -0.00014 -0.00054 -0.00039
N2 -0.00109 -0.00057 0.00206
N3 0.00086 -0.00132 0.00069
N4 0.00007 0.00028 0.00063
N5 0.00003 0.00005 -0.00008
N6 0.00040 0.00071 0.00010
N7 0.00008 -0.00088 0.00031
N8 0.00019 0.00004 -0.00020
N9 -0.00001 -0.00043 0.00030
N10 -0.00003 0.00026 -0.00026
N11 0.00009 -0.00023 -0.00022
N12 0.00035 -0.00035 -0.00045
N13 -0.00043 0.00038 0.00085
N14 -0.00015 -0.00013 0.00008
N15 -0.00002 -0.00015 -0.00008
N16 -0.00100 0.00138 -0.00067
N17 0.00121 0.00059 -0.00213
N18 -0.00007 0.00045 0.00002
As1 0.00714 -0.03019 -0.04415
As2 -0.00807 -0.00041 0.13193
As3 -0.00012 -0.00048 -0.00018
As4 0.00014 -0.01057 -0.01573
As5 -0.00009 -0.00058 -0.00084
Se1 0.00011 0.00018 -0.00002
Se2 0.00044 -0.00635 -0.00136
Se3 0.00003 0.00086 0.00106
Se4 0.00012 0.00041 -0.00070
Se5 0.00013 -0.00010 -0.00142
Se6 -0.00013 0.00206 -0.00141
Se7 0.00012 0.00007 -0.00003
Se8 0.00005 -0.00024 0.00008
Sb1 -0.00002 0.04735 -0.06754
Sb2 -0.00020 0.00042 0.00075
Sb3 -0.00008 -0.00251 0.00019
Sb4 0.00004 0.00070 0.00112
Ta1 0.00004 -0.00055 -0.00013
Ta2 -0.00012 0.00113 -0.00115
Ta3 0.00007 0.00085 -0.00037
Ta4 0.00001 -0.00081 -0.00116
Ta5 0.00005 -0.00081 0.00053

As3 moved by 0.01500 0.00000 -0.00004; energy -150763.195650
N1 -0.00017 -0.00050 -0.00061
N2 -0.00110 -0.00057 0.00204
N3 0.00086 -0.00133 0.00069
N4 -0.00005 -0.00007 -0.00012
N5 -0.00002 0.00003 -0.00008
N6 0.00049 0.00074 0.00059
N7 -0.00002 -0.00043 0.00055
N8 0.00017 0.00007 -0.00021
N9 -0.00031 -0.00007 0.00008
N10 -0.00001 0.00023 -0.00025
N11 0.00008 -0.00024 -0.00019
N12 0.00092 -0.00028 -0.00056
N13 -0.00050 0.00037 0.00112
N14 -0.00015 -0.00013 0.00005
N15 -0.00013 -0.00009 -0.00004
N16 -0.00100 0.00139 -0.00068
N17 0.00122 0.00058 -0.00212
N18 -0.00010 -0.00023 0.00021
As1 -0.00012 -0.00057 0.00040
As2 -0.00009 0.00056 -0.00053
As3 -0.12274 0.00129 0.00018
As4 -0.00003 0.00072 -0.00027
As5 0.11092 -0.00239 -0.00058
Se1 0.00016 0.00007 -0.00006
Se2 0.00018 0.00044 0.00006
Se3 0.00148 0.00076 0.00067
Se4 0.00008 0.00000 -0.00046
Se5 -0.00019 -0.00047 0.00003
Se6 -0.00043 0.00012 0.00004
Se7 0.00017 0.00041 0.00042
Se8 0.01032 0.00023 -0.00134
Sb1 -0.00024 -0.00039 0.00019
Sb2 -0.00021 0.00038 0.00078
Sb3 -0.00302 -0.00062 0.00093
Sb4 0.00249 0.00044 0.00025
Ta1 0.00004 0.00009 -0.00038
Ta2 0.00030 -0.00036 -0.00113
Ta3 -0.00008 0.00063 -0.00001
Ta4 0.00071 -0.00047 -0.00007
Ta5 0.00012 -0.00038 0.00042

As3 moved by -0.01500 0.00000 0.00004; energy -150763.195653
N1 -0.00016 -0.00051 -0.00065
N2 -0.00110 -0.00057 0.00204
N3 0.00086 -0.00133 0.00069
N4 0.00019 -0.00007 -0.00012
N5 0.00003 0.00006 -0.00005
N6 0.00022 0.00046 0.00040
N7 0.00017 -0.00043 0.00054
N8 0.00017 0.00007 -0.00021
N9 0.00030 -0.00007 0.00007
N10 -0.00001 0.00022 -0.00025
N11 0.00008 -0.00025 -0.00019
N12 -0.00027 -0.00039 -0.00031
N13 -0.00031 0.00036 0.00054
N14 -0.00015 -0.00012 0.00005
N15 0.00011 -0.00012 -0.00011
N16 -0.00100 0.00139 -0.00068
N17 0.00122 0.00058 -0.00212
N18 -0.00004 -0.00023 0.00020
As1 0.00029 -0.00056 0.00042
As2 0.00026 0.00057 -0.00055
As3 0.12255 0.00234 -0.00006
As4 -0.00002 0.00072 -0.00024
As5 -0.11107 -0.00297 0.00004
Se1 0.00006 0.00007 -0.00006
Se2 -0.00031 0.00046 0.00005
Se3 -0.00141 0.00071 0.00065
Se4 0.00014 0.00000 -0.00047
Se5 0.00018 -0.00046 0.00003
Se6 0.00021 0.00014 0.00004
Se7 0.00009 0.00042 0.00042
Se8 -0.01020 0.00010 -0.00116
Sb1 -0.00029 -0.00041 0.00019
Sb2 -0.00020 0.00038 0.00078
Sb3 0.00287 -0.00051 0.00095
Sb4 -0.00247 0.00040 0.00028
Ta1 0.00003 0.00007 -0.00038
Ta2 -0.00048 -0.00037 -0.00111
Ta3 0.00022 0.00063 0.00000
Ta4 -0.00074 -0.00044 -0.00005
Ta5 -0.00001 -0.00038 0.00043

As3 moved by -0.00228 0.01483 0.00009; energy -150763.195359
N1 0.00003 -0.00037 -0.00047
N2 -0.00109 -0.00058 0.00202
N3 0.00090 -0.00135 0.00074
N4 0.00009 0.00016 -0.00039
N5 -0.00001 -0.00009 -0.00036
N6 0.00026 0.00064 0.00051
N7 0.00009 -0.00052 0.00057
N8 0.00021 0.00004 -0.00023
N9 0.00004 0.00005 0.00034
N10 -0.00004 0.00025 -0.00021
N11 0.00006 -0.00023 -0.00017
N12 0.00046 0.00012 -0.00132
N13 -0.00051 0.00009 0.00086
N14 -0.00013 -0.00013 0.00002
N15 0.00004 0.00015 0.00030
N16 -0.00104 0.00142 -0.00073
N17 0.00121 0.00059 -0.00210
N18 -0.00007 -0.00008 -0.00023
As1 0.00012 -0.00043 -0.00043
As2 0.00010 0.00058 -0.00076
As3 0.01729 -0.15984 0.00145
As4 -0.00002 0.00146 0.00041
As5 -0.01586 0.12166 0.02350
Se1 0.00010 -0.00004 0.00001
Se2 -0.00011 0.00050 0.00025
Se3 -0.00019 0.00282 0.00275
Se4 0.00012 0.00002 -0.00036
Se5 0.00004 0.00033 -0.00064
Se6 -0.00007 -0.00045 -0.00048
Se7 0.00012 0.00077 0.00023
Se8 -0.00153 0.02732 -0.02912
Sb1 -0.00028 -0.00008 0.00029
Sb2 -0.00020 0.00048 0.00064
Sb3 0.00036 -0.00806 -0.00593
Sb4 -0.00036 0.01539 0.01055
Ta1 0.00002 -0.00110 -0.00087
Ta2 -0.00015 0.00002 -0.00126
Ta3 0.00009 0.00048 -0.00017
Ta4 -0.00013 -0.00179 0.00019
Ta5 0.00004 -0.00025 0.00064

As3 moved by 0.00228 -0.01483 -0.00009; energy -150763.195352
N1 -0.00036 -0.00063 -0.00078
N2 -0.00111 -0.00055 0.00207
N3 0.00082 -0.00130 0.00064
N4 0.00005 -0.00030 0.00014
N5 0.00003 0.00017 0.00024
N6 0.00046 0.00057 0.00049
N7 0.00007 -0.00034 0.00051
N8 0.00014 0.00010 -0.00019
N9 -0.00005 -0.00018 -0.00019
N10 0.00002 0.00020 -0.00030
N11 0.00011 -0.00026 -0.00021
N12 0.00020 -0.00078 0.00042
N13 -0.00030 0.00063 0.00079
N14 -0.00017 -0.00012 0.00008
N15 -0.00007 -0.00036 -0.00046
N16 -0.00096 0.00135 -0.00062
N17 0.00123 0.00057 -0.00214
N18 -0.00007 -0.00038 0.00063
As1 0.00005 -0.00070 0.00126
As2 0.00006 0.00056 -0.00033
As3 -0.01899 0.16252 0.00014
As4 -0.00004 0.00000 -0.00094
As5 0.01718 -0.12639 -0.02443
Se1 0.00012 0.00018 -0.00014
Se2 -0.00002 0.00040 -0.00014
Se3 0.00025 -0.00134 -0.00143
Se4 0.00010 -0.00002 -0.00057
Se5 -0.00005 -0.00127 0.00070
Se6 -0.00015 0.00068 0.00056
Se7 0.00013 0.00006 0.00061
Se8 0.00166 -0.02659 0.02555
Sb1 -0.00025 -0.00071 0.00009
Sb2 -0.00020 0.00027 0.00092
Sb3 -0.00050 0.00682 0.00781
Sb4 0.00040 -0.01452 -0.00997
Ta1 0.00005 0.00125 0.00012
Ta2 -0.00003 -0.00078 -0.00098
Ta3 0.00004 0.00079 0.00016
Ta4 0.00009 0.00086 -0.00029
Ta5 0.00006 -0.00051 0.00021

As3 moved by -0.00101 -0.00171 0.01487; energy -150763.195649
N1 -0.00017 -0.00029 -0.00068
N2 -0.00107 -0.00055 0.00207
N3 0.00092 -0.00133 0.00066
N4 0.00008 -0.00041 0.00001
N5 0.00006 0.00014 0.00004
N6 0.00038 0.00023 0.00060
N7 0.00009 -0.00025 0.00036
N8 0.00021 -0.00001 -0.00025
N9 0.00002 -0.00011 -0.00021
N10 -0.00004 0.00031 -0.00021
N11 0.00007 -0.00030 -0.00022
N12 0.00089 -0.00092 0.00055
N13 -0.00084 0.00072 0.00200
N14 -0.00013 -0.00009 0.00005
N15 -0.00006 -0.00013 0.00003
N16 -0.00107 0.00141 -0.00070
N17 0.00120 0.00057 -0.00217
N18 -0.00007 0.00007 0.00027
As1 0.00009 -0.00207 0.00192
As2 0.00010 -0.00071 -0.00075
As3 0.00799 0.01743 -0.12075
As4 -0.00003 0.00041 -0.00007
As5 -0.00773 -0.00047 0.02718
Se1 0.00011 0.00020 -0.00014
Se2 -0.00008 0.00116 0.00034
Se3 -0.00008 0.00013 -0.00191
Se4 0.00011 0.00010 -0.00057
Se5 0.00000 -0.00149 0.00111
Se6 -0.00008 0.00198 0.00052
Se7 0.00012 0.00018 0.00052
Se8 -0.00058 -0.02832 0.06203
Sb1 -0.00026 -0.00345 -0.00133
Sb2 -0.00020 0.00020 0.00091
Sb3 0.00023 0.00989 0.02642
Sb4 -0.00013 0.00498 0.00355
Ta1 0.00004 0.00088 -0.00020
Ta2 -0.00012 -0.00144 -0.00121
Ta3 0.00008 0.00075 0.00025
Ta4 -0.00007 0.00101 -0.00038
Ta5 0.00005 -0.00045 0.00039

As3 moved by 0.00101 0.00171 -0.01487; energy -150763.195622
N1 -0.00016 -0.00071 -0.00057
N2 -0.00112 -0.00058 0.00202
N3 0.00081 -0.00133 0.00073
N4 0.00006 0.00027 -0.00026
N5 -0.00005 -0.00006 -0.00017
N6 0.00034 0.00097 0.00039
N7 0.00007 -0.00061 0.00073
N8 0.00013 0.00015 -0.00017
N9 -0.00003 -0.00004 0.00035
N10 0.00002 0.00013 -0.00029
N11 0.00010 -0.00019 -0.00016
N12 -0.00022 0.00023 -0.00138
N13 0.00002 0.00002 -0.00031
N14 -0.00017 -0.00016 0.00005
N15 0.00004 -0.00008 -0.00017
N16 -0.00093 0.00136 -0.00066
N17 0.00124 0.00059 -0.00207
N18 -0.00007 -0.00053 0.00014
As1 0.00008 0.00097 -0.00110
As2 0.00006 0.00186 -0.00034
As3 -0.00820 -0.02263 0.12525
As4 -0.00003 0.00103 -0.00047
As5 0.00762 0.00105 -0.02684
Se1 0.00010 -0.00006 0.00002
Se2 -0.00004 -0.00028 -0.00025
Se3 0.00015 0.00143 0.00325
Se4 0.00011 -0.00010 -0.00036
Se5 -0.00002 0.00052 -0.00104
Se6 -0.00013 -0.00173 -0.00044
Se7 0.00014 0.00065 0.00034
Se8 0.00066 0.03154 -0.06936
Sb1 -0.00028 0.00268 0.00172
Sb2 -0.00020 0.00055 0.00066
Sb3 -0.00038 -0.01130 -0.02510
Sb4 0.00016 -0.00394 -0.00300
Ta1 0.00003 -0.00071 -0.00055
Ta2 -0.00007 0.00068 -0.00104
Ta3 0.00006 0.00052 -0.00026
Ta4 0.00004 -0.00195 0.00028
Ta5 0.00006 -0.00030 0.00046

As4 moved by 0.01500 0.00000 -0.00004; energy -150763.196195
N1 -0.00015 -0.00049 -0.00062
N2 -0.00120 -0.00056 0.00206
N3 0.00086 -0.00133 0.00069
N4 -0.00050 -0.00012 -0.00016
N5 0.00002 0.00004 -0.00007
N6 0.00035 0.00059 0.00048
N7 -0.00094 -0.00046 0.00048
N8 0.00017 0.00007 -0.00021
N9 -0.00050 -0.00008 0.00010
N10 -0.00001 0.00023 -0.00025
N11 0.00009 -0.00024 -0.00018
N12 0.00033 -0.00033 -0.00044
N13 -0.00041 0.00036 0.00083
N14 -0.00017 -0.00013 0.00004
N15 -0.00001 -0.00010 -0.00007
N16 -0.00100 0.00139 -0.00068
N17 0.00126 0.00058 -0.00211
N18 0.00006 -0.00011 -0.00003
As1 0.00497 -0.00065 0.00017
As2 0.00307 0.00070 -0.00067
As3 -0.00011 -0.00067 -0.00025
As4 -0.04940 0.00127 0.00154
As5 -0.00026 -0.00027 -0.00001
Se1 -0.00035 0.00004 -0.00007
Se2 0.00070 0.00045 0.00001
Se3 0.00068 0.00073 0.00053
Se4 -0.00232 0.00009 -0.00051
Se5 -0.00141 -0.00054 -0.00001
Se6 0.00741 0.00002 -0.00008
Se7 0.02009 0.00063 0.00039
Se8 0.00001 0.00028 -0.00122
Sb1 0.00131 -0.00046 0.00030
Sb2 0.00009 0.00040 0.00080
Sb3 -0.00007 -0.00080 0.00106
Sb4 0.00023 0.00065 0.00029
Ta1 0.01349 -0.00084 -0.00179
Ta2 0.00427 -0.00035 -0.00091
Ta3 -0.00045 0.00070 0.00002
Ta4 0.00003 -0.00029 0.00003
Ta5 -0.00024 -0.00041 0.00056

As4 moved by -0.01500 0.00000 0.00004; energy -150763.196214
N1 -0.00018 -0.00052 -0.00063
N2 -0.00100 -0.00058 0.00203
N3 0.00086 -0.00133 0.00070
N4 0.00064 -0.00014 -0.00022
N5 -0.00001 0.00005 -0.00007
N6 0.00037 0.00061 0.00051
N7 0.00110 -0.00050 0.00048
N8 0.00017 0.00007 -0.00021
N9 0.00048 -0.00019 0.00002
N10 -0.00001 0.00022 -0.00025
N11 0.00007 -0.00024 -0.00019
N12 0.00032 -0.00033 -0.00044
N13 -0.00040 0.00036 0.00083
N14 -0.00012 -0.00013 0.00006
N15 -0.00001 -0.00011 -0.00007
N16 -0.00100 0.00139 -0.00068
N17 0.00119 0.00059 -0.00212
N18 -0.00020 -0.00009 -0.00008
As1 -0.00481 -0.00068 0.00015
As2 -0.00291 0.00071 -0.00067
As3 -0.00009 -0.00068 -0.00025
As4 0.04940 0.00133 0.00133
As5 0.00011 -0.00026 -0.00001
Se1 0.00057 0.00003 -0.00009
Se2 -0.00083 0.00045 0.00000
Se3 -0.00061 0.00072 0.00058
Se4 0.00254 0.00014 -0.00058
Se5 0.00141 -0.00057 -0.00002
Se6 -0.00764 -0.00012 -0.00016
Se7 -0.01982 0.00062 0.00061
Se8 0.00012 0.00027 -0.00122
Sb1 -0.00185 -0.00045 0.00030
Sb2 -0.00050 0.00040 0.00077
Sb3 -0.00008 -0.00080 0.00105
Sb4 -0.00021 0.00064 0.00028
Ta1 -0.01348 -0.00086 -0.00174
Ta2 -0.00444 -0.00030 -0.00086
Ta3 0.00058 0.00077 0.00010
Ta4 -0.00007 -0.00017 0.00011
Ta5 0.00034 -0.00037 0.00069

As4 moved by -0.00228 0.01483 0.00009; energy -150763.195402
N1 -0.00020 -0.00052 -0.00065
N2 -0.00112 -0.00059 0.00206
N3 0.00088 -0.00137 0.00072
N4 0.00019 -0.00030 0.00866
N5 0.00000 -0.00003 0.00005
N6 0.00039 0.00063 0.00048
N7 0.00020 -0.00425 -0.00381
N8 0.00015 0.00010 -0.00024
N9 0.00005 -0.00542 0.00089
N10 0.00001 0.00019 -0.00023
N11 0.00007 -0.00025 -0.00016
N12 0.00030 -0.00032 -0.00044
N13 -0.00038 0.00035 0.00081
N14 -0.00014 -0.00013 0.00002
N15 -0.00001 -0.00003 -0.00016
N16 -0.00102 0.00143 -0.00069
N17 0.00125 0.00063 -0.00213
N18 -0.00010 0.00747 -0.00444
As1 -0.00077 0.03495 -0.04027
As2 -0.00035 -0.00838 0.00966
As3 -0.00010 0.00003 -0.00049
As4 0.00732 -0.16342 0.01638
As5 -0.00005 -0.00160 -0.00295
Se1 0.00017 -0.00004 0.00006
Se2 -0.00018 -0.00005 0.00198
Se3 -0.00007 -0.00678 -0.00249
Se4 0.00051 -0.00044 0.00251
Se5 0.00025 0.01366 -0.00411
Se6 -0.00110 0.07028 0.02703
Se7 -0.00293 0.00328 0.00392
Se8 0.00007 0.00068 -0.00300
Sb1 -0.00052 0.00461 -0.00225
Sb2 -0.00025 0.00073 0.00061
Sb3 -0.00006 -0.00081 0.00653
Sb4 -0.00001 0.00398 0.00478
Ta1 -0.00189 0.01606 0.00900
Ta2 -0.00069 0.01103 0.00602
Ta3 0.00015 0.00549 -0.00067
Ta4 -0.00008 0.02207 -0.02473
Ta5 0.00005 -0.00296 -0.00821

As4 moved by 0.00228 -0.01483 -0.00009; energy -150763.195342
N1 -0.00014 -0.00049 -0.00061
N2 -0.00108 -0.00054 0.00203
N3 0.00084 -0.00129 0.00067
N4 -0.00005 0.00012 -0.00886
N5 0.00001 0.00012 -0.00017
N6 0.00033 0.00057 0.00051
N7 -0.00004 0.00347 0.00492
N8 0.00019 0.00003 -0.00019
N9 -0.00006 0.00531 -0.00076
N10 -0.00003 0.00026 -0.00027
N11 0.00009 -0.00023 -0.00022
N12 0.00035 -0.00034 -0.00045
N13 -0.00042 0.00037 0.00084
N14 -0.00016 -0.00013 0.00008
N15 -0.00002 -0.00018 0.00001
N16 -0.00098 0.00134 -0.00066
N17 0.00119 0.00053 -0.00210
N18 -0.00002 -0.00789 0.00460
As1 0.00093 -0.03606 0.04225
As2 0.00050 0.00944 -0.01084
As3 -0.00010 -0.00145 -0.00005
As4 -0.00774 0.15882 -0.01913
As5 -0.00009 0.00110 0.00321
Se1 0.00004 0.00017 -0.00018
Se2 0.00005 0.00096 -0.00188
Se3 0.00013 0.00849 0.00374
Se4 -0.00029 0.00040 -0.00337
Se5 -0.00029 -0.01493 0.00427
Se6 0.00099 -0.06423 -0.02524
Se7 0.00321 -0.00223 -0.00307
Se8 0.00005 -0.00021 0.00054
Sb1 -0.00002 -0.00541 0.00265
Sb2 -0.00016 0.00004 0.00098
Sb3 -0.00009 -0.00057 -0.00478
Sb4 0.00003 -0.00288 -0.00431
Ta1 0.00223 -0.01580 -0.01014
Ta2 0.00051 -0.01210 -0.00825
Ta3 -0.00001 -0.00425 0.00066
Ta4 0.00005 -0.02262 0.02455
Ta5 0.00004 0.00219 0.00905

As4 moved by -0.00101 -0.00171 0.01487; energy -150763.195171
N1 -0.00015 -0.00054 -0.00063
N2 -0.00110 -0.00059 0.00201
N3 0.00086 -0.00132 0.00070
N4 0.00011 0.00307 0.00248
N5 0.00001 0.00008 -0.00018
N6 0.00035 0.00069 0.00044
N7 0.00015 0.00013 0.00168
N8 0.00018 0.00006 -0.00020
N9 0.00003 0.00023 0.00042
N10 -0.00002 0.00023 -0.00026
N11 0.00009 -0.00022 -0.00019
N12 0.00038 -0.00033 -0.00043
N13 -0.00045 0.00039 0.00085
N14 -0.00015 -0.00015 0.00002
N15 -0.00002 -0.00013 0.00003
N16 -0.00099 0.00138 -0.00068
N17 0.00123 0.00059 -0.00211
N18 -0.00001 -0.02029 0.01523
As1 0.00001 -0.03995 0.07400
As2 -0.00009 0.00565 0.01430
As3 -0.00011 -0.00013 0.00004
As4 0.00264 0.03988 -0.19047
As5 -0.00006 0.00031 -0.00169
Se1 0.00014 -0.00048 -0.00030
Se2 -0.00013 0.00119 -0.00093
Se3 -0.00001 -0.00097 -0.00114
Se4 0.00029 -0.00268 0.00394
Se5 0.00013 -0.00176 -0.00222
Se6 -0.00059 0.01436 0.02406
Se7 -0.00123 0.01253 0.00595
Se8 0.00007 -0.00061 -0.00006
Sb1 -0.00038 -0.00173 0.00297
Sb2 -0.00022 0.00081 0.00062
Sb3 -0.00006 -0.00452 0.00359
Sb4 0.00000 0.00187 0.00093
Ta1 -0.00066 0.00432 0.04907
Ta2 -0.00038 -0.00104 -0.00088
Ta3 0.00010 0.00070 0.00008
Ta4 0.00000 -0.00718 -0.00463
Ta5 0.00005 -0.00390 0.00365

As4 moved by 0.00101 0.00171 -0.01487; energy -150763.195097
N1 -0.00019 -0.00046 -0.00062
N2 -0.00110 -0.00055 0.00207
N3 0.00087 -0.00134 0.00069
N4 0.00002 -0.00342 -0.00278
N5 0.00001 0.00001 0.00006
N6 0.00036 0.00051 0.00055
N7 0.00001 -0.00108 -0.00073
N8 0.00016 0.00007 -0.00022
N9 -0.00004 -0.00049 -0.00030
N10 0.00000 0.00022 -0.00025
N11 0.00008 -0.00026 -0.00018
N12 0.00027 -0.00033 -0.00046
N13 -0.00035 0.00033 0.00080
N14 -0.00015 -0.00010 0.00007
N15 -0.00001 -0.00008 -0.00018
N16 -0.00101 0.00139 -0.00067
N17 0.00122 0.00058 -0.00213
N18 -0.00011 0.01993 -0.01500
As1 0.00025 0.03630 -0.06849
As2 0.00024 -0.00466 -0.01491
As3 -0.00009 -0.00130 -0.00057
As4 -0.00316 -0.03512 0.18761
As5 -0.00008 -0.00082 0.00195
Se1 0.00007 0.00058 0.00015
Se2 0.00000 -0.00030 0.00109
Se3 0.00008 0.00250 0.00242
Se4 -0.00008 0.00260 -0.00474
Se5 -0.00014 0.00069 0.00223
Se6 0.00039 -0.01402 -0.02410
Se7 0.00155 -0.01203 -0.00520
Se8 0.00005 0.00106 -0.00243
Sb1 -0.00016 0.00105 -0.00253
Sb2 -0.00018 0.00002 0.00093
Sb3 -0.00008 0.00318 -0.00185
Sb4 0.00002 -0.00079 -0.00043
Ta1 0.00102 -0.00470 -0.05273
Ta2 0.00020 0.00040 -0.00117
Ta3 0.00003 0.00074 0.00001
Ta4 -0.00002 0.00641 0.00488
Ta5 0.00005 0.00323 -0.00281

As5 moved by 0.01500 0.00000 -0.00004; energy -150763.195638
N1 -0.00016 -0.00050 -0.00062
N2 -0.00110 -0.00057 0.00204
N3 0.00086 -0.00133 0.00069
N4 -0.00002 -0.00007 -0.00012
N5 0.00013 0.00017 0.00004
N6 0.00035 0.00059 0.00048
N7 0.00002 -0.00043 0.00054
N8 0.00017 0.00007 -0.00021
N9 -0.00003 -0.00007 0.00008
N10 0.00000 0.00022 -0.00025
N11 0.00008 -0.00024 -0.00019
N12 0.00025 -0.00030 -0.00036
N13 -0.00038 0.00034 0.00073
N14 -0.00015 -0.00013 0.00005
N15 0.00113 -0.00021 -0.00034
N16 -0.00100 0.00139 -0.00068
N17 0.00122 0.00058 -0.00212
N18 -0.00005 -0.00022 0.00021
As1 0.00023 -0.00056 0.00040
As2 -0.00011 0.00056 -0.00054
As3 0.11090 0.00208 -0.00022
As4 -0.00021 0.00071 -0.00026
As5 -0.12433 -0.00323 0.00009
Se1 0.00007 0.00007 -0.00006
Se2 -0.00018 0.00046 0.00004
Se3 0.00040 0.00075 0.00066
Se4 0.00011 0.00000 -0.00046
Se5 -0.00002 -0.00047 0.00002
Se6 -0.00016 0.00013 0.00005
Se7 0.00014 0.00041 0.00042
Se8 0.00137 0.00035 -0.00132
Sb1 -0.00049 -0.00039 0.00021
Sb2 -0.00019 0.00038 0.00078
Sb3 0.00267 -0.00067 0.00092
Sb4 0.00824 0.00057 0.00048
Ta1 0.00018 0.00008 -0.00037
Ta2 0.00001 -0.00037 -0.00112
Ta3 0.00010 0.00063 -0.00001
Ta4 -0.00006 -0.00047 -0.00006
Ta5 0.00000 -0.00038 0.00042

As5 moved by -0.01500 0.00000 0.00004; energy -150763.195640
N1 -0.00017 -0.00051 -0.00063
N2 -0.00110 -0.00057 0.00204
N3 0.00086 -0.00133 0.00070
N4 0.00016 -0.00007 -0.00011
N5 -0.00012 -0.00010 -0.00017
N6 0.00037 0.00061 0.00051
N7 0.00014 -0.00043 0.00055
N8 0.00017 0.00007 -0.00021
N9 0.00002 -0.00007 0.00008
N10 -0.00002 0.00022 -0.00025
N11 0.00008 -0.00024 -0.00019
N12 0.00041 -0.00036 -0.00052
N13 -0.00043 0.00038 0.00092
N14 -0.00015 -0.00013 0.00005
N15 -0.00115 0.00000 0.00025
N16 -0.00100 0.00139 -0.00068
N17 0.00122 0.00058 -0.00212
N18 -0.00010 -0.00022 0.00021
As1 -0.00005 -0.00056 0.00041
As2 0.00027 0.00056 -0.00054
As3 -0.11109 0.00148 0.00024
As4 0.00016 0.00071 -0.00027
As5 0.12418 -0.00257 -0.00085
Se1 0.00014 0.00007 -0.00006
Se2 0.00005 0.00045 0.00005
Se3 -0.00033 0.00077 0.00067
Se4 0.00011 0.00000 -0.00047
Se5 0.00001 -0.00047 0.00003
Se6 -0.00006 0.00013 0.00005
Se7 0.00011 0.00041 0.00042
Se8 -0.00125 0.00039 -0.00128
Sb1 -0.00004 -0.00038 0.00019
Sb2 -0.00021 0.00038 0.00078
Sb3 -0.00282 -0.00071 0.00090
Sb4 -0.00822 0.00058 0.00047
Ta1 -0.00011 0.00009 -0.00038
Ta2 -0.00019 -0.00036 -0.00113
Ta3 0.00003 0.00063 -0.00001
Ta4 0.00003 -0.00048 -0.00007
Ta5 0.00010 -0.00038 0.00042

As5 moved by -0.00228 0.01483 0.00009; energy -150763.195360
N1 -0.00022 -0.00054 -0.00065
N2 -0.00110 -0.00057 0.00203
N3 0.00088 -0.00134 0.00072
N4 0.00008 -0.00018 0.00055
N5 0.00003 0.00076 -0.00070
N6 0.00045 0.00060 0.00052
N7 0.00009 -0.00044 0.00058
N8 0.00017 0.00007 -0.00022
N9 0.00000 -0.00037 0.00036
N10 -0.00001 0.00022 -0.00023
N11 0.00008 -0.00024 -0.00017
N12 0.00050 0.00038 0.00042
N13 -0.00056 0.00022 0.00096
N14 -0.00014 -0.00013 0.00003
N15 -0.00021 -0.00010 -0.00064
N16 -0.00102 0.00141 -0.00070
N17 0.00122 0.00059 -0.00211
N18 -0.00007 0.00021 0.00100
As1 0.00006 -0.00028 0.00005
As2 0.00011 -0.00034 -0.00031
As3 -0.01741 0.12545 0.01380
As4 0.00000 -0.00064 0.00013
As5 0.01923 -0.16047 -0.02448
Se1 0.00011 0.00008 0.00001
Se2 -0.00004 0.00070 -0.00043
Se3 -0.00003 0.00150 -0.00020
Se4 0.00011 0.00004 -0.00048
Se5 -0.00001 -0.00110 0.00045
Se6 -0.00009 0.00218 0.00127
Se7 0.00013 0.00030 0.00049
Se8 -0.00023 0.01772 -0.01832
Sb1 -0.00022 0.00019 0.00026
Sb2 -0.00020 0.00034 0.00081
Sb3 -0.00049 -0.00037 0.00219
Sb4 -0.00118 0.01272 0.02552
Ta1 0.00001 0.00115 -0.00021
Ta2 -0.00011 -0.00016 -0.00126
Ta3 0.00007 0.00083 -0.00021
Ta4 -0.00001 0.00015 -0.00078
Ta5 0.00006 -0.00056 -0.00004

As5 moved by 0.00228 -0.01483 -0.00009; energy -150763.195395
N1 -0.00012 -0.00047 -0.00061
N2 -0.00110 -0.00056 0.00206
N3 0.00085 -0.00132 0.00067
N4 0.00006 0.00004 -0.00080
N5 -0.00001 -0.00067 0.00059
N6 0.00027 0.00059 0.00046
N7 0.00007 -0.00042 0.00050
N8 0.00017 0.00006 -0.00021
N9 -0.00001 0.00023 -0.00021
N10 -0.00001 0.00023 -0.00028
N11 0.00009 -0.00025 -0.00021
N12 0.00017 -0.00102 -0.00128
N13 -0.00025 0.00050 0.00070
N14 -0.00016 -0.00012 0.00006
N15 0.00019 -0.00011 0.00050
N16 -0.00098 0.00137 -0.00066
N17 0.00122 0.00058 -0.00213
N18 -0.00007 -0.00066 -0.00060
As1 0.00011 -0.00084 0.00077
As2 0.00005 0.00149 -0.00077
As3 0.01572 -0.12272 -0.01362
As4 -0.00005 0.00209 -0.00066
As5 -0.01780 0.15558 0.02413
Se1 0.00010 0.00007 -0.00014
Se2 -0.00009 0.00018 0.00056
Se3 0.00010 0.00000 0.00154
Se4 0.00011 -0.00004 -0.00046
Se5 0.00000 0.00016 -0.00040
Se6 -0.00012 -0.00196 -0.00119
Se7 0.00013 0.00052 0.00036
Se8 0.00031 -0.01700 0.01576
Sb1 -0.00031 -0.00101 0.00011
Sb2 -0.00020 0.00042 0.00075
Sb3 0.00034 -0.00095 -0.00044
Sb4 0.00116 -0.01163 -0.02509
Ta1 0.00005 -0.00099 -0.00054
Ta2 -0.00007 -0.00057 -0.00098
Ta3 0.00007 0.00044 0.00020
Ta4 -0.00002 -0.00109 0.00068
Ta5 0.00004 -0.00020 0.00089

As5 moved by -0.00101 -0.00171 0.01487; energy -150763.195685
N1 -0.00004 -0.00041 -0.00056
N2 -0.00111 -0.00056 0.00209
N3 0.00082 -0.00128 0.00060
N4 0.00008 0.00053 0.00049
N5 -0.00005 -0.00235 0.00050
N6 0.00029 0.00061 0.00047
N7 0.00009 -0.00089 0.00072
N8 0.00014 0.00007 -0.00019
N9 0.00001 -0.00041 0.00134
N10 0.00001 0.00023 -0.00032
N11 0.00012 -0.00030 -0.00025
N12 0.00058 -0.00016 0.00045
N13 -0.00065 0.00058 0.00093
N14 -0.00018 -0.00010 0.00009
N15 -0.00019 0.00078 0.00181
N16 -0.00096 0.00134 -0.00060
N17 0.00124 0.00058 -0.00218
N18 -0.00006 -0.00011 0.00172
As1 0.00008 -0.00006 0.00017
As2 0.00009 0.00050 0.00036
As3 -0.00786 0.00829 0.02797
As4 -0.00002 -0.00218 -0.00247
As5 0.00851 -0.00447 -0.11775
Se1 0.00011 0.00051 0.00005
Se2 -0.00006 0.00090 0.00059
Se3 0.00002 0.00065 0.00349
Se4 0.00010 -0.00004 -0.00100
Se5 -0.00004 -0.00257 0.00062
Se6 -0.00010 0.00144 0.00144
Se7 0.00013 -0.00063 0.00042
Se8 0.00002 -0.01263 0.00591
Sb1 -0.00026 0.00001 -0.00041
Sb2 -0.00020 -0.00016 0.00114
Sb3 -0.00028 -0.00320 0.00086
Sb4 -0.00040 0.01094 0.07424
Ta1 0.00003 0.00383 0.00080
Ta2 -0.00009 0.00326 -0.00193
Ta3 0.00006 0.00093 -0.00027
Ta4 -0.00001 -0.00274 -0.00164
Ta5 0.00006 -0.00080 0.00036

As5 moved by 0.00101 0.00171 -0.01487; energy -150763.195679
N1 -0.00029 -0.00059 -0.00070
N2 -0.00109 -0.00057 0.00200
N3 0.00091 -0.00138 0.00079
N4 0.00006 -0.00070 -0.00075
N5 0.00007 0.00237 -0.00062
N6 0.00043 0.00059 0.00052
N7 0.00007 0.00003 0.00034
N8 0.00020 0.00006 -0.00024
N9 -0.00002 0.00027 -0.00123
N10 -0.00003 0.00022 -0.00018
N11 0.00005 -0.00019 -0.00012
N12 0.00009 -0.00048 -0.00129
N13 -0.00017 0.00015 0.00074
N14 -0.00012 -0.00015 0.00000
N15 0.00015 -0.00098 -0.00189
N16 -0.00104 0.00144 -0.00075
N17 0.00120 0.00058 -0.00205
N18 -0.00008 -0.00035 -0.00135
As1 0.00009 -0.00107 0.00067
As2 0.00007 0.00065 -0.00145
As3 0.00764 -0.01072 -0.02840
As4 -0.00003 0.00365 0.00197
As5 -0.00858 0.00632 0.12197
Se1 0.00010 -0.00037 -0.00018
Se2 -0.00007 -0.00002 -0.00053
Se3 0.00005 0.00087 -0.00226
Se4 0.00013 0.00004 0.00008
Se5 0.00003 0.00168 -0.00057
Se6 -0.00012 -0.00120 -0.00136
Se7 0.00012 0.00148 0.00043
Se8 0.00011 0.01313 -0.00868
Sb1 -0.00028 -0.00080 0.00085
Sb2 -0.00020 0.00092 0.00043
Sb3 0.00014 0.00204 0.00071
Sb4 0.00036 -0.01141 -0.07737
Ta1 0.00004 -0.00375 -0.00155
Ta2 -0.00009 -0.00409 -0.00029
Ta3 0.00008 0.00034 0.00028
Ta4 -0.00002 0.00190 0.00158
Ta5 0.00004 0.00005 0.00048

Se1 moved by 0.01500 0.00000 -0.00004; energy -150763.196276
N1 -0.00017 -0.00050 -0.00063
N2 -0.00029 -0.00073 0.00240
N3 0.00067 -0.00131 0.00018
N4 -0.00063 -0.00025 -0.00009
N5 0.00001 0.00005 -0.00006
N6 0.00036 0.00060 0.00049
N7 0.00191 -0.00031 0.00063
N8 0.00018 0.00009 -0.00019
N9 0.02364 -0.00007 0.00010
N10 0.00000 0.00021 -0.00028
N11 0.00008 -0.00024 -0.00019
N12 0.00032 -0.00033 -0.00044
N13 -0.00040 0.00036 0.00082
N14 -0.00014 -0.00012 0.00004
N15 -0.00001 -0.00011 -0.00008
N16 0.00032 0.00160 -0.00104
N17 0.00144 -0.00003 -0.00211
N18 0.00228 -0.00020 0.00011
As1 0.00029 -0.00056 0.00041
As2 0.00009 0.00057 -0.00054
As3 -0.00005 -0.00071 -0.00026
As4 -0.00049 0.00072 -0.00027
As5 -0.00010 -0.00026 0.00013
Se1 -0.03926 0.00077 -0.00097
Se2 -0.00004 0.00044 0.00005
Se3 0.00045 0.00075 0.00065
Se4 -0.00199 0.00015 -0.00063
Se5 0.00016 -0.00044 0.00003
Se6 0.00007 0.00012 0.00005
Se7 0.00007 0.00045 0.00040
Se8 0.00020 0.00022 -0.00125
Sb1 -0.00023 -0.00038 0.00020
Sb2 0.00997 0.00030 0.00082
Sb3 -0.00034 -0.00066 0.00088
Sb4 0.00003 0.00055 0.00026
Ta1 -0.00069 0.00010 -0.00031
Ta2 -0.00021 -0.00041 -0.00113
Ta3 0.01097 0.00040 0.00126
Ta4 -0.00241 -0.00045 -0.00001
Ta5 -0.00606 -0.00041 0.00059

Se1 moved by -0.01500 0.00000 0.00004; energy -150763.196276
N1 -0.00017 -0.00050 -0.00063
N2 -0.00192 -0.00036 0.00170
N3 0.00103 -0.00132 0.00121
N4 0.00077 -0.00019 -0.00008
N5 0.00001 0.00004 -0.00007
N6 0.00036 0.00060 0.00050
N7 -0.00175 -0.00035 0.00062
N8 0.00016 0.00005 -0.00024
N9 -0.02365 -0.00013 0.00023
N10 -0.00002 0.00024 -0.00022
N11 0.00009 -0.00024 -0.00019
N12 0.00033 -0.00033 -0.00045
N13 -0.00041 0.00036 0.00083
N14 -0.00016 -0.00013 0.00005
N15 -0.00001 -0.00010 -0.00007
N16 -0.00230 0.00115 -0.00036
N17 0.00101 0.00120 -0.00215
N18 -0.00243 -0.00023 0.00019
As1 -0.00012 -0.00056 0.00041
As2 0.00007 0.00057 -0.00054
As3 -0.00015 -0.00070 -0.00027
As4 0.00043 0.00072 -0.00028
As5 -0.00004 -0.00025 0.00012
Se1 0.03947 -0.00037 -0.00197
Se2 -0.00008 0.00045 0.00005
Se3 -0.00038 0.00077 0.00069
Se4 0.00222 0.00004 -0.00056
Se5 -0.00017 -0.00045 0.00004
Se6 -0.00029 0.00011 0.00005
Se7 0.00019 0.00042 0.00042
Se8 -0.00008 0.00023 -0.00122
Sb1 -0.00030 -0.00039 0.00019
Sb2 -0.01037 0.00036 0.00098
Sb3 0.00019 -0.00068 0.00085
Sb4 -0.00001 0.00054 0.00026
Ta1 0.00076 0.00009 -0.00033
Ta2 0.00003 -0.00036 -0.00112
Ta3 -0.01082 0.00048 0.00105
Ta4 0.00237 -0.00045 -0.00008
Ta5 0.00617 -0.00038 0.00042

Se1 moved by -0.00228 0.01483 0.00009; energy -150763.195839
N1 -0.00017 -0.00055 -0.00062
N2 -0.00213 0.00314 0.00265
N3 0.00087 -0.00084 0.00059
N4 0.00020 -0.01148 0.00107
N5 0.00002 0.00020 -0.00003
N6 0.00036 0.00064 0.00046
N7 -0.00019 0.00574 0.01407
N8 -0.00008 0.00043 -0.00031
N9 -0.00352 -0.00299 0.00837
N10 0.00023 -0.00011 -0.00026
N11 -0.00012 -0.00016 0.00010
N12 0.00026 -0.00036 -0.00039
N13 -0.00033 0.00038 0.00077
N14 0.00004 -0.00026 -0.00022
N15 -0.00002 -0.00024 -0.00012
N16 -0.00101 0.00078 -0.00098
N17 0.00130 0.00158 -0.00422
N18 -0.00046 -0.00074 -0.00355
As1 0.00005 -0.00092 0.00040
As2 0.00008 0.00080 -0.00062
As3 -0.00011 -0.00081 -0.00015
As4 0.00005 0.00062 -0.00081
As5 -0.00006 -0.00025 0.00056
Se1 0.00674 -0.09806 0.03361
Se2 -0.00006 0.00030 -0.00005
Se3 -0.00003 0.00037 0.00203
Se4 0.00042 0.01252 -0.01606
Se5 -0.00004 0.00095 0.00042
Se6 -0.00013 0.00024 0.00037
Se7 0.00018 0.00324 -0.00171
Se8 0.00004 0.00017 -0.00118
Sb1 -0.00028 -0.00033 0.00033
Sb2 -0.00175 0.05671 0.00308
Sb3 -0.00004 -0.00070 -0.00041
Sb4 0.00001 0.00048 0.00025
Ta1 0.00016 0.00115 0.00484
Ta2 -0.00008 -0.00701 -0.00721
Ta3 -0.00177 0.02482 -0.04603
Ta4 0.00035 0.00685 0.00038
Ta5 0.00103 0.00369 0.01064

Se1 moved by 0.00228 -0.01483 -0.00009; energy -150763.195808
N1 -0.00016 -0.00045 -0.00064
N2 -0.00011 -0.00416 0.00146
N3 0.00086 -0.00182 0.00080
N4 -0.00005 0.01147 -0.00130
N5 0.00000 -0.00011 -0.00009
N6 0.00036 0.00056 0.00053
N7 0.00033 -0.00665 -0.01283
N8 0.00043 -0.00030 -0.00011
N9 0.00357 0.00285 -0.00855
N10 -0.00026 0.00056 -0.00025
N11 0.00029 -0.00033 -0.00048
N12 0.00039 -0.00030 -0.00049
N13 -0.00048 0.00034 0.00088
N14 -0.00034 0.00001 0.00032
N15 -0.00001 0.00003 -0.00003
N16 -0.00100 0.00199 -0.00036
N17 0.00114 -0.00035 -0.00010
N18 0.00032 0.00030 0.00399
As1 0.00012 -0.00018 0.00041
As2 0.00008 0.00033 -0.00046
As3 -0.00009 -0.00059 -0.00038
As4 -0.00010 0.00082 0.00028
As5 -0.00008 -0.00026 -0.00032
Se1 -0.00656 0.10200 -0.03326
Se2 -0.00006 0.00060 0.00015
Se3 0.00010 0.00113 -0.00072
Se4 -0.00020 -0.01266 0.01529
Se5 0.00003 -0.00190 -0.00039
Se6 -0.00009 -0.00001 -0.00028
Se7 0.00008 -0.00237 0.00253
Se8 0.00008 0.00029 -0.00129
Sb1 -0.00026 -0.00044 0.00007
Sb2 0.00128 -0.06015 -0.00157
Sb3 -0.00011 -0.00065 0.00216
Sb4 0.00001 0.00061 0.00027
Ta1 -0.00009 -0.00098 -0.00557
Ta2 -0.00011 0.00634 0.00497
Ta3 0.00202 -0.02304 0.04565
Ta4 -0.00038 -0.00797 -0.00042
Ta5 -0.00095 -0.00461 -0.00982

Se1 moved by -0.00101 -0.00171 0.01487; energy -150763.195346
N1 -0.00016 -0.00049 -0.00062
N2 -0.00055 -0.00195 0.00135
N3 0.00130 -0.00286 0.00198
N4 0.00011 -0.00805 -0.00120
N5 0.00000 -0.00003 -0.00007
N6 0.00035 0.00059 0.00050
N7 -0.00004 0.00680 0.00246
N8 0.00009 0.00012 -0.00046
N9 -0.00156 -0.00444 0.03177
N10 0.00007 0.00001 -0.00038
N11 0.00010 -0.00040 -0.00011
N12 0.00035 -0.00035 -0.00044
N13 -0.00044 0.00039 0.00083
N14 -0.00016 0.00014 -0.00010
N15 -0.00001 -0.00003 -0.00007
N16 -0.00232 0.00230 0.00186
N17 0.00103 0.00014 -0.00100
N18 -0.00024 -0.00217 -0.00171
As1 0.00007 -0.00087 0.00044
As2 0.00008 0.00071 -0.00055
As3 -0.00010 -0.00062 -0.00035
As4 0.00001 0.00085 -0.00042
As5 -0.00007 -0.00018 0.00020
Se1 0.00292 0.04637 -0.16000
Se2 -0.00007 0.00058 0.00012
Se3 0.00001 0.00155 0.00189
Se4 0.00023 -0.00182 -0.00747
Se5 -0.00002 0.00054 0.00029
Se6 -0.00012 -0.00057 0.00062
Se7 0.00012 0.00077 0.00075
Se8 0.00005 0.00033 -0.00066
Sb1 -0.00027 -0.00063 0.00005
Sb2 -0.00093 -0.02247 0.01172
Sb3 -0.00006 -0.00118 -0.00053
Sb4 0.00001 0.00049 0.00018
Ta1 0.00007 0.00060 -0.00020
Ta2 -0.00008 -0.00584 -0.00071
Ta3 -0.00042 -0.01762 0.12136
Ta4 0.00015 0.00927 -0.00297
Ta5 0.00051 -0.00005 0.00170

Se1 moved by 0.00101 0.00171 -0.01487; energy -150763.195374
N1 -0.00018 -0.00052 -0.00063
N2 -0.00165 0.00084 0.00277
N3 0.00041 0.00028 -0.00066
N4 0.00004 0.00798 0.00096
N5 0.00002 0.00013 -0.00006
N6 0.00037 0.00061 0.00049
N7 0.00019 -0.00760 -0.00135
N8 0.00025 0.00001 0.00004
N9 0.00148 0.00427 -0.03069
N10 -0.00009 0.00044 -0.00012
N11 0.00007 -0.00009 -0.00026
N12 0.00030 -0.00031 -0.00045
N13 -0.00037 0.00032 0.00082
N14 -0.00014 -0.00039 0.00019
N15 -0.00002 -0.00018 -0.00008
N16 0.00038 0.00043 -0.00333
N17 0.00141 0.00103 -0.00325
N18 0.00009 0.00171 0.00212
As1 0.00010 -0.00024 0.00038
As2 0.00008 0.00042 -0.00052
As3 -0.00010 -0.00079 -0.00018
As4 -0.00006 0.00059 -0.00012
As5 -0.00007 -0.00033 0.00005
Se1 -0.00236 -0.04560 0.15491
Se2 -0.00006 0.00031 -0.00002
Se3 0.00006 -0.00003 -0.00056
Se4 -0.00001 0.00193 0.00640
Se5 0.00001 -0.00149 -0.00024
Se6 -0.00010 0.00080 -0.00053
Se7 0.00013 0.00008 0.00006
Se8 0.00007 0.00012 -0.00181
Sb1 -0.00027 -0.00015 0.00035
Sb2 0.00054 0.02340 -0.01033
Sb3 -0.00009 -0.00017 0.00225
Sb4 0.00001 0.00061 0.00034
Ta1 0.00000 -0.00040 -0.00048
Ta2 -0.00011 0.00515 -0.00141
Ta3 0.00023 0.01776 -0.11711
Ta4 -0.00018 -0.01022 0.00291
Ta5 -0.00040 -0.00073 -0.00080

Se2 moved by 0.01500 0.00000 -0.00004; energy -150763.195712
N1 -0.00013 -0.00065 -0.00065
N2 -0.00110 -0.00057 0.00205
N3 0.00086 -0.00133 0.00069
N4 0.00009 -0.00007 -0.00012
N5 0.00145 0.00000 0.00014
N6 0.00064 0.00079 0.00051
N7 0.00014 -0.00044 0.00054
N8 0.00017 0.00006 -0.00021
N9 -0.00005 -0.00007 0.00008
N10 -0.00001 0.00023 -0.00025
N11 0.00008 -0.00024 -0.00019
N12 0.00032 -0.00033 -0.00045
N13 -0.00040 0.00036 0.00083
N14 -0.00015 -0.00013 0.00005
N15 -0.00014 -0.00003 -0.00017
N16 -0.00100 0.00139 -0.00068
N17 0.00122 0.00058 -0.00212
N18 0.00009 -0.00022 0.00020
As1 -0.00174 -0.00051 0.00040
As2 0.00764 0.00047 -0.00063
As3 0.00015 -0.00071 -0.00027
As4 0.00074 0.00071 -0.00029
As5 -0.00019 -0.00025 0.00012
Se1 0.00013 0.00008 -0.00006
Se2 -0.11440 0.00272 0.00163
Se3 0.00034 0.00076 0.00068
Se4 0.00003 0.00000 -0.00047
Se5 0.00038 -0.00047 0.00002
Se6 0.00001 0.00011 0.00004
Se7 0.00011 0.00041 0.00042
Se8 0.00176 0.00022 -0.00124
Sb1 0.10383 -0.00265 -0.00134
Sb2 -0.00021 0.00037 0.00079
Sb3 -0.00093 -0.00069 0.00086
Sb4 0.00018 0.00054 0.00026
Ta1 0.00010 0.00009 -0.00037
Ta2 -0.00024 -0.00035 -0.00112
Ta3 0.00006 0.00063 -0.00001
Ta4 0.00005 -0.00049 -0.00006
Ta5 0.00011 -0.00038 0.00043

Se2 moved by -0.01500 0.00000 0.00004; energy -150763.195715
N1 -0.00021 -0.00036 -0.00061
N2 -0.00110 -0.00057 0.00204
N3 0.00086 -0.00133 0.00070
N4 0.00005 -0.00007 -0.00012
N5 -0.00144 0.00009 -0.00021
N6 0.00008 0.00041 0.00049
N7 0.00002 -0.00043 0.00055
N8 0.00017 0.00007 -0.00021
N9 0.00004 -0.00007 0.00008
N10 -0.00002 0.00022 -0.00025
N11 0.00008 -0.00024 -0.00019
N12 0.00033 -0.00033 -0.00044
N13 -0.00040 0.00036 0.00082
N14 -0.00015 -0.00013 0.00005
N15 0.00012 -0.00016 0.00001
N16 -0.00100 0.00139 -0.00068
N17 0.00122 0.00058 -0.00212
N18 -0.00024 -0.00023 0.00021
As1 0.00191 -0.00056 0.00037
As2 -0.00748 0.00053 -0.00062
As3 -0.00035 -0.00070 -0.00026
As4 -0.00080 0.00072 -0.00027
As5 0.00005 -0.00026 0.00012
Se1 0.00009 0.00007 -0.00006
Se2 0.11428 0.00298 0.00118
Se3 -0.00027 0.00076 0.00068
Se4 0.00019 0.00000 -0.00046
Se5 -0.00039 -0.00046 0.00003
Se6 -0.00023 0.00011 0.00004
Se7 0.00014 0.00041 0.00042
Se8 -0.00164 0.00026 -0.00121
Sb1 -0.10437 -0.00286 -0.00080
Sb2 -0.00020 0.00038 0.00078
Sb3 0.00078 -0.00069 0.00085
Sb4 -0.00016 0.00056 0.00027
Ta1 -0.00003 0.00008 -0.00038
Ta2 0.00006 -0.00037 -0.00113
Ta3 0.00008 0.00063 -0.00001
Ta4 -0.00009 -0.00048 -0.00006
Ta5 -0.00001 -0.00038 0.00043

Se2 moved by -0.00228 0.01483 0.00009; energy -150763.195533
N1 -0.00042 -0.00046 -0.00086
N2 -0.00109 -0.00057 0.00201
N3 0.00091 -0.00140 0.00072
N4 0.00007 -0.00001 0.00017
N5 -0.00025 -0.00132 0.00195
N6 0.00056 0.00122 0.00049
N7 0.00007 -0.00045 0.00056
N8 0.00015 0.00008 -0.00031
N9 0.00000 -0.00011 0.00036
N10 0.00001 0.00025 -0.00019
N11 0.00005 -0.00025 -0.00010
N12 0.00025 -0.00022 -0.00047
N13 -0.00033 0.00024 0.00079
N14 -0.00012 -0.00012 -0.00003
N15 0.00007 0.00195 -0.00034
N16 -0.00105 0.00146 -0.00072
N17 0.00121 0.00058 -0.00208
N18 -0.00010 0.00000 0.00048
As1 0.00035 -0.00174 -0.00136
As2 -0.00103 -0.00253 0.00596
As3 -0.00014 -0.00065 0.00047
As4 -0.00014 0.00024 0.00041
As5 -0.00004 0.00000 0.00061
Se1 0.00010 -0.00008 0.00006
Se2 0.01629 -0.13751 -0.06817
Se3 -0.00001 0.00145 0.00168
Se4 0.00013 0.00001 -0.00032
Se5 -0.00006 -0.00013 -0.00058
Se6 -0.00013 -0.00013 0.00030
Se7 0.00013 0.00062 0.00051
Se8 -0.00020 0.00439 0.00127
Sb1 -0.01512 0.13769 0.06011
Sb2 -0.00020 0.00053 0.00062
Sb3 0.00006 -0.00080 -0.00139
Sb4 -0.00002 -0.00116 0.00029
Ta1 0.00003 -0.00070 -0.00075
Ta2 -0.00007 0.00012 -0.00139
Ta3 0.00007 0.00063 -0.00027
Ta4 -0.00003 -0.00082 -0.00060
Ta5 0.00004 -0.00035 0.00018

Se2 moved by 0.00228 -0.01483 -0.00009; energy -150763.195492
N1 0.00009 -0.00054 -0.00038
N2 -0.00110 -0.00056 0.00208
N3 0.00081 -0.00126 0.00067
N4 0.00007 -0.00014 -0.00041
N5 0.00026 0.00138 -0.00205
N6 0.00016 -0.00003 0.00050
N7 0.00009 -0.00041 0.00052
N8 0.00019 0.00005 -0.00011
N9 -0.00001 -0.00003 -0.00021
N10 -0.00003 0.00020 -0.00032
N11 0.00012 -0.00023 -0.00028
N12 0.00040 -0.00044 -0.00042
N13 -0.00048 0.00048 0.00086
N14 -0.00018 -0.00014 0.00013
N15 -0.00010 -0.00213 0.00021
N16 -0.00095 0.00132 -0.00064
N17 0.00123 0.00058 -0.00215
N18 -0.00004 -0.00046 -0.00006
As1 -0.00019 0.00056 0.00223
As2 0.00123 0.00382 -0.00701
As3 -0.00006 -0.00074 -0.00098
As4 0.00009 0.00122 -0.00096
As5 -0.00010 -0.00051 -0.00037
Se1 0.00012 0.00023 -0.00018
Se2 -0.01786 0.14194 0.07110
Se3 0.00008 0.00006 -0.00034
Se4 0.00009 -0.00001 -0.00061
Se5 0.00005 -0.00080 0.00064
Se6 -0.00009 0.00037 -0.00022
Se7 0.00012 0.00021 0.00034
Se8 0.00033 -0.00390 -0.00373
Sb1 0.01598 -0.14214 -0.06269
Sb2 -0.00020 0.00022 0.00095
Sb3 -0.00020 -0.00051 0.00312
Sb4 0.00004 0.00217 0.00025
Ta1 0.00004 0.00087 0.00001
Ta2 -0.00012 -0.00086 -0.00085
Ta3 0.00007 0.00064 0.00026
Ta4 -0.00001 -0.00012 0.00049
Ta5 0.00006 -0.00041 0.00067

Se2 moved by -0.00101 -0.00171 0.01487; energy -150763.196237
N1 -0.00064 -0.00103 -0.00066
N2 -0.00111 -0.00056 0.00202
N3 0.00085 -0.00135 0.00066
N4 0.00007 0.00005 -0.00031
N5 -0.00010 -0.00040 0.00162
N6 0.00077 0.00039 0.00094
N7 0.00008 -0.00013 0.00096
N8 0.00009 0.00013 -0.00027
N9 0.00000 0.00012 0.00022
N10 0.00006 0.00014 -0.00039
N11 0.00009 -0.00030 -0.00014
N12 0.00026 -0.00026 -0.00041
N13 -0.00033 0.00031 0.00076
N14 -0.00015 -0.00008 0.00000
N15 0.00010 0.00161 0.00000
N16 -0.00099 0.00140 -0.00065
N17 0.00122 0.00057 -0.00210
N18 -0.00008 -0.00063 0.00035
As1 0.00022 -0.00451 0.00502
As2 -0.00039 0.01410 0.00168
As3 -0.00011 -0.00052 -0.00003
As4 -0.00007 0.00271 -0.00112
As5 -0.00007 -0.00079 0.00058
Se1 0.00010 -0.00001 -0.00002
Se2 0.00761 -0.05286 -0.04931
Se3 0.00001 0.00066 0.00044
Se4 0.00012 -0.00016 -0.00036
Se5 -0.00004 -0.00065 0.00074
Se6 -0.00012 0.00032 -0.00041
Se7 0.00013 0.00023 0.00063
Se8 -0.00007 0.00027 -0.00202
Sb1 -0.00734 0.04284 0.03914
Sb2 -0.00020 0.00048 0.00062
Sb3 -0.00001 -0.00114 0.00119
Sb4 0.00000 -0.00041 0.00168
Ta1 0.00003 0.00117 -0.00023
Ta2 -0.00008 -0.00091 -0.00146
Ta3 0.00007 0.00037 -0.00012
Ta4 -0.00002 -0.00084 0.00012
Ta5 0.00005 -0.00039 0.00069

Se2 moved by 0.00101 0.00171 -0.01487; energy -150763.196261
N1 0.00029 0.00000 -0.00058
N2 -0.00109 -0.00058 0.00207
N3 0.00087 -0.00131 0.00072
N4 0.00007 -0.00019 0.00008
N5 0.00011 0.00050 -0.00171
N6 -0.00005 0.00078 0.00008
N7 0.00008 -0.00074 0.00012
N8 0.00025 0.00001 -0.00016
N9 -0.00001 -0.00027 -0.00007
N10 -0.00008 0.00031 -0.00012
N11 0.00008 -0.00019 -0.00024
N12 0.00039 -0.00040 -0.00048
N13 -0.00047 0.00041 0.00089
N14 -0.00015 -0.00017 0.00009
N15 -0.00012 -0.00179 -0.00014
N16 -0.00101 0.00138 -0.00070
N17 0.00121 0.00060 -0.00213
N18 -0.00006 0.00018 0.00007
As1 -0.00005 0.00343 -0.00427
As2 0.00059 -0.01312 -0.00288
As3 -0.00009 -0.00090 -0.00050
As4 0.00002 -0.00129 0.00061
As5 -0.00007 0.00027 -0.00031
Se1 0.00011 0.00015 -0.00011
Se2 -0.00804 0.05390 0.04864
Se3 0.00006 0.00085 0.00092
Se4 0.00010 0.00016 -0.00057
Se5 0.00003 -0.00029 -0.00069
Se6 -0.00010 -0.00009 0.00050
Se7 0.00012 0.00060 0.00021
Se8 0.00019 0.00022 -0.00044
Sb1 0.00709 -0.04369 -0.03788
Sb2 -0.00020 0.00027 0.00095
Sb3 -0.00013 -0.00021 0.00052
Sb4 0.00002 0.00156 -0.00119
Ta1 0.00004 -0.00102 -0.00052
Ta2 -0.00010 0.00019 -0.00078
Ta3 0.00007 0.00090 0.00011
Ta4 -0.00001 -0.00011 -0.00024
Ta5 0.00006 -0.00036 0.00016

Se3 moved by 0.01500 0.00000 -0.00004; energy -150763.196274
N1 -0.00017 -0.00050 -0.00063
N2 -0.00110 -0.00057 0.00204
N3 0.00086 -0.00133 0.00070
N4 0.00098 -0.00010 -0.00015
N5 0.00001 0.00005 -0.00006
N6 0.00036 0.00060 0.00050
N7 0.00011 -0.00046 0.00046
N8 0.00017 0.00007 -0.00021
N9 -0.00469 -0.00008 0.00025
N10 -0.00001 0.00022 -0.00025
N11 0.00009 -0.00024 -0.00019
N12 0.00035 -0.00032 -0.00045
N13 -0.00041 0.00036 0.00083
N14 -0.00016 -0.00013 0.00005
N15 -0.00001 -0.00010 -0.00008
N16 -0.00101 0.00139 -0.00068
N17 0.00122 0.00058 -0.00211
N18 -0.00055 -0.00014 0.00024
As1 0.00010 -0.00056 0.00041
As2 0.00004 0.00056 -0.00054
As3 0.00135 -0.00069 -0.00029
As4 0.00062 0.00071 -0.00026
As5 0.00029 -0.00027 0.00013
Se1 0.00053 0.00007 -0.00006
Se2 0.00024 0.00045 0.00005
Se3 -0.03973 0.00047 -0.00008
Se4 -0.00047 0.00001 -0.00047
Se5 0.00259 -0.00045 -0.00001
Se6 0.00078 0.00009 0.00004
Se7 0.00011 0.00038 0.00043
Se8 0.01071 0.00028 -0.00113
Sb1 -0.00008 -0.00040 0.00019
Sb2 -0.00017 0.00037 0.00078
Sb3 0.01296 -0.00044 0.00126
Sb4 -0.00008 0.00055 0.00028
Ta1 0.00289 0.00007 -0.00039
Ta2 0.00750 -0.00034 -0.00096
Ta3 -0.00235 0.00068 -0.00001
Ta4 0.00650 -0.00047 -0.00003
Ta5 -0.00035 -0.00040 0.00043

Se3 moved by -0.01500 0.00000 0.00004; energy -150763.196271
N1 -0.00017 -0.00050 -0.00062
N2 -0.00110 -0.00056 0.00205
N3 0.00086 -0.00133 0.00069
N4 -0.00084 -0.00009 -0.00017
N5 0.00001 0.00005 -0.00006
N6 0.00036 0.00060 0.00049
N7 0.00005 -0.00040 0.00049
N8 0.00017 0.00007 -0.00021
N9 0.00468 -0.00004 0.00024
N10 -0.00001 0.00022 -0.00025
N11 0.00008 -0.00024 -0.00019
N12 0.00031 -0.00034 -0.00044
N13 -0.00040 0.00036 0.00082
N14 -0.00014 -0.00013 0.00005
N15 -0.00002 -0.00011 -0.00007
N16 -0.00100 0.00139 -0.00068
N17 0.00122 0.00058 -0.00212
N18 0.00041 -0.00017 0.00021
As1 0.00007 -0.00056 0.00040
As2 0.00013 0.00056 -0.00054
As3 -0.00154 -0.00067 -0.00027
As4 -0.00067 0.00071 -0.00027
As5 -0.00043 -0.00026 0.00012
Se1 -0.00031 0.00008 -0.00005
Se2 -0.00037 0.00046 0.00005
Se3 0.03980 0.00044 -0.00024
Se4 0.00069 0.00000 -0.00047
Se5 -0.00260 -0.00040 0.00002
Se6 -0.00100 0.00010 0.00003
Se7 0.00015 0.00036 0.00040
Se8 -0.01059 0.00023 -0.00110
Sb1 -0.00045 -0.00040 0.00020
Sb2 -0.00024 0.00037 0.00079
Sb3 -0.01311 -0.00046 0.00127
Sb4 0.00010 0.00055 0.00027
Ta1 -0.00282 0.00008 -0.00031
Ta2 -0.00768 -0.00041 -0.00095
Ta3 0.00249 0.00063 -0.00003
Ta4 -0.00653 -0.00045 0.00009
Ta5 0.00045 -0.00038 0.00041

Se3 moved by -0.00228 0.01483 0.00009; energy -150763.195930
N1 -0.00017 -0.00054 -0.00062
N2 -0.00115 -0.00060 0.00205
N3 0.00087 -0.00137 0.00072
N4 -0.00003 0.00045 0.00619
N5 0.00000 0.00002 -0.00007
N6 0.00037 0.00065 0.00046
N7 0.00003 -0.00715 -0.00790
N8 0.00016 0.00009 -0.00022
N9 0.00071 -0.01285 0.00943
N10 0.00000 0.00020 -0.00025
N11 0.00008 -0.00024 -0.00015
N12 0.00033 -0.00051 -0.00040
N13 -0.00044 0.00047 0.00086
N14 -0.00014 -0.00012 0.00001
N15 0.00000 -0.00007 -0.00009
N16 -0.00101 0.00143 -0.00068
N17 0.00127 0.00063 -0.00214
N18 0.00003 0.01459 0.00544
As1 0.00008 0.00010 0.00035
As2 0.00009 0.00039 -0.00067
As3 -0.00030 0.00136 -0.00065
As4 -0.00012 -0.00691 -0.00288
As5 -0.00013 0.00051 0.00011
Se1 0.00004 -0.00031 0.00068
Se2 -0.00011 0.00115 0.00003
Se3 0.00615 -0.08616 -0.01218
Se4 0.00020 0.00103 -0.00048
Se5 -0.00049 0.01510 -0.00454
Se6 -0.00024 0.01925 0.00212
Se7 0.00017 0.00489 0.00065
Se8 -0.00153 0.00021 0.01033
Sb1 -0.00030 -0.00184 0.00055
Sb2 -0.00021 0.00005 0.00014
Sb3 -0.00211 0.01865 0.00135
Sb4 0.00002 -0.00305 -0.00201
Ta1 -0.00041 0.00132 0.00223
Ta2 -0.00125 0.02095 -0.01323
Ta3 0.00043 0.01086 0.00043
Ta4 -0.00101 0.00717 0.00649
Ta5 0.00011 0.00019 -0.00145

Se3 moved by 0.00228 -0.01483 -0.00009; energy -150763.195907
N1 -0.00017 -0.00046 -0.00064
N2 -0.00105 -0.00053 0.00204
N3 0.00085 -0.00129 0.00067
N4 0.00018 -0.00058 -0.00657
N5 0.00002 0.00007 -0.00006
N6 0.00035 0.00055 0.00052
N7 0.00012 0.00632 0.00900
N8 0.00018 0.00004 -0.00020
N9 -0.00074 0.01288 -0.00939
N10 -0.00002 0.00025 -0.00026
N11 0.00009 -0.00025 -0.00023
N12 0.00032 -0.00014 -0.00048
N13 -0.00037 0.00025 0.00079
N14 -0.00016 -0.00013 0.00008
N15 -0.00002 -0.00014 -0.00006
N16 -0.00100 0.00134 -0.00068
N17 0.00117 0.00053 -0.00209
N18 -0.00017 -0.01520 -0.00518
As1 0.00009 -0.00121 0.00046
As2 0.00007 0.00074 -0.00041
As3 0.00009 -0.00284 0.00019
As4 0.00008 0.00836 0.00236
As5 0.00000 -0.00099 0.00012
Se1 0.00018 0.00044 -0.00083
Se2 -0.00002 -0.00025 0.00006
Se3 -0.00590 0.08799 0.01579
Se4 0.00002 -0.00106 -0.00045
Se5 0.00045 -0.01574 0.00447
Se6 0.00002 -0.01934 -0.00205
Se7 0.00008 -0.00406 0.00018
Se8 0.00161 0.00023 -0.01303
Sb1 -0.00024 0.00109 -0.00016
Sb2 -0.00020 0.00073 0.00142
Sb3 0.00184 -0.01966 0.00125
Sb4 0.00001 0.00414 0.00249
Ta1 0.00048 -0.00125 -0.00297
Ta2 0.00109 -0.02100 0.00976
Ta3 -0.00029 -0.00967 -0.00034
Ta4 0.00095 -0.00928 -0.00788
Ta5 -0.00002 -0.00095 0.00235

Se3 moved by -0.00101 -0.00171 0.01487; energy -150763.195662
N1 -0.00016 -0.00053 -0.00061
N2 -0.00112 -0.00061 0.00195
N3 0.00089 -0.00143 0.00074
N4 0.00002 0.00363 0.00144
N5 0.00000 -0.00002 -0.00008
N6 0.00036 0.00064 0.00047
N7 0.00011 0.00028 0.00612
N8 0.00016 0.00011 -0.00024
N9 0.00040 0.00612 0.03362
N10 0.00000 0.00017 -0.00023
N11 0.00009 -0.00025 -0.00015
N12 0.00034 -0.00045 -0.00045
N13 -0.00044 0.00044 0.00086
N14 -0.00017 -0.00011 0.00000
N15 0.00000 -0.00003 -0.00002
N16 -0.00102 0.00149 -0.00068
N17 0.00124 0.00063 -0.00207
N18 -0.00002 0.01270 0.00312
As1 0.00008 -0.00011 0.00040
As2 0.00009 0.00024 -0.00096
As3 -0.00020 0.00119 -0.00260
As4 -0.00010 -0.00158 -0.00215
As5 -0.00009 -0.00126 0.00295
Se1 0.00006 0.00148 0.00125
Se2 -0.00008 0.00139 -0.00007
Se3 0.00256 -0.00318 -0.12212
Se4 0.00014 0.00001 -0.00192
Se5 -0.00023 -0.00908 -0.00263
Se6 -0.00016 -0.00152 -0.00317
Se7 0.00009 -0.00843 -0.00025
Se8 -0.00065 0.00387 0.01270
Sb1 -0.00028 -0.00270 0.00065
Sb2 -0.00019 -0.00106 0.00157
Sb3 -0.00102 0.00731 0.00498
Sb4 0.00003 0.00040 0.00415
Ta1 -0.00012 0.00316 0.00203
Ta2 -0.00051 -0.00443 0.03879
Ta3 0.00026 -0.00365 -0.00023
Ta4 -0.00044 -0.00211 0.02297
Ta5 0.00009 -0.00277 -0.00011

Se3 moved by 0.00101 0.00171 -0.01487; energy -150763.195639
N1 -0.00017 -0.00048 -0.00065
N2 -0.00108 -0.00053 0.00214
N3 0.00083 -0.00123 0.00065
N4 0.00012 -0.00374 -0.00167
N5 0.00002 0.00011 -0.00005
N6 0.00036 0.00056 0.00052
N7 0.00005 -0.00132 -0.00522
N8 0.00019 0.00003 -0.00019
N9 -0.00043 -0.00651 -0.03410
N10 -0.00003 0.00028 -0.00028
N11 0.00007 -0.00023 -0.00023
N12 0.00031 -0.00021 -0.00044
N13 -0.00037 0.00028 0.00079
N14 -0.00013 -0.00014 0.00010
N15 -0.00002 -0.00018 -0.00013
N16 -0.00098 0.00129 -0.00067
N17 0.00120 0.00053 -0.00216
N18 -0.00012 -0.01322 -0.00269
As1 0.00010 -0.00098 0.00043
As2 0.00008 0.00087 -0.00013
As3 0.00000 -0.00256 0.00197
As4 0.00005 0.00290 0.00153
As5 -0.00005 0.00069 -0.00260
Se1 0.00015 -0.00135 -0.00135
Se2 -0.00005 -0.00047 0.00017
Se3 -0.00226 0.00330 0.12679
Se4 0.00008 -0.00002 0.00099
Se5 0.00023 0.00789 0.00278
Se6 -0.00005 0.00198 0.00328
Se7 0.00017 0.00943 0.00100
Se8 0.00076 -0.00326 -0.01489
Sb1 -0.00026 0.00187 -0.00025
Sb2 -0.00021 0.00183 -0.00001
Sb3 0.00074 -0.00822 -0.00251
Sb4 -0.00002 0.00078 -0.00351
Ta1 0.00019 -0.00293 -0.00276
Ta2 0.00028 0.00608 -0.04346
Ta3 -0.00013 0.00503 -0.00004
Ta4 0.00039 -0.00025 -0.02406
Ta5 0.00002 0.00205 0.00096

Se4 moved by 0.01500 0.00000 -0.00004; energy -150763.196022
N1 -0.00017 -0.00050 -0.00063
N2 -0.00114 -0.00066 0.00171
N3 0.00086 -0.00133 0.00070
N4 -0.00385 0.00014 -0.00003
N5 0.00001 0.00005 -0.00006
N6 0.00036 0.00060 0.00049
N7 -0.00035 -0.00040 0.00056
N8 0.00017 0.00006 -0.00022
N9 -0.00109 -0.00006 0.00009
N10 -0.00001 0.00023 -0.00025
N11 -0.00016 -0.00018 -0.00006
N12 0.00032 -0.00033 -0.00044
N13 -0.00040 0.00036 0.00082
N14 0.00087 -0.00024 0.00038
N15 -0.00001 -0.00010 -0.00007
N16 -0.00100 0.00138 -0.00068
N17 0.00099 0.00026 -0.00210
N18 -0.00012 -0.00017 0.00017
As1 -0.00023 -0.00056 0.00041
As2 0.00022 0.00056 -0.00054
As3 -0.00013 -0.00070 -0.00027
As4 -0.00246 0.00071 -0.00030
As5 -0.00007 -0.00026 0.00012
Se1 -0.00200 0.00015 -0.00004
Se2 -0.00014 0.00045 0.00005
Se3 -0.00055 0.00078 0.00068
Se4 -0.07270 -0.00026 -0.00136
Se5 -0.00017 -0.00046 -0.00001
Se6 0.00000 0.00010 0.00005
Se7 0.00866 0.00030 0.00042
Se8 -0.00003 0.00023 -0.00122
Sb1 -0.00029 -0.00039 0.00019
Sb2 -0.00207 0.00023 0.00082
Sb3 0.00000 -0.00069 0.00086
Sb4 0.00001 0.00055 0.00026
Ta1 0.01411 0.00015 -0.00033
Ta2 0.00176 -0.00046 -0.00111
Ta3 -0.00075 0.00064 0.00001
Ta4 0.00055 -0.00051 -0.00014
Ta5 0.06100 0.00028 0.00109

Se4 moved by -0.01500 0.00000 0.00004; energy -150763.196025
N1 -0.00017 -0.00050 -0.00063
N2 -0.00106 -0.00045 0.00239
N3 0.00086 -0.00133 0.00069
N4 0.00399 0.00011 -0.00016
N5 0.00001 0.00005 -0.00006
N6 0.00036 0.00060 0.00049
N7 0.00051 -0.00041 0.00053
N8 0.00017 0.00007 -0.00021
N9 0.00108 -0.00010 0.00007
N10 -0.00001 0.00022 -0.00026
N11 0.00033 -0.00031 -0.00033
N12 0.00033 -0.00033 -0.00045
N13 -0.00040 0.00036 0.00083
N14 -0.00117 0.00000 -0.00031
N15 -0.00001 -0.00011 -0.00007
N16 -0.00100 0.00139 -0.00067
N17 0.00144 0.00091 -0.00212
N18 -0.00002 -0.00015 0.00005
As1 0.00041 -0.00056 0.00042
As2 -0.00006 0.00056 -0.00054
As3 -0.00007 -0.00071 -0.00026
As4 0.00240 0.00067 -0.00032
As5 -0.00007 -0.00025 0.00014
Se1 0.00221 0.00007 -0.00004
Se2 0.00002 0.00044 0.00005
Se3 0.00062 0.00077 0.00069
Se4 0.07292 -0.00150 -0.00175
Se5 0.00017 -0.00049 0.00000
Se6 -0.00022 0.00015 0.00005
Se7 -0.00840 0.00045 0.00055
Se8 0.00015 0.00023 -0.00124
Sb1 -0.00025 -0.00038 0.00020
Sb2 0.00167 0.00029 0.00071
Sb3 -0.00015 -0.00067 0.00083
Sb4 0.00001 0.00054 0.00025
Ta1 -0.01404 0.00002 -0.00029
Ta2 -0.00194 -0.00042 -0.00103
Ta3 0.00088 0.00066 -0.00002
Ta4 -0.00059 -0.00050 -0.00002
Ta5 -0.06089 0.00054 0.00189

Se4 moved by -0.00228 0.01483 0.00009; energy -150763.195440
N1 -0.00018 -0.00052 -0.00062
N2 -0.00111 0.00162 0.00294
N3 0.00091 -0.00129 0.00076
N4 0.00068 0.00138 0.00787
N5 0.00001 0.00008 -0.00004
N6 0.00037 0.00062 0.00049
N7 0.00016 0.00207 0.00423
N8 0.00014 0.00020 -0.00012
N9 0.00016 0.00433 0.00018
N10 0.00001 0.00013 -0.00028
N11 -0.00008 -0.00011 0.00020
N12 0.00032 -0.00036 -0.00043
N13 -0.00040 0.00040 0.00080
N14 -0.00014 -0.00019 -0.00043
N15 -0.00001 -0.00013 -0.00010
N16 -0.00105 0.00134 -0.00073
N17 0.00085 0.00152 -0.00113
N18 0.00001 0.00068 0.02657
As1 0.00013 -0.00147 0.00077
As2 0.00006 0.00113 -0.00089
As3 -0.00010 -0.00069 -0.00017
As4 0.00031 0.00033 -0.00292
As5 -0.00007 -0.00022 0.00009
Se1 0.00048 0.01278 -0.00051
Se2 -0.00005 0.00046 -0.00010
Se3 0.00013 0.00182 0.00081
Se4 0.01196 -0.15271 -0.03871
Se5 0.00002 0.00095 0.00027
Se6 -0.00013 -0.00015 0.00053
Se7 -0.00123 0.02281 -0.01455
Se8 0.00007 0.00018 -0.00100
Sb1 -0.00026 -0.00068 0.00042
Sb2 0.00011 0.03683 -0.00275
Sb3 -0.00009 -0.00047 0.00067
Sb4 0.00001 0.00053 0.00025
Ta1 -0.00208 0.00831 0.00035
Ta2 -0.00037 -0.00377 -0.00445
Ta3 0.00018 -0.00232 -0.00471
Ta4 -0.00012 -0.00204 -0.00386
Ta5 -0.00963 0.06656 0.03033

Se4 moved by 0.00228 -0.01483 -0.00009; energy -150763.195430
N1 -0.00016 -0.00048 -0.00063
N2 -0.00110 -0.00284 0.00112
N3 0.00082 -0.00137 0.00063
N4 -0.00055 -0.00170 -0.00804
N5 0.00001 0.00001 -0.00008
N6 0.00035 0.00058 0.00050
N7 -0.00001 -0.00286 -0.00314
N8 0.00020 -0.00007 -0.00030
N9 -0.00018 -0.00445 -0.00001
N10 -0.00003 0.00032 -0.00023
N11 0.00025 -0.00037 -0.00057
N12 0.00033 -0.00030 -0.00046
N13 -0.00041 0.00032 0.00085
N14 -0.00017 -0.00006 0.00053
N15 -0.00001 -0.00008 -0.00005
N16 -0.00095 0.00143 -0.00063
N17 0.00160 -0.00038 -0.00317
N18 -0.00017 -0.00141 -0.02611
As1 0.00004 0.00036 0.00003
As2 0.00010 0.00000 -0.00020
As3 -0.00010 -0.00072 -0.00037
As4 -0.00037 0.00112 0.00240
As5 -0.00007 -0.00029 0.00017
Se1 -0.00026 -0.01223 0.00044
Se2 -0.00008 0.00043 0.00020
Se3 -0.00006 -0.00027 0.00055
Se4 -0.01122 0.14953 0.03609
Se5 -0.00003 -0.00185 -0.00027
Se6 -0.00009 0.00038 -0.00044
Se7 0.00156 -0.02221 0.01572
Se8 0.00005 0.00028 -0.00146
Sb1 -0.00027 -0.00010 -0.00002
Sb2 -0.00047 -0.03444 0.00364
Sb3 -0.00006 -0.00089 0.00103
Sb4 0.00001 0.00056 0.00026
Ta1 0.00215 -0.00836 -0.00096
Ta2 0.00020 0.00284 0.00230
Ta3 -0.00005 0.00359 0.00462
Ta4 0.00008 0.00110 0.00371
Ta5 0.00912 -0.06516 -0.02761

Se4 moved by -0.00101 -0.00171 0.01487; energy -150763.195498
N1 -0.00015 -0.00047 -0.00062
N2 -0.00109 -0.00002 0.00187
N3 0.00088 -0.00142 0.00067
N4 0.00042 0.00857 0.00312
N5 0.00000 -0.00006 -0.00006
N6 0.00034 0.00058 0.00049
N7 0.00008 -0.00349 -0.00470
N8 0.00020 0.00006 -0.00030
N9 0.00003 0.00354 -0.00540
N10 -0.00003 0.00024 -0.00026
N11 -0.00051 0.00028 0.00081
N12 0.00035 -0.00033 -0.00043
N13 -0.00043 0.00037 0.00083
N14 0.00089 -0.00082 0.00157
N15 -0.00001 0.00000 -0.00006
N16 -0.00100 0.00147 -0.00070
N17 0.00100 0.00123 -0.00120
N18 0.00000 0.02812 0.03369
As1 0.00011 0.00017 -0.00002
As2 0.00007 0.00003 -0.00031
As3 -0.00010 -0.00060 -0.00037
As4 0.00019 0.00375 0.00479
As5 -0.00007 -0.00027 -0.00041
Se1 0.00018 -0.01705 -0.00865
Se2 -0.00006 0.00059 0.00019
Se3 0.00007 0.00062 -0.00080
Se4 0.00489 -0.01919 -0.14356
Se5 0.00004 -0.00337 0.00006
Se6 -0.00012 -0.00159 -0.00067
Se7 -0.00045 -0.01539 0.00449
Se8 0.00006 0.00038 -0.00135
Sb1 -0.00026 -0.00033 0.00014
Sb2 -0.00001 0.00955 0.00302
Sb3 -0.00007 -0.00091 0.00214
Sb4 0.00001 0.00074 0.00032
Ta1 -0.00087 -0.01371 0.05574
Ta2 -0.00019 0.00149 0.00338
Ta3 0.00017 -0.00485 0.01360
Ta4 -0.00006 -0.00632 0.00390
Ta5 -0.00450 0.02835 0.03508

Se4 moved by 0.00101 0.00171 -0.01487; energy -150763.195584
N1 -0.00019 -0.00053 -0.00063
N2 -0.00111 -0.00113 0.00222
N3 0.00084 -0.00124 0.00071
N4 -0.00026 -0.00878 -0.00338
N5 0.00002 0.00015 -0.00007
N6 0.00038 0.00062 0.00049
N7 0.00008 0.00268 0.00585
N8 0.00014 0.00007 -0.00013
N9 -0.00004 -0.00367 0.00557
N10 0.00001 0.00021 -0.00025
N11 0.00070 -0.00079 -0.00123
N12 0.00031 -0.00033 -0.00046
N13 -0.00038 0.00035 0.00082
N14 -0.00123 0.00059 -0.00156
N15 -0.00002 -0.00021 -0.00009
N16 -0.00100 0.00130 -0.00065
N17 0.00144 -0.00008 -0.00305
N18 -0.00014 -0.02807 -0.03266
As1 0.00006 -0.00127 0.00083
As2 0.00009 0.00110 -0.00076
As3 -0.00010 -0.00081 -0.00016
As4 -0.00024 -0.00219 -0.00518
As5 -0.00007 -0.00024 0.00066
Se1 0.00002 0.01720 0.00873
Se2 -0.00007 0.00031 -0.00009
Se3 0.00000 0.00089 0.00214
Se4 -0.00439 0.01940 0.13709
Se5 -0.00005 0.00233 0.00004
Se6 -0.00009 0.00179 0.00076
Se7 0.00068 0.01618 -0.00380
Se8 0.00006 0.00007 -0.00112
Sb1 -0.00027 -0.00044 0.00026
Sb2 -0.00037 -0.00906 -0.00172
Sb3 -0.00007 -0.00043 -0.00043
Sb4 0.00001 0.00035 0.00019
Ta1 0.00094 0.01263 -0.05176
Ta2 0.00000 -0.00225 -0.00563
Ta3 -0.00003 0.00625 -0.01372
Ta4 0.00002 0.00531 -0.00402
Ta5 0.00433 -0.02830 -0.03381

Se5 moved by 0.01500 0.00000 -0.00004; energy -150763.196131
N1 -0.00017 -0.00051 -0.00063
N2 -0.00101 -0.00058 0.00201
N3 0.00086 -0.00133 0.00069
N4 0.00077 -0.00009 -0.00013
N5 0.00002 0.00005 -0.00006
N6 0.00036 0.00061 0.00050
N7 0.00840 -0.00042 0.00061
N8 0.00017 0.00006 -0.00021
N9 0.00025 -0.00023 0.00012
N10 -0.00001 0.00023 -0.00025
N11 0.00009 -0.00024 -0.00019
N12 0.00032 -0.00033 -0.00044
N13 -0.00040 0.00036 0.00083
N14 -0.00017 -0.00013 0.00005
N15 -0.00002 -0.00010 -0.00007
N16 -0.00100 0.00139 -0.00068
N17 0.00119 0.00059 -0.00210
N18 -0.00085 -0.00030 0.00020
As1 0.00431 -0.00050 0.00042
As2 0.00174 0.00058 -0.00052
As3 -0.00028 -0.00069 -0.00028
As4 -0.00144 0.00065 -0.00025
As5 -0.00008 -0.00026 0.00009
Se1 0.00028 0.00006 -0.00007
Se2 0.00032 0.00045 0.00004
Se3 0.00263 0.00070 0.00064
Se4 -0.00006 -0.00003 -0.00042
Se5 -0.05638 0.00060 0.00123
Se6 0.00209 0.00011 0.00004
Se7 0.00914 0.00043 0.00036
Se8 0.00005 0.00023 -0.00122
Sb1 -0.00024 -0.00039 0.00021
Sb2 -0.00003 0.00039 0.00081
Sb3 -0.00091 -0.00070 0.00090
Sb4 0.00033 0.00057 0.00026
Ta1 0.01548 0.00014 -0.00039
Ta2 0.01868 -0.00122 -0.00236
Ta3 -0.00108 0.00060 0.00003
Ta4 -0.00096 -0.00045 -0.00006
Ta5 -0.00243 -0.00033 0.00035

Se5 moved by -0.01500 0.00000 0.00004; energy -150763.196167
N1 -0.00016 -0.00049 -0.00063
N2 -0.00119 -0.00055 0.00208
N3 0.00086 -0.00133 0.00069
N4 -0.00063 -0.00005 -0.00014
N5 0.00000 0.00005 -0.00006
N6 0.00036 0.00059 0.00049
N7 -0.00824 -0.00034 0.00063
N8 0.00017 0.00007 -0.00021
N9 -0.00026 -0.00018 0.00007
N10 -0.00001 0.00022 -0.00025
N11 0.00008 -0.00025 -0.00019
N12 0.00033 -0.00033 -0.00044
N13 -0.00040 0.00036 0.00083
N14 -0.00013 -0.00013 0.00005
N15 -0.00001 -0.00011 -0.00007
N16 -0.00100 0.00139 -0.00068
N17 0.00125 0.00058 -0.00214
N18 0.00071 -0.00025 0.00021
As1 -0.00414 -0.00049 0.00047
As2 -0.00158 0.00060 -0.00046
As3 0.00008 -0.00072 -0.00027
As4 0.00139 0.00051 -0.00036
As5 -0.00006 -0.00025 0.00017
Se1 -0.00006 0.00008 -0.00006
Se2 -0.00045 0.00045 0.00007
Se3 -0.00257 0.00081 0.00075
Se4 0.00028 -0.00003 -0.00048
Se5 0.05638 -0.00014 0.00042
Se6 -0.00231 0.00028 0.00008
Se7 -0.00889 0.00043 0.00040
Se8 0.00007 0.00023 -0.00124
Sb1 -0.00030 -0.00037 0.00018
Sb2 -0.00038 0.00037 0.00077
Sb3 0.00076 -0.00064 0.00077
Sb4 -0.00032 0.00050 0.00024
Ta1 -0.01542 0.00026 -0.00043
Ta2 -0.01887 -0.00080 -0.00170
Ta3 0.00122 0.00060 0.00001
Ta4 0.00092 -0.00053 -0.00002
Ta5 0.00254 -0.00045 0.00052

Se5 moved by -0.00228 0.01483 0.00009; energy -150763.195884
N1 -0.00016 -0.00048 -0.00062
N2 -0.00107 -0.00060 0.00199
N3 0.00088 -0.00139 0.00070
N4 -0.00006 0.00460 -0.00235
N5 0.00000 0.00003 -0.00006
N6 0.00035 0.00059 0.00050
N7 -0.00105 0.01291 0.03128
N8 0.00016 0.00008 -0.00024
N9 -0.00004 0.01086 -0.00039
N10 0.00000 0.00021 -0.00024
N11 0.00011 -0.00029 -0.00019
N12 0.00033 -0.00029 -0.00045
N13 -0.00040 0.00034 0.00081
N14 -0.00018 -0.00004 0.00002
N15 -0.00001 -0.00008 -0.00006
N16 -0.00101 0.00145 -0.00066
N17 0.00119 0.00059 -0.00207
N18 0.00007 0.00611 0.00159
As1 -0.00057 -0.00185 0.00517
As2 -0.00018 0.00339 -0.00056
As3 -0.00008 0.00010 -0.00117
As4 0.00020 0.01513 0.00015
As5 -0.00007 -0.00087 -0.00206
Se1 0.00009 0.00150 0.00112
Se2 -0.00013 0.00078 -0.00009
Se3 -0.00039 0.01604 -0.00604
Se4 0.00015 0.00141 -0.00318
Se5 0.00867 -0.09894 -0.01806
Se6 -0.00047 0.00561 0.00054
Se7 -0.00120 -0.00601 -0.00113
Se8 0.00006 -0.00022 -0.00206
Sb1 -0.00028 -0.00031 -0.00001
Sb2 -0.00022 -0.00158 0.00083
Sb3 0.00007 0.00112 0.00789
Sb4 -0.00003 0.00306 0.00016
Ta1 -0.00259 0.01932 -0.01502
Ta2 -0.00296 0.02593 0.00658
Ta3 0.00025 -0.01163 -0.00423
Ta4 0.00016 -0.00711 0.00206
Ta5 0.00042 0.00051 -0.00044

Se5 moved by 0.00228 -0.01483 -0.00009; energy -150763.195784
N1 -0.00018 -0.00052 -0.00064
N2 -0.00112 -0.00053 0.00209
N3 0.00085 -0.00127 0.00069
N4 0.00020 -0.00476 0.00210
N5 0.00001 0.00006 -0.00007
N6 0.00037 0.00061 0.00049
N7 0.00129 -0.01370 -0.03043
N8 0.00018 0.00006 -0.00019
N9 0.00002 -0.01084 0.00053
N10 -0.00002 0.00024 -0.00027
N11 0.00006 -0.00020 -0.00019
N12 0.00032 -0.00037 -0.00043
N13 -0.00040 0.00038 0.00084
N14 -0.00012 -0.00021 0.00007
N15 -0.00001 -0.00013 -0.00009
N16 -0.00099 0.00132 -0.00070
N17 0.00125 0.00057 -0.00216
N18 -0.00020 -0.00657 -0.00121
As1 0.00073 0.00073 -0.00430
As2 0.00033 -0.00223 -0.00051
As3 -0.00012 -0.00149 0.00064
As4 -0.00026 -0.01339 -0.00064
As5 -0.00007 0.00036 0.00229
Se1 0.00012 -0.00135 -0.00124
Se2 0.00000 0.00012 0.00019
Se3 0.00049 -0.01484 0.00736
Se4 0.00008 -0.00142 0.00219
Se5 -0.00910 0.09779 0.02083
Se6 0.00024 -0.00518 -0.00041
Se7 0.00149 0.00681 0.00218
Se8 0.00006 0.00070 -0.00039
Sb1 -0.00026 -0.00048 0.00043
Sb2 -0.00018 0.00235 0.00075
Sb3 -0.00022 -0.00253 -0.00605
Sb4 0.00005 -0.00197 0.00036
Ta1 0.00253 -0.01745 0.01279
Ta2 0.00319 -0.02848 -0.01030
Ta3 -0.00011 0.01288 0.00420
Ta4 -0.00018 0.00616 -0.00207
Ta5 -0.00030 -0.00127 0.00130

Se5 moved by -0.00101 -0.00171 0.01487; energy -150763.195685
N1 -0.00017 -0.00048 -0.00063
N2 -0.00109 -0.00050 0.00192
N3 0.00087 -0.00135 0.00070
N4 0.00001 0.00116 -0.00239
N5 0.00000 -0.00004 -0.00002
N6 0.00036 0.00057 0.00051
N7 -0.00044 0.01581 0.02195
N8 0.00016 0.00008 -0.00023
N9 -0.00002 0.00718 0.00007
N10 0.00000 0.00021 -0.00024
N11 0.00010 -0.00025 -0.00019
N12 0.00033 -0.00034 -0.00043
N13 -0.00041 0.00037 0.00084
N14 -0.00016 -0.00012 0.00003
N15 -0.00001 -0.00002 -0.00011
N16 -0.00101 0.00141 -0.00068
N17 0.00120 0.00053 -0.00201
N18 -0.00002 -0.00713 -0.00253
As1 -0.00025 0.00350 0.00550
As2 -0.00004 0.00190 0.00113
As3 -0.00008 -0.00148 0.00084
As4 0.00007 -0.00523 -0.00301
As5 -0.00007 0.00024 0.00101
Se1 0.00009 0.00031 0.00011
Se2 -0.00009 -0.00021 0.00072
Se3 -0.00016 -0.00550 -0.00184
Se4 0.00012 0.00008 -0.00012
Se5 0.00372 -0.00802 -0.12001
Se6 -0.00025 0.00222 -0.00072
Se7 -0.00043 -0.00795 0.02270
Se8 0.00006 0.00094 -0.00268
Sb1 -0.00027 0.00089 -0.00081
Sb2 -0.00021 0.00002 0.00153
Sb3 -0.00002 -0.00370 0.00204
Sb4 -0.00001 -0.00208 0.00066
Ta1 -0.00099 -0.00844 0.03133
Ta2 -0.00130 0.02005 0.03875
Ta3 0.00016 -0.00230 0.00030
Ta4 0.00008 -0.00105 0.00583
Ta5 0.00021 -0.00128 0.00019

Se5 moved by 0.00101 0.00171 -0.01487; energy -150763.195668
N1 -0.00016 -0.00052 -0.00063
N2 -0.00111 -0.00063 0.00217
N3 0.00086 -0.00131 0.00069
N4 0.00013 -0.00126 0.00210
N5 0.00001 0.00013 -0.00010
N6 0.00036 0.00063 0.00047
N7 0.00058 -0.01699 -0.02101
N8 0.00018 0.00005 -0.00020
N9 0.00000 -0.00713 0.00000
N10 -0.00002 0.00024 -0.00026
N11 0.00007 -0.00023 -0.00019
N12 0.00032 -0.00032 -0.00046
N13 -0.00040 0.00035 0.00081
N14 -0.00014 -0.00013 0.00006
N15 -0.00002 -0.00018 -0.00004
N16 -0.00100 0.00137 -0.00068
N17 0.00124 0.00063 -0.00223
N18 -0.00012 0.00685 0.00294
As1 0.00041 -0.00450 -0.00465
As2 0.00019 -0.00074 -0.00217
As3 -0.00012 0.00006 -0.00136
As4 -0.00012 0.00643 0.00251
As5 -0.00007 -0.00075 -0.00079
Se1 0.00013 -0.00016 -0.00024
Se2 -0.00004 0.00110 -0.00060
Se3 0.00022 0.00704 0.00306
Se4 0.00010 -0.00014 -0.00082
Se5 -0.00392 0.00685 0.12183
Se6 0.00003 -0.00191 0.00077
Se7 0.00072 0.00911 -0.02219
Se8 0.00006 -0.00044 0.00016
Sb1 -0.00027 -0.00164 0.00119
Sb2 -0.00019 0.00074 0.00006
Sb3 -0.00012 0.00223 -0.00017
Sb4 0.00003 0.00310 -0.00010
Ta1 0.00105 0.01010 -0.03338
Ta2 0.00134 -0.02189 -0.04104
Ta3 -0.00003 0.00330 -0.00041
Ta4 -0.00011 0.00001 -0.00581
Ta5 -0.00011 0.00050 0.00075

Se6 moved by 0.01500 0.00000 -0.00004; energy -150763.196175
N1 -0.00016 -0.00049 -0.00063
N2 -0.00110 -0.00057 0.00204
N3 0.00086 -0.00133 0.00069
N4 0.01553 -0.00003 -0.00019
N5 0.00001 0.00005 -0.00006
N6 0.00036 0.00059 0.00049
N7 0.00112 -0.00042 0.00054
N8 0.00017 0.00007 -0.00021
N9 -0.00042 0.00006 0.00003
N10 -0.00001 0.00023 -0.00025
N11 0.00008 -0.00024 -0.00019
N12 0.00032 -0.00033 -0.00044
N13 -0.00040 0.00036 0.00082
N14 -0.00015 -0.00013 0.00005
N15 -0.00002 -0.00011 -0.00007
N16 -0.00100 0.00139 -0.00068
N17 0.00122 0.00058 -0.00212
N18 0.00554 -0.00024 0.00016
As1 0.00254 -0.00051 0.00038
As2 -0.00008 0.00056 -0.00051
As3 -0.00042 -0.00071 -0.00027
As4 0.00749 0.00093 -0.00030
As5 -0.00012 -0.00026 0.00013
Se1 0.00029 0.00007 -0.00007
Se2 0.00005 0.00045 0.00004
Se3 0.00092 0.00079 0.00074
Se4 0.00022 0.00000 -0.00047
Se5 0.00220 -0.00049 0.00005
Se6 -0.05291 -0.00050 0.00120
Se7 -0.00189 0.00041 0.00045
Se8 -0.00005 0.00023 -0.00123
Sb1 -0.00016 -0.00042 0.00022
Sb2 -0.00029 0.00039 0.00077
Sb3 -0.00001 -0.00069 0.00083
Sb4 -0.00009 0.00053 0.00023
Ta1 0.00540 0.00009 -0.00040
Ta2 -0.00190 -0.00038 -0.00114
Ta3 -0.00174 0.00066 0.00005
Ta4 0.02105 -0.00025 -0.00108
Ta5 -0.00246 -0.00038 0.00042

Se6 moved by -0.01500 0.00000 0.00004; energy -150763.196175
N1 -0.00017 -0.00051 -0.00063
N2 -0.00110 -0.00056 0.00205
N3 0.00086 -0.00133 0.00070
N4 -0.01539 -0.00002 -0.00010
N5 0.00000 0.00004 -0.00006
N6 0.00036 0.00061 0.00050
N7 -0.00096 -0.00042 0.00054
N8 0.00017 0.00007 -0.00021
N9 0.00041 0.00008 0.00007
N10 -0.00001 0.00022 -0.00025
N11 0.00008 -0.00024 -0.00019
N12 0.00033 -0.00033 -0.00045
N13 -0.00040 0.00036 0.00083
N14 -0.00015 -0.00013 0.00005
N15 -0.00001 -0.00010 -0.00008
N16 -0.00100 0.00139 -0.00068
N17 0.00122 0.00058 -0.00212
N18 -0.00569 -0.00023 0.00020
As1 -0.00237 -0.00054 0.00041
As2 0.00025 0.00057 -0.00052
As3 0.00022 -0.00070 -0.00028
As4 -0.00755 0.00087 -0.00021
As5 -0.00002 -0.00027 0.00011
Se1 -0.00008 0.00006 -0.00006
Se2 -0.00018 0.00045 0.00004
Se3 -0.00086 0.00078 0.00071
Se4 0.00000 0.00000 -0.00046
Se5 -0.00221 -0.00044 0.00003
Se6 0.05270 -0.00058 0.00124
Se7 0.00214 0.00042 0.00041
Se8 0.00017 0.00023 -0.00123
Sb1 -0.00038 -0.00041 0.00022
Sb2 -0.00011 0.00038 0.00077
Sb3 -0.00014 -0.00069 0.00087
Sb4 0.00010 0.00055 0.00025
Ta1 -0.00533 0.00005 -0.00042
Ta2 0.00171 -0.00039 -0.00115
Ta3 0.00188 0.00066 0.00000
Ta4 -0.02109 -0.00013 -0.00125
Ta5 0.00257 -0.00040 0.00040

Se6 moved by -0.00228 0.01483 0.00009; energy -150763.195589
N1 -0.00017 -0.00053 -0.00062
N2 -0.00107 -0.00052 0.00203
N3 0.00085 -0.00131 0.00069
N4 -0.00239 -0.00221 -0.01792
N5 0.00001 0.00005 -0.00010
N6 0.00037 0.00064 0.00047
N7 -0.00007 0.00300 0.00270
N8 0.00018 0.00005 -0.00020
N9 0.00006 0.00512 -0.00100
N10 -0.00002 0.00024 -0.00026
N11 0.00009 -0.00024 -0.00022
N12 0.00036 -0.00031 -0.00043
N13 -0.00043 0.00036 0.00084
N14 -0.00015 -0.00012 0.00008
N15 -0.00001 -0.00011 -0.00002
N16 -0.00099 0.00136 -0.00068
N17 0.00119 0.00054 -0.00210
N18 -0.00089 0.00023 0.00147
As1 -0.00030 0.00673 -0.00188
As2 0.00010 0.00079 -0.00238
As3 -0.00005 -0.00129 0.00152
As4 -0.00110 0.06523 0.02097
As5 -0.00006 0.00181 0.00169
Se1 0.00008 0.00020 -0.00072
Se2 -0.00008 0.00020 0.00022
Se3 -0.00011 0.02023 0.00113
Se4 0.00006 -0.00026 -0.00218
Se5 -0.00042 0.00484 0.00269
Se6 0.00816 -0.12829 0.00035
Se7 0.00047 0.00046 0.00025
Se8 0.00008 0.00038 -0.00192
Sb1 -0.00029 0.00018 0.00065
Sb2 -0.00018 0.00052 0.00156
Sb3 -0.00010 -0.00072 -0.00170
Sb4 0.00002 -0.00114 0.00018
Ta1 -0.00069 0.00798 0.00772
Ta2 0.00018 -0.00500 -0.00290
Ta3 0.00035 -0.00553 0.00178
Ta4 -0.00348 0.02268 -0.01468
Ta5 0.00045 0.00370 0.00293

Se6 moved by 0.00228 -0.01483 -0.00009; energy -150763.195591
N1 -0.00017 -0.00047 -0.00064
N2 -0.00113 -0.00061 0.00205
N3 0.00087 -0.00136 0.00070
N4 0.00246 0.00204 0.01774
N5 0.00001 0.00004 -0.00002
N6 0.00035 0.00056 0.00051
N7 0.00022 -0.00392 -0.00166
N8 0.00016 0.00008 -0.00023
N9 -0.00008 -0.00542 0.00116
N10 0.00000 0.00021 -0.00024
N11 0.00008 -0.00025 -0.00016
N12 0.00029 -0.00035 -0.00046
N13 -0.00038 0.00036 0.00081
N14 -0.00015 -0.00013 0.00001
N15 -0.00001 -0.00010 -0.00012
N16 -0.00101 0.00142 -0.00068
N17 0.00125 0.00062 -0.00213
N18 0.00078 -0.00061 -0.00090
As1 0.00047 -0.00812 0.00281
As2 0.00007 0.00030 0.00132
As3 -0.00014 -0.00014 -0.00205
As4 0.00093 -0.06934 -0.02311
As5 -0.00008 -0.00232 -0.00143
Se1 0.00014 -0.00006 0.00061
Se2 -0.00005 0.00070 -0.00012
Se3 0.00017 -0.01838 0.00024
Se4 0.00016 0.00025 0.00125
Se5 0.00041 -0.00589 -0.00265
Se6 -0.00798 0.13410 0.00224
Se7 -0.00023 0.00038 0.00055
Se8 0.00004 0.00008 -0.00060
Sb1 -0.00025 -0.00097 -0.00028
Sb2 -0.00022 0.00022 0.00002
Sb3 -0.00005 -0.00059 0.00354
Sb4 0.00000 0.00224 0.00034
Ta1 0.00082 -0.00813 -0.00863
Ta2 -0.00036 0.00440 0.00069
Ta3 -0.00021 0.00690 -0.00179
Ta4 0.00317 -0.02335 0.01350
Ta5 -0.00037 -0.00443 -0.00217

Se6 moved by -0.00101 -0.00171 0.01487; energy -150763.195542
N1 -0.00014 -0.00045 -0.00061
N2 -0.00113 -0.00061 0.00203
N3 0.00088 -0.00137 0.00072
N4 -0.00090 -0.00464 0.02925
N5 0.00000 -0.00005 -0.00005
N6 0.00033 0.00053 0.00053
N7 0.00000 -0.00382 -0.00313
N8 0.00015 0.00012 -0.00022
N9 0.00002 -0.00996 0.00057
N10 0.00001 0.00017 -0.00024
N11 0.00008 -0.00027 -0.00014
N12 0.00034 -0.00033 -0.00044
N13 -0.00042 0.00037 0.00083
N14 -0.00015 -0.00010 -0.00001
N15 -0.00001 -0.00001 -0.00008
N16 -0.00102 0.00144 -0.00069
N17 0.00125 0.00063 -0.00212
N18 -0.00038 0.01238 0.01616
As1 -0.00009 -0.00839 0.00129
As2 0.00010 -0.00172 0.00085
As3 -0.00008 -0.00116 -0.00005
As4 -0.00044 0.01908 0.02444
As5 -0.00007 0.00074 0.00151
Se1 0.00010 0.00037 0.00063
Se2 -0.00007 0.00075 -0.00040
Se3 -0.00003 0.00069 -0.00240
Se4 0.00010 0.00054 -0.00093
Se5 -0.00017 -0.00058 -0.00096
Se6 0.00287 0.01410 -0.13807
Se7 0.00027 0.00126 0.00074
Se8 0.00006 -0.00045 -0.00167
Sb1 -0.00027 -0.00155 0.00036
Sb2 -0.00019 -0.00035 0.00115
Sb3 -0.00007 0.00156 0.00209
Sb4 0.00003 0.00097 0.00381
Ta1 -0.00038 -0.00016 -0.00147
Ta2 0.00004 0.00188 0.00415
Ta3 0.00019 0.00778 -0.00129
Ta4 -0.00105 -0.02243 0.06337
Ta5 0.00023 -0.00699 0.00056

Se6 moved by 0.00101 0.00171 -0.01487; energy -150763.195495
N1 -0.00019 -0.00055 -0.00065
N2 -0.00107 -0.00052 0.00206
N3 0.00084 -0.00128 0.00067
N4 0.00107 0.00480 -0.03021
N5 0.00002 0.00014 -0.00008
N6 0.00039 0.00066 0.00046
N7 0.00016 0.00296 0.00422
N8 0.00019 0.00002 -0.00020
N9 -0.00004 0.00978 -0.00044
N10 -0.00003 0.00028 -0.00027
N11 0.00009 -0.00022 -0.00024
N12 0.00031 -0.00033 -0.00045
N13 -0.00039 0.00035 0.00082
N14 -0.00015 -0.00015 0.00011
N15 -0.00002 -0.00020 -0.00007
N16 -0.00099 0.00134 -0.00066
N17 0.00118 0.00054 -0.00212
N18 0.00027 -0.01311 -0.01614
As1 0.00026 0.00717 -0.00037
As2 0.00006 0.00278 -0.00190
As3 -0.00012 -0.00025 -0.00048
As4 0.00038 -0.01753 -0.02467
As5 -0.00008 -0.00124 -0.00122
Se1 0.00012 -0.00024 -0.00075
Se2 -0.00006 0.00016 0.00048
Se3 0.00009 0.00091 0.00367
Se4 0.00012 -0.00051 -0.00001
Se5 0.00016 -0.00029 0.00104
Se6 -0.00342 -0.01590 0.14113
Se7 -0.00001 -0.00043 0.00010
Se8 0.00006 0.00091 -0.00079
Sb1 -0.00027 0.00071 0.00009
Sb2 -0.00021 0.00111 0.00042
Sb3 -0.00007 -0.00291 -0.00041
Sb4 0.00000 0.00017 -0.00328
Ta1 0.00046 0.00042 0.00080
Ta2 -0.00023 -0.00266 -0.00631
Ta3 -0.00006 -0.00650 0.00123
Ta4 0.00131 0.02333 -0.06573
Ta5 -0.00014 0.00626 0.00015

Se7 moved by 0.01500 0.00000 -0.00004; energy -150763.195753
N1 -0.00016 -0.00050 -0.00063
N2 0.00021 -0.00062 0.00189
N3 0.00086 -0.00133 0.00070
N4 -0.00217 -0.00011 -0.00023
N5 0.00001 0.00004 -0.00006
N6 0.00036 0.00060 0.00049
N7 0.01928 -0.00037 0.00033
N8 0.00017 0.00006 -0.00022
N9 0.00238 0.00000 0.00005
N10 -0.00001 0.00023 -0.00025
N11 0.00009 -0.00025 -0.00019
N12 0.00033 -0.00033 -0.00044
N13 -0.00040 0.00036 0.00083
N14 -0.00017 -0.00012 0.00004
N15 -0.00001 -0.00010 -0.00007
N16 -0.00100 0.00138 -0.00068
N17 0.00096 0.00062 -0.00184
N18 -0.00546 -0.00003 -0.00010
As1 -0.00078 -0.00053 0.00041
As2 0.00005 0.00055 -0.00056
As3 -0.00006 -0.00069 -0.00027
As4 0.01995 0.00053 -0.00066
As5 -0.00005 -0.00026 0.00007
Se1 0.00005 0.00013 -0.00008
Se2 -0.00008 0.00045 0.00005
Se3 0.00001 0.00085 0.00048
Se4 0.00864 0.00013 -0.00066
Se5 0.00901 -0.00055 -0.00003
Se6 -0.00212 0.00023 -0.00003
Se7 -0.10968 -0.00121 -0.00041
Se8 0.00019 0.00024 -0.00124
Sb1 -0.00036 -0.00039 0.00020
Sb2 0.00053 0.00034 0.00080
Sb3 0.00015 -0.00069 0.00098
Sb4 -0.00028 0.00057 0.00027
Ta1 0.05992 0.00131 0.00125
Ta2 -0.00588 -0.00023 -0.00083
Ta3 0.00088 0.00046 0.00000
Ta4 0.00441 -0.00048 0.00013
Ta5 0.00025 -0.00034 0.00057

Se7 moved by -0.01500 0.00000 0.00004; energy -150763.195744
N1 -0.00017 -0.00050 -0.00063
N2 -0.00241 -0.00052 0.00217
N3 0.00086 -0.00133 0.00069
N4 0.00231 -0.00015 -0.00020
N5 0.00001 0.00005 -0.00006
N6 0.00036 0.00060 0.00049
N7 -0.01913 -0.00036 0.00054
N8 0.00017 0.00007 -0.00021
N9 -0.00239 -0.00007 0.00009
N10 -0.00001 0.00022 -0.00025
N11 0.00008 -0.00024 -0.00018
N12 0.00033 -0.00033 -0.00044
N13 -0.00040 0.00036 0.00083
N14 -0.00014 -0.00013 0.00005
N15 -0.00001 -0.00011 -0.00007
N16 -0.00100 0.00139 -0.00067
N17 0.00148 0.00055 -0.00239
N18 0.00531 -0.00003 -0.00012
As1 0.00095 -0.00056 0.00043
As2 0.00011 0.00056 -0.00057
As3 -0.00014 -0.00069 -0.00026
As4 -0.02000 0.00062 -0.00053
As5 -0.00009 -0.00026 0.00006
Se1 0.00017 0.00003 -0.00007
Se2 -0.00005 0.00045 0.00004
Se3 0.00005 0.00076 0.00056
Se4 -0.00842 0.00023 -0.00064
Se5 -0.00902 -0.00060 0.00002
Se6 0.00190 0.00015 -0.00004
Se7 0.10993 -0.00162 -0.00115
Se8 -0.00007 0.00024 -0.00124
Sb1 -0.00017 -0.00040 0.00022
Sb2 -0.00094 0.00042 0.00075
Sb3 -0.00029 -0.00071 0.00099
Sb4 0.00030 0.00059 0.00027
Ta1 -0.05986 0.00189 0.00184
Ta2 0.00572 -0.00056 -0.00092
Ta3 -0.00075 0.00062 -0.00002
Ta4 -0.00445 -0.00035 0.00011
Ta5 -0.00015 -0.00033 0.00056

Se7 moved by -0.00228 0.01483 0.00009; energy -150763.195069
N1 -0.00016 -0.00051 -0.00062
N2 -0.00099 0.00022 0.00274
N3 0.00085 -0.00133 0.00071
N4 0.00039 0.00395 -0.00304
N5 0.00001 0.00004 -0.00008
N6 0.00036 0.00062 0.00048
N7 -0.00289 0.02853 -0.00503
N8 0.00016 0.00005 -0.00022
N9 -0.00034 0.00627 0.00448
N10 0.00000 0.00023 -0.00024
N11 0.00009 -0.00020 -0.00021
N12 0.00033 -0.00032 -0.00044
N13 -0.00040 0.00036 0.00082
N14 -0.00016 -0.00020 0.00011
N15 -0.00001 -0.00010 -0.00006
N16 -0.00099 0.00137 -0.00068
N17 0.00096 0.00021 -0.00182
N18 0.00074 0.00479 -0.00207
As1 0.00022 0.00058 -0.00022
As2 0.00009 0.00079 -0.00016
As3 -0.00011 -0.00035 -0.00046
As4 -0.00308 0.00340 0.01234
As5 -0.00008 -0.00036 -0.00095
Se1 0.00013 0.00285 0.00061
Se2 -0.00006 0.00066 -0.00011
Se3 0.00003 0.00520 -0.00765
Se4 -0.00135 0.02275 -0.01382
Se5 -0.00140 -0.00682 -0.00908
Se6 0.00020 0.00015 0.00087
Se7 0.01765 -0.20074 0.01859
Se8 0.00004 0.00032 -0.00120
Sb1 -0.00026 -0.00058 0.00034
Sb2 -0.00034 -0.00298 0.00179
Sb3 -0.00010 -0.00021 0.00406
Sb4 0.00005 0.00089 0.00027
Ta1 -0.00958 0.07041 0.03886
Ta2 0.00075 0.05737 -0.03296
Ta3 -0.00008 -0.00489 -0.00461
Ta4 -0.00070 -0.00722 -0.00121
Ta5 0.00002 0.01474 -0.00008

Se7 moved by 0.00228 -0.01483 -0.00009; energy -150763.195048
N1 -0.00017 -0.00049 -0.00063
N2 -0.00120 -0.00133 0.00135
N3 0.00087 -0.00133 0.00068
N4 -0.00025 -0.00423 0.00269
N5 0.00001 0.00005 -0.00005
N6 0.00036 0.00058 0.00051
N7 0.00321 -0.02995 0.00623
N8 0.00018 0.00008 -0.00021
N9 0.00035 -0.00643 -0.00434
N10 -0.00002 0.00022 -0.00027
N11 0.00008 -0.00029 -0.00017
N12 0.00033 -0.00033 -0.00045
N13 -0.00040 0.00036 0.00083
N14 -0.00014 -0.00005 -0.00002
N15 -0.00001 -0.00011 -0.00009
N16 -0.00101 0.00140 -0.00067
N17 0.00147 0.00094 -0.00241
N18 -0.00089 -0.00553 0.00244
As1 -0.00005 -0.00166 0.00102
As2 0.00008 0.00033 -0.00090
As3 -0.00009 -0.00106 -0.00007
As4 0.00292 -0.00202 -0.01286
As5 -0.00007 -0.00015 0.00118
Se1 0.00008 -0.00272 -0.00073
Se2 -0.00006 0.00025 0.00021
Se3 0.00005 -0.00384 0.00912
Se4 0.00148 -0.02225 0.01247
Se5 0.00139 0.00592 0.00911
Se6 -0.00041 0.00010 -0.00082
Se7 -0.01629 0.20261 -0.02239
Se8 0.00008 0.00014 -0.00125
Sb1 -0.00028 -0.00020 0.00006
Sb2 -0.00008 0.00375 -0.00026
Sb3 -0.00005 -0.00120 -0.00229
Sb4 -0.00003 0.00023 0.00026
Ta1 0.00881 -0.06771 -0.03757
Ta2 -0.00118 -0.06158 0.03335
Ta3 0.00023 0.00616 0.00467
Ta4 0.00065 0.00651 0.00135
Ta5 0.00008 -0.01521 0.00097

Se7 moved by -0.00101 -0.00171 0.01487; energy -150763.195618
N1 -0.00017 -0.00048 -0.00064
N2 -0.00074 0.00037 0.00339
N3 0.00087 -0.00136 0.00069
N4 0.00024 -0.00045 0.00005
N5 0.00001 0.00002 -0.00004
N6 0.00036 0.00058 0.00049
N7 -0.00124 0.00377 -0.00247
N8 0.00017 0.00008 -0.00023
N9 -0.00017 -0.00613 -0.00679
N10 -0.00001 0.00021 -0.00025
N11 0.00010 -0.00027 -0.00019
N12 0.00032 -0.00032 -0.00045
N13 -0.00040 0.00035 0.00082
N14 -0.00017 -0.00005 -0.00008
N15 -0.00001 -0.00008 -0.00009
N16 -0.00101 0.00141 -0.00069
N17 0.00101 0.00021 -0.00111
N18 0.00031 0.00264 -0.00154
As1 0.00016 -0.00083 0.00051
As2 0.00008 0.00076 -0.00010
As3 -0.00010 -0.00094 -0.00018
As4 -0.00148 0.00388 0.00414
As5 -0.00007 -0.00018 0.00025
Se1 0.00010 -0.00237 -0.00004
Se2 -0.00006 0.00051 0.00030
Se3 0.00005 0.00052 0.00098
Se4 -0.00050 -0.01771 0.00342
Se5 -0.00059 -0.00161 0.02352
Se6 0.00005 -0.00003 0.00024
Se7 0.00766 0.04580 -0.12623
Se8 0.00005 0.00018 -0.00180
Sb1 -0.00026 -0.00007 -0.00023
Sb2 -0.00025 0.00251 -0.00031
Sb3 -0.00009 0.00110 0.00038
Sb4 0.00003 -0.00026 0.00053
Ta1 -0.00418 0.03152 0.05272
Ta2 0.00028 -0.06005 0.05302
Ta3 0.00000 -0.00068 0.00087
Ta4 -0.00036 0.00194 0.00014
Ta5 0.00001 -0.00451 -0.00299

Se7 moved by 0.00101 0.00171 -0.01487; energy -150763.195565
N1 -0.00017 -0.00052 -0.00062
N2 -0.00147 -0.00154 0.00063
N3 0.00085 -0.00129 0.00070
N4 -0.00010 0.00024 -0.00029
N5 0.00001 0.00007 -0.00008
N6 0.00036 0.00062 0.00049
N7 0.00139 -0.00443 0.00374
N8 0.00018 0.00005 -0.00020
N9 0.00016 0.00581 0.00677
N10 -0.00001 0.00024 -0.00026
N11 0.00007 -0.00022 -0.00019
N12 0.00033 -0.00033 -0.00044
N13 -0.00040 0.00037 0.00083
N14 -0.00013 -0.00020 0.00017
N15 -0.00001 -0.00013 -0.00006
N16 -0.00099 0.00136 -0.00066
N17 0.00143 0.00096 -0.00316
N18 -0.00044 -0.00317 0.00195
As1 0.00001 -0.00025 0.00033
As2 0.00008 0.00034 -0.00097
As3 -0.00010 -0.00047 -0.00036
As4 0.00142 -0.00241 -0.00490
As5 -0.00007 -0.00033 0.00000
Se1 0.00011 0.00254 -0.00009
Se2 -0.00007 0.00039 -0.00019
Se3 0.00001 0.00109 0.00023
Se4 0.00074 0.01788 -0.00440
Se5 0.00053 0.00052 -0.02309
Se6 -0.00026 0.00030 -0.00018
Se7 -0.00711 -0.04328 0.12596
Se8 0.00007 0.00028 -0.00068
Sb1 -0.00028 -0.00069 0.00061
Sb2 -0.00015 -0.00175 0.00190
Sb3 -0.00006 -0.00242 0.00137
Sb4 -0.00001 0.00134 -0.00001
Ta1 0.00395 -0.03053 -0.05341
Ta2 -0.00041 0.05665 -0.05417
Ta3 0.00014 0.00194 -0.00085
Ta4 0.00032 -0.00285 -0.00024
Ta5 0.00010 0.00381 0.00382

Se8 moved by 0.01500 0.00000 -0.00004; energy -150763.196122
N1 -0.00017 -0.00051 -0.00063
N2 -0.00109 -0.00057 0.00204
N3 0.00086 -0.00133 0.00069
N4 -0.00024 -0.00007 -0.00012
N5 0.00002 0.00006 -0.00005
N6 0.00034 0.00060 0.00047
N7 -0.00001 -0.00043 0.00054
N8 0.00017 0.00007 -0.00021
N9 -0.00142 -0.00007 0.00009
N10 -0.00001 0.00023 -0.00025
N11 0.00008 -0.00024 -0.00019
N12 0.00038 -0.00031 -0.00042
N13 -0.00041 0.00035 0.00081
N14 -0.00015 -0.00013 0.00005
N15 0.00010 -0.00012 -0.00011
N16 -0.00100 0.00139 -0.00068
N17 0.00122 0.00058 -0.00212
N18 -0.00047 -0.00022 0.00020
As1 0.00044 -0.00056 0.00040
As2 -0.00005 0.00057 -0.00054
As3 0.01016 -0.00062 -0.00058
As4 -0.00008 0.00072 -0.00025
As5 0.00124 -0.00028 0.00016
Se1 0.00025 0.00007 -0.00006
Se2 0.00163 0.00046 0.00004
Se3 0.01068 0.00079 0.00063
Se4 0.00003 0.00000 -0.00047
Se5 -0.00001 -0.00048 0.00003
Se6 -0.00022 0.00013 0.00003
Se7 0.00026 0.00041 0.00042
Se8 -0.06006 0.00084 0.00008
Sb1 0.00106 -0.00042 0.00018
Sb2 -0.00011 0.00037 0.00078
Sb3 0.03132 -0.00130 -0.00002
Sb4 0.00174 0.00049 0.00023
Ta1 -0.00003 0.00009 -0.00038
Ta2 0.00084 -0.00035 -0.00113
Ta3 -0.00045 0.00063 -0.00001
Ta4 0.00292 -0.00049 -0.00008
Ta5 0.00025 -0.00038 0.00043

Se8 moved by -0.01500 0.00000 0.00004; energy -150763.196118
N1 -0.00017 -0.00050 -0.00063
N2 -0.00110 -0.00057 0.00205
N3 0.00086 -0.00133 0.00069
N4 0.00038 -0.00007 -0.00012
N5 -0.00001 0.00003 -0.00008
N6 0.00038 0.00060 0.00052
N7 0.00017 -0.00043 0.00054
N8 0.00017 0.00007 -0.00021
N9 0.00141 -0.00007 0.00009
N10 -0.00001 0.00022 -0.00025
N11 0.00008 -0.00024 -0.00019
N12 0.00027 -0.00035 -0.00047
N13 -0.00040 0.00037 0.00085
N14 -0.00015 -0.00013 0.00005
N15 -0.00012 -0.00009 -0.00004
N16 -0.00100 0.00139 -0.00068
N17 0.00122 0.00058 -0.00212
N18 0.00033 -0.00023 0.00021
As1 -0.00027 -0.00057 0.00040
As2 0.00021 0.00057 -0.00055
As3 -0.01036 -0.00070 -0.00036
As4 0.00003 0.00072 -0.00025
As5 -0.00138 -0.00024 0.00012
Se1 -0.00003 0.00008 -0.00006
Se2 -0.00176 0.00049 0.00007
Se3 -0.01062 0.00076 0.00067
Se4 0.00020 0.00000 -0.00047
Se5 0.00000 -0.00047 0.00002
Se6 0.00001 0.00012 0.00004
Se7 0.00000 0.00042 0.00042
Se8 0.06019 0.00075 -0.00049
Sb1 -0.00159 -0.00032 0.00022
Sb2 -0.00029 0.00038 0.00079
Sb3 -0.03147 -0.00127 0.00016
Sb4 -0.00172 0.00051 0.00026
Ta1 0.00010 0.00008 -0.00037
Ta2 -0.00103 -0.00035 -0.00113
Ta3 0.00058 0.00063 -0.00001
Ta4 -0.00296 -0.00048 -0.00006
Ta5 -0.00014 -0.00038 0.00042

Se8 moved by -0.00228 0.01483 0.00009; energy -150763.195957
N1 -0.00016 -0.00051 -0.00060
N2 -0.00111 -0.00057 0.00203
N3 0.00084 -0.00134 0.00070
N4 0.00012 0.00024 -0.00023
N5 -0.00002 -0.00014 0.00003
N6 0.00036 0.00059 0.00034
N7 0.00009 -0.00039 0.00100
N8 0.00014 0.00011 -0.00022
N9 0.00020 0.00038 0.00057
N10 0.00001 0.00018 -0.00026
N11 0.00009 -0.00024 -0.00017
N12 0.00032 -0.00066 -0.00021
N13 -0.00045 0.00061 0.00091
N14 -0.00016 -0.00013 0.00004
N15 0.00001 -0.00001 -0.00023
N16 -0.00098 0.00139 -0.00067
N17 0.00122 0.00058 -0.00209
N18 -0.00001 -0.00018 -0.00034
As1 0.00003 0.00172 -0.00021
As2 0.00011 -0.00089 -0.00026
As3 -0.00170 0.02614 -0.02601
As4 -0.00002 0.00114 -0.00107
As5 -0.00031 0.01695 -0.01060
Se1 0.00008 0.00001 0.00004
Se2 -0.00035 0.00466 0.00057
Se3 -0.00155 0.00086 0.00441
Se4 0.00013 -0.00005 -0.00032
Se5 0.00000 -0.00097 0.00066
Se6 -0.00010 0.00027 -0.00063
Se7 0.00011 0.00050 0.00038
Se8 0.00912 -0.08161 0.01110
Sb1 -0.00050 -0.00058 0.00275
Sb2 -0.00022 0.00049 0.00071
Sb3 -0.00465 0.02844 0.02122
Sb4 -0.00024 0.00494 -0.00102
Ta1 0.00005 -0.00006 -0.00063
Ta2 -0.00023 0.00046 -0.00155
Ta3 0.00015 0.00003 -0.00033
Ta4 -0.00046 -0.00214 -0.00018
Ta5 0.00002 -0.00027 0.00041

Se8 moved by 0.00228 -0.01483 -0.00009; energy -150763.195946
N1 -0.00018 -0.00049 -0.00066
N2 -0.00109 -0.00056 0.00206
N3 0.00088 -0.00132 0.00069
N4 0.00002 -0.00035 -0.00001
N5 0.00004 0.00023 -0.00015
N6 0.00036 0.00060 0.00065
N7 0.00007 -0.00048 0.00010
N8 0.00020 0.00003 -0.00021
N9 -0.00022 -0.00052 -0.00036
N10 -0.00004 0.00027 -0.00024
N11 0.00008 -0.00025 -0.00021
N12 0.00033 0.00001 -0.00068
N13 -0.00035 0.00011 0.00074
N14 -0.00014 -0.00012 0.00005
N15 -0.00003 -0.00020 0.00008
N16 -0.00103 0.00139 -0.00069
N17 0.00122 0.00058 -0.00214
N18 -0.00013 -0.00025 0.00077
As1 0.00014 -0.00279 0.00111
As2 0.00005 0.00202 -0.00084
As3 0.00144 -0.02776 0.02662
As4 -0.00004 0.00027 0.00049
As5 0.00019 -0.01769 0.01104
Se1 0.00013 0.00014 -0.00016
Se2 0.00021 -0.00366 -0.00044
Se3 0.00162 0.00078 -0.00288
Se4 0.00009 0.00005 -0.00062
Se5 -0.00001 -0.00004 -0.00059
Se6 -0.00012 -0.00002 0.00070
Se7 0.00015 0.00031 0.00046
Se8 -0.00934 0.08290 -0.01430
Sb1 -0.00005 -0.00027 -0.00235
Sb2 -0.00019 0.00025 0.00086
Sb3 0.00486 -0.03000 -0.02026
Sb4 0.00030 -0.00418 0.00148
Ta1 0.00002 0.00029 -0.00010
Ta2 0.00004 -0.00108 -0.00075
Ta3 -0.00001 0.00122 0.00029
Ta4 0.00042 0.00104 0.00002
Ta5 0.00008 -0.00049 0.00044

Se8 moved by -0.00101 -0.00171 0.01487; energy -150763.195565
N1 -0.00019 -0.00062 -0.00059
N2 -0.00112 -0.00060 0.00197
N3 0.00089 -0.00141 0.00076
N4 0.00009 0.00224 0.00027
N5 0.00002 0.00007 -0.00010
N6 0.00039 0.00073 0.00032
N7 0.00009 -0.00093 0.00154
N8 0.00016 0.00012 -0.00025
N9 0.00010 0.00019 0.00316
N10 0.00000 0.00016 -0.00020
N11 0.00006 -0.00022 -0.00010
N12 0.00022 -0.00048 -0.00051
N13 -0.00030 0.00033 0.00066
N14 -0.00014 -0.00014 -0.00003
N15 -0.00005 -0.00007 0.00000
N16 -0.00102 0.00146 -0.00073
N17 0.00123 0.00061 -0.00205
N18 -0.00004 0.00098 0.00073
As1 0.00007 -0.00196 0.00414
As2 0.00010 0.00156 -0.00181
As3 -0.00068 -0.03319 0.06771
As4 -0.00002 -0.00108 0.00079
As5 -0.00015 -0.01945 0.00679
Se1 0.00009 0.00013 0.00051
Se2 -0.00019 0.00248 -0.00053
Se3 -0.00065 0.01238 0.01531
Se4 0.00013 0.00024 -0.00057
Se5 0.00000 -0.00125 -0.00153
Se6 -0.00010 -0.00056 -0.00040
Se7 0.00012 0.00044 -0.00012
Se8 0.00390 0.02542 -0.13121
Sb1 -0.00038 -0.00156 0.00316
Sb2 -0.00021 0.00036 0.00071
Sb3 -0.00209 0.01041 0.03975
Sb4 -0.00011 0.00865 0.00192
Ta1 0.00003 -0.00006 -0.00038
Ta2 -0.00017 0.00635 -0.00478
Ta3 0.00011 -0.00021 -0.00189
Ta4 -0.00023 -0.01116 -0.00272
Ta5 0.00004 -0.00043 0.00031

Se8 moved by 0.00101 0.00171 -0.01487; energy -150763.195625
N1 -0.00015 -0.00038 -0.00066
N2 -0.00108 -0.00053 0.00212
N3 0.00083 -0.00125 0.00063
N4 0.00005 -0.00242 -0.00054
N5 0.00000 0.00002 -0.00003
N6 0.00033 0.00047 0.00066
N7 0.00007 0.00010 -0.00046
N8 0.00018 0.00002 -0.00018
N9 -0.00011 -0.00033 -0.00305
N10 -0.00003 0.00029 -0.00030
N11 0.00010 -0.00027 -0.00028
N12 0.00044 -0.00020 -0.00037
N13 -0.00052 0.00040 0.00100
N14 -0.00016 -0.00011 0.00012
N15 0.00003 -0.00014 -0.00015
N16 -0.00099 0.00131 -0.00063
N17 0.00121 0.00056 -0.00219
N18 -0.00010 -0.00144 -0.00034
As1 0.00011 0.00096 -0.00345
As2 0.00007 -0.00044 0.00071
As3 0.00052 0.02869 -0.06345
As4 -0.00003 0.00258 -0.00136
As5 0.00002 0.01880 -0.00636
Se1 0.00013 0.00001 -0.00064
Se2 0.00006 -0.00158 0.00059
Se3 0.00074 -0.01086 -0.01414
Se4 0.00010 -0.00024 -0.00035
Se5 -0.00001 0.00030 0.00164
Se6 -0.00012 0.00080 0.00047
Se7 0.00013 0.00040 0.00098
Se8 -0.00405 -0.02062 0.12554
Sb1 -0.00016 0.00081 -0.00270
Sb2 -0.00020 0.00040 0.00085
Sb3 0.00215 -0.01314 -0.03964
Sb4 0.00013 -0.00743 -0.00131
Ta1 0.00004 0.00019 -0.00035
Ta2 -0.00002 -0.00725 0.00254
Ta3 0.00003 0.00148 0.00190
Ta4 0.00020 0.01034 0.00267
Ta5 0.00007 -0.00032 0.00053

Sb1 moved by 0.01500 0.00000 -0.00004; energy -150763.195711
N1 -0.00020 -0.00046 -0.00050
N2 -0.00110 -0.00057 0.00204
N3 0.00086 -0.00133 0.00069
N4 0.00024 -0.00007 -0.00012
N5 -0.00006 0.00007 -0.00008
N6 0.00015 0.00059 0.00022
N7 0.00011 -0.00043 0.00055
N8 0.00017 0.00007 -0.00021
N9 -0.00002 -0.00007 0.00009
N10 -0.00001 0.00022 -0.00025
N11 0.00008 -0.00025 -0.00019
N12 0.00032 -0.00033 -0.00044
N13 -0.00040 0.00036 0.00082
N14 -0.00015 -0.00012 0.00005
N15 -0.00002 -0.00013 -0.00006
N16 -0.00100 0.00139 -0.00068
N17 0.00122 0.00058 -0.00212
N18 0.00033 -0.00023 0.00021
As1 0.00039 -0.00055 0.00037
As2 0.00672 0.00046 -0.00046
As3 -0.00007 -0.00071 -0.00023
As4 0.00155 0.00072 -0.00030
As5 -0.00030 -0.00024 0.00011
Se1 0.00014 0.00007 -0.00006
Se2 0.10404 0.00290 0.00098
Se3 0.00022 0.00076 0.00069
Se4 0.00009 0.00000 -0.00046
Se5 0.00003 -0.00047 0.00003
Se6 0.00000 0.00011 0.00005
Se7 0.00003 0.00041 0.00042
Se8 0.00139 0.00022 -0.00125
Sb1 -0.11439 -0.00275 -0.00057
Sb2 -0.00022 0.00038 0.00078
Sb3 -0.00009 -0.00069 0.00083
Sb4 0.00018 0.00054 0.00026
Ta1 0.00018 0.00009 -0.00037
Ta2 -0.00018 -0.00035 -0.00113
Ta3 0.00010 0.00063 -0.00001
Ta4 -0.00031 -0.00048 -0.00007
Ta5 -0.00003 -0.00038 0.00043

Sb1 moved by -0.01500 0.00000 0.00004; energy -150763.195719
N1 -0.00014 -0.00055 -0.00077
N2 -0.00110 -0.00057 0.00205
N3 0.00086 -0.00133 0.00069
N4 -0.00010 -0.00007 -0.00013
N5 0.00008 0.00003 -0.00005
N6 0.00057 0.00061 0.00077
N7 0.00005 -0.00044 0.00054
N8 0.00017 0.00006 -0.00021
N9 0.00000 -0.00007 0.00007
N10 -0.00001 0.00023 -0.00025
N11 0.00008 -0.00024 -0.00019
N12 0.00033 -0.00033 -0.00044
N13 -0.00041 0.00036 0.00083
N14 -0.00015 -0.00013 0.00005
N15 0.00000 -0.00009 -0.00009
N16 -0.00100 0.00139 -0.00068
N17 0.00122 0.00058 -0.00212
N18 -0.00047 -0.00022 0.00018
As1 -0.00022 -0.00049 0.00046
As2 -0.00656 0.00052 -0.00049
As3 -0.00012 -0.00069 -0.00026
As4 -0.00161 0.00073 -0.00028
As5 0.00016 -0.00026 0.00012
Se1 0.00007 0.00008 -0.00007
Se2 -0.10416 0.00266 0.00154
Se3 -0.00015 0.00077 0.00068
Se4 0.00013 0.00000 -0.00047
Se5 -0.00004 -0.00046 0.00002
Se6 -0.00022 0.00012 0.00004
Se7 0.00022 0.00042 0.00042
Se8 -0.00127 0.00028 -0.00118
Sb1 0.11385 -0.00264 -0.00150
Sb2 -0.00019 0.00037 0.00079
Sb3 -0.00006 -0.00070 0.00083
Sb4 -0.00016 0.00056 0.00026
Ta1 -0.00011 0.00007 -0.00037
Ta2 -0.00001 -0.00036 -0.00112
Ta3 0.00004 0.00063 0.00000
Ta4 0.00027 -0.00050 -0.00004
Ta5 0.00013 -0.00038 0.00043

Sb1 moved by -0.00228 0.01483 0.00009; energy -150763.195218
N1 0.00019 -0.00019 -0.00081
N2 -0.00111 -0.00056 0.00208
N3 0.00080 -0.00125 0.00067
N4 0.00004 -0.00041 -0.00113
N5 0.00006 0.00089 -0.00101
N6 0.00008 0.00018 -0.00007
N7 0.00008 -0.00006 0.00077
N8 0.00020 0.00006 -0.00008
N9 0.00000 0.00028 -0.00075
N10 -0.00004 0.00022 -0.00034
N11 0.00013 -0.00022 -0.00028
N12 0.00041 -0.00052 -0.00038
N13 -0.00050 0.00052 0.00086
N14 -0.00019 -0.00015 0.00013
N15 -0.00006 -0.00084 0.00049
N16 -0.00094 0.00130 -0.00064
N17 0.00123 0.00058 -0.00215
N18 -0.00013 -0.00132 -0.00013
As1 0.00008 -0.00935 0.01162
As2 -0.00107 0.03843 -0.04493
As3 -0.00010 -0.00037 -0.00326
As4 -0.00027 0.00572 -0.00107
As5 -0.00004 0.00034 0.00059
Se1 0.00011 0.00013 -0.00030
Se2 -0.01635 0.14228 0.06089
Se3 0.00000 -0.00068 -0.00174
Se4 0.00011 -0.00029 -0.00045
Se5 -0.00002 -0.00039 0.00129
Se6 -0.00013 0.00070 -0.00102
Se7 0.00015 0.00022 0.00070
Se8 -0.00019 0.00012 -0.00240
Sb1 0.01766 -0.17918 -0.02789
Sb2 -0.00020 0.00036 0.00091
Sb3 -0.00005 0.00222 0.00729
Sb4 -0.00002 0.00138 -0.00029
Ta1 0.00001 0.00124 0.00018
Ta2 -0.00008 -0.00251 -0.00065
Ta3 0.00006 0.00049 0.00063
Ta4 0.00003 0.00079 0.00181
Ta5 0.00007 -0.00021 0.00090

Sb1 moved by 0.00228 -0.01483 -0.00009; energy -150763.195261
N1 -0.00052 -0.00080 -0.00045
N2 -0.00109 -0.00057 0.00201
N3 0.00093 -0.00141 0.00072
N4 0.00010 0.00028 0.00089
N5 -0.00004 -0.00082 0.00088
N6 0.00064 0.00101 0.00105
N7 0.00008 -0.00080 0.00033
N8 0.00014 0.00008 -0.00035
N9 -0.00001 -0.00041 0.00092
N10 0.00002 0.00023 -0.00017
N11 0.00004 -0.00027 -0.00010
N12 0.00024 -0.00014 -0.00051
N13 -0.00031 0.00020 0.00079
N14 -0.00011 -0.00010 -0.00004
N15 0.00004 0.00064 -0.00064
N16 -0.00107 0.00148 -0.00071
N17 0.00120 0.00058 -0.00208
N18 -0.00001 0.00087 0.00054
As1 0.00009 0.00830 -0.01066
As2 0.00127 -0.03720 0.04305
As3 -0.00009 -0.00104 0.00280
As4 0.00022 -0.00428 0.00052
As5 -0.00011 -0.00086 -0.00035
Se1 0.00011 0.00002 0.00017
Se2 0.01479 -0.13757 -0.05813
Se3 0.00007 0.00223 0.00314
Se4 0.00011 0.00029 -0.00048
Se5 0.00001 -0.00054 -0.00123
Se6 -0.00009 -0.00046 0.00110
Se7 0.00011 0.00060 0.00014
Se8 0.00032 0.00039 -0.00004
Sb1 -0.01681 0.17446 0.02630
Sb2 -0.00020 0.00040 0.00066
Sb3 -0.00010 -0.00365 -0.00571
Sb4 0.00004 -0.00032 0.00084
Ta1 0.00006 -0.00106 -0.00094
Ta2 -0.00011 0.00180 -0.00162
Ta3 0.00007 0.00076 -0.00066
Ta4 -0.00007 -0.00179 -0.00193
Ta5 0.00004 -0.00055 -0.00005

Sb1 moved by -0.00101 -0.00171 0.01487; energy -150763.195706
N1 0.00189 0.00146 0.00224
N2 -0.00109 -0.00059 0.00209
N3 0.00085 -0.00127 0.00070
N4 0.00006 -0.00023 -0.00016
N5 0.00009 -0.00001 0.00020
N6 -0.00185 -0.00188 0.00145
N7 0.00007 -0.00101 -0.00026
N8 0.00032 -0.00009 -0.00015
N9 -0.00001 -0.00025 -0.00008
N10 -0.00015 0.00040 -0.00030
N11 0.00009 -0.00015 -0.00032
N12 0.00050 -0.00048 -0.00054
N13 -0.00057 0.00050 0.00098
N14 -0.00015 -0.00019 0.00014
N15 -0.00006 -0.00001 0.00002
N16 -0.00100 0.00133 -0.00070
N17 0.00122 0.00061 -0.00216
N18 -0.00010 0.00024 -0.00013
As1 0.00008 0.00845 0.00735
As2 -0.00021 -0.04767 0.06716
As3 -0.00011 -0.00064 -0.00145
As4 -0.00012 -0.00231 0.00223
As5 -0.00005 -0.00026 -0.00054
Se1 0.00011 0.00020 -0.00018
Se2 -0.00740 0.04570 0.03839
Se3 0.00002 0.00126 0.00143
Se4 0.00011 0.00025 -0.00050
Se5 0.00001 -0.00068 -0.00113
Se6 -0.00011 0.00052 0.00035
Se7 0.00012 0.00057 -0.00001
Se8 -0.00003 0.00275 0.00211
Sb1 0.00771 -0.00749 -0.11722
Sb2 -0.00020 0.00022 0.00097
Sb3 -0.00007 -0.00115 0.00008
Sb4 0.00000 0.00198 -0.00012
Ta1 0.00002 -0.00112 -0.00172
Ta2 -0.00008 0.00091 -0.00076
Ta3 0.00006 0.00095 0.00031
Ta4 0.00000 -0.00052 -0.00011
Ta5 0.00006 -0.00034 0.00038

Sb1 moved by 0.00101 0.00171 -0.01487; energy -150763.195659
N1 -0.00215 -0.00238 -0.00337
N2 -0.00110 -0.00055 0.00199
N3 0.00087 -0.00139 0.00069
N4 0.00008 0.00009 -0.00009
N5 -0.00007 0.00010 -0.00033
N6 0.00249 0.00296 -0.00039
N7 0.00009 0.00016 0.00136
N8 0.00002 0.00022 -0.00028
N9 -0.00001 0.00012 0.00022
N10 0.00013 0.00005 -0.00020
N11 0.00008 -0.00033 -0.00006
N12 0.00015 -0.00018 -0.00035
N13 -0.00023 0.00022 0.00067
N14 -0.00015 -0.00006 -0.00005
N15 0.00004 -0.00020 -0.00017
N16 -0.00101 0.00145 -0.00065
N17 0.00122 0.00055 -0.00207
N18 -0.00004 -0.00072 0.00055
As1 0.00010 -0.00959 -0.00671
As2 0.00033 0.05097 -0.07209
As3 -0.00009 -0.00078 0.00088
As4 0.00007 0.00378 -0.00289
As5 -0.00009 -0.00028 0.00082
Se1 0.00010 -0.00005 0.00005
Se2 0.00701 -0.04462 -0.03906
Se3 0.00005 0.00022 -0.00012
Se4 0.00011 -0.00026 -0.00043
Se5 -0.00002 -0.00024 0.00121
Se6 -0.00010 -0.00029 -0.00027
Se7 0.00013 0.00024 0.00086
Se8 0.00016 -0.00237 -0.00461
Sb1 -0.00795 0.00450 0.12223
Sb2 -0.00020 0.00054 0.00060
Sb3 -0.00007 -0.00017 0.00174
Sb4 0.00002 -0.00092 0.00067
Ta1 0.00005 0.00131 0.00099
Ta2 -0.00010 -0.00168 -0.00148
Ta3 0.00007 0.00032 -0.00032
Ta4 -0.00004 -0.00040 0.00002
Ta5 0.00005 -0.00042 0.00048

Sb2 moved by 0.01500 0.00000 -0.00004; energy -150763.196344
N1 -0.00016 -0.00050 -0.00063
N2 -0.00087 -0.00052 0.00214
N3 0.00088 -0.00133 0.00069
N4 0.00730 -0.00003 -0.00014
N5 0.00001 0.00005 -0.00006
N6 0.00036 0.00060 0.00049
N7 -0.00077 -0.00043 0.00054
N8 0.00017 -0.00019 -0.00046
N9 -0.00031 -0.00007 0.00008
N10 -0.00019 0.00043 -0.00020
N11 -0.00003 -0.00017 -0.00002
N12 0.00032 -0.00033 -0.00044
N13 -0.00040 0.00036 0.00082
N14 0.00024 -0.00003 0.00001
N15 -0.00001 -0.00011 -0.00007
N16 -0.00106 0.00140 -0.00068
N17 0.00120 0.00050 -0.00218
N18 0.00427 -0.00026 0.00023
As1 -0.00001 -0.00056 0.00041
As2 0.00008 0.00056 -0.00054
As3 -0.00011 -0.00070 -0.00027
As4 0.00027 0.00073 -0.00027
As5 -0.00006 -0.00025 0.00012
Se1 0.01028 -0.00006 -0.00008
Se2 -0.00007 0.00045 0.00005
Se3 0.00007 0.00076 0.00068
Se4 -0.00176 0.00012 -0.00040
Se5 0.00017 -0.00046 0.00002
Se6 -0.00020 0.00011 0.00003
Se7 0.00086 0.00041 0.00041
Se8 0.00015 0.00023 -0.00123
Sb1 -0.00028 -0.00039 0.00020
Sb2 -0.03005 0.00045 0.00031
Sb3 -0.00012 -0.00068 0.00086
Sb4 -0.00001 0.00055 0.00026
Ta1 0.00349 0.00005 -0.00041
Ta2 0.00128 -0.00036 -0.00112
Ta3 -0.00056 0.00070 0.00006
Ta4 -0.00063 -0.00050 -0.00005
Ta5 0.00626 -0.00057 0.00086

Sb2 moved by -0.01500 0.00000 0.00004; energy -150763.196350
N1 -0.00017 -0.00050 -0.00063
N2 -0.00133 -0.00061 0.00195
N3 0.00085 -0.00133 0.00070
N4 -0.00716 -0.00008 -0.00014
N5 0.00001 0.00005 -0.00006
N6 0.00036 0.00060 0.00050
N7 0.00093 -0.00040 0.00054
N8 0.00016 0.00033 0.00003
N9 0.00030 -0.00014 0.00008
N10 0.00017 0.00002 -0.00030
N11 0.00020 -0.00032 -0.00036
N12 0.00033 -0.00033 -0.00045
N13 -0.00041 0.00036 0.00083
N14 -0.00054 -0.00023 0.00008
N15 -0.00001 -0.00010 -0.00008
N16 -0.00094 0.00138 -0.00067
N17 0.00124 0.00066 -0.00206
N18 -0.00441 -0.00019 0.00020
As1 0.00018 -0.00055 0.00041
As2 0.00009 0.00056 -0.00054
As3 -0.00009 -0.00070 -0.00026
As4 -0.00032 0.00073 -0.00027
As5 -0.00008 -0.00026 0.00012
Se1 -0.01006 -0.00012 0.00007
Se2 -0.00006 0.00045 0.00005
Se3 0.00000 0.00076 0.00066
Se4 0.00198 0.00008 -0.00050
Se5 -0.00018 -0.00048 0.00002
Se6 -0.00002 0.00010 0.00003
Se7 -0.00061 0.00045 0.00041
Se8 -0.00003 0.00023 -0.00124
Sb1 -0.00026 -0.00039 0.00020
Sb2 0.02963 0.00060 0.00012
Sb3 -0.00002 -0.00068 0.00087
Sb4 0.00003 0.00055 0.00026
Ta1 -0.00342 0.00005 -0.00038
Ta2 -0.00147 -0.00036 -0.00110
Ta3 0.00070 0.00076 0.00004
Ta4 0.00060 -0.00044 0.00004
Ta5 -0.00616 -0.00056 0.00086

Sb2 moved by -0.00228 0.01483 0.00009; energy -150763.195885
N1 -0.00017 -0.00044 -0.00065
N2 -0.00116 -0.00127 0.00151
N3 0.00101 -0.00184 0.00050
N4 -0.00101 0.00458 0.00774
N5 -0.00001 -0.00016 -0.00012
N6 0.00037 0.00056 0.00054
N7 0.00019 -0.00393 -0.00512
N8 0.00030 -0.00017 -0.00012
N9 0.00000 0.00416 -0.01023
N10 -0.00016 0.00040 -0.00047
N11 0.00020 -0.00042 0.00003
N12 0.00044 -0.00029 -0.00054
N13 -0.00052 0.00031 0.00093
N14 -0.00014 0.00082 0.00015
N15 0.00000 0.00008 0.00000
N16 -0.00111 0.00181 -0.00019
N17 0.00128 0.00083 -0.00164
N18 -0.00070 0.00532 -0.00166
As1 0.00010 -0.00022 0.00053
As2 0.00008 0.00025 -0.00062
As3 -0.00010 -0.00060 -0.00042
As4 -0.00007 0.00105 0.00016
As5 -0.00007 -0.00029 -0.00041
Se1 -0.00152 0.06081 -0.01598
Se2 -0.00007 0.00060 0.00017
Se3 0.00002 0.00041 -0.00079
Se4 0.00039 0.03480 0.01295
Se5 -0.00003 -0.00241 -0.00053
Se6 -0.00009 0.00028 -0.00066
Se7 -0.00001 -0.00294 0.00213
Se8 0.00004 0.00035 -0.00123
Sb1 -0.00026 -0.00041 0.00004
Sb2 0.00424 -0.08897 0.00592
Sb3 -0.00006 -0.00085 0.00213
Sb4 0.00001 0.00078 0.00029
Ta1 -0.00052 -0.00581 -0.00920
Ta2 -0.00030 0.00836 0.00437
Ta3 0.00032 -0.01699 0.03114
Ta4 0.00008 -0.00663 0.00212
Ta5 -0.00098 0.00802 -0.02274

Sb2 moved by 0.00228 -0.01483 -0.00009; energy -150763.195941
N1 -0.00016 -0.00056 -0.00060
N2 -0.00105 0.00015 0.00259
N3 0.00071 -0.00082 0.00088
N4 0.00113 -0.00507 -0.00804
N5 0.00002 0.00025 0.00000
N6 0.00035 0.00064 0.00044
N7 -0.00003 0.00337 0.00654
N8 0.00003 0.00031 -0.00031
N9 -0.00002 -0.00435 0.01070
N10 0.00014 0.00004 -0.00002
N11 -0.00004 -0.00006 -0.00042
N12 0.00022 -0.00037 -0.00035
N13 -0.00028 0.00041 0.00072
N14 -0.00016 -0.00112 -0.00007
N15 -0.00002 -0.00029 -0.00015
N16 -0.00090 0.00097 -0.00115
N17 0.00117 0.00033 -0.00261
N18 0.00059 -0.00571 0.00186
As1 0.00007 -0.00090 0.00028
As2 0.00008 0.00090 -0.00047
As3 -0.00010 -0.00081 -0.00011
As4 0.00002 0.00038 -0.00071
As5 -0.00007 -0.00022 0.00067
Se1 0.00174 -0.05626 0.01619
Se2 -0.00006 0.00030 -0.00007
Se3 0.00004 0.00109 0.00217
Se4 -0.00019 -0.03628 -0.01377
Se5 0.00002 0.00152 0.00063
Se6 -0.00012 -0.00003 0.00076
Se7 0.00027 0.00379 -0.00133
Se8 0.00008 0.00011 -0.00122
Sb1 -0.00027 -0.00037 0.00036
Sb2 -0.00473 0.08712 -0.00559
Sb3 -0.00008 -0.00051 -0.00044
Sb4 0.00001 0.00031 0.00022
Ta1 0.00060 0.00603 0.00872
Ta2 0.00012 -0.00917 -0.00685
Ta3 -0.00020 0.01823 -0.03188
Ta4 -0.00011 0.00583 -0.00227
Ta5 0.00118 -0.00920 0.02473

Sb2 moved by -0.00101 -0.00171 0.01487; energy -150763.195795
N1 -0.00017 -0.00053 -0.00068
N2 -0.00124 -0.00050 0.00210
N3 0.00065 -0.00121 0.00058
N4 -0.00039 -0.00138 0.01059
N5 0.00003 0.00019 -0.00014
N6 0.00036 0.00061 0.00048
N7 0.00017 0.00448 0.00695
N8 -0.00071 0.00123 0.00076
N9 0.00002 -0.00138 0.00713
N10 0.00073 -0.00086 0.00106
N11 -0.00029 0.00031 0.00066
N12 0.00027 -0.00026 -0.00045
N13 -0.00034 0.00027 0.00080
N14 0.00031 -0.00044 -0.00023
N15 -0.00002 -0.00026 -0.00005
N16 -0.00081 0.00153 -0.00084
N17 0.00138 0.00039 -0.00220
N18 -0.00036 -0.00971 0.01062
As1 0.00009 -0.00083 0.00018
As2 0.00008 0.00082 -0.00047
As3 -0.00010 -0.00086 -0.00014
As4 -0.00003 0.00050 -0.00048
As5 -0.00007 -0.00022 0.00055
Se1 -0.00062 -0.00462 0.01310
Se2 -0.00006 0.00027 -0.00015
Se3 0.00003 0.00015 0.00157
Se4 0.00030 -0.00734 0.00014
Se5 0.00001 -0.00021 0.00083
Se6 -0.00010 0.00085 0.00058
Se7 0.00010 0.00187 -0.00078
Se8 0.00005 0.00014 -0.00130
Sb1 -0.00027 -0.00026 0.00041
Sb2 0.00170 0.01769 -0.10258
Sb3 -0.00007 -0.00029 0.00004
Sb4 0.00001 0.00036 0.00024
Ta1 -0.00020 0.00109 0.00401
Ta2 -0.00022 -0.00259 -0.00580
Ta3 0.00006 0.00890 -0.00280
Ta4 0.00002 0.00121 0.00146
Ta5 -0.00029 -0.00915 0.05426

Sb2 moved by 0.00101 0.00171 -0.01487; energy -150763.195794
N1 -0.00016 -0.00047 -0.00058
N2 -0.00096 -0.00063 0.00200
N3 0.00107 -0.00145 0.00081
N4 0.00051 0.00137 -0.01067
N5 -0.00001 -0.00010 0.00001
N6 0.00036 0.00059 0.00050
N7 -0.00001 -0.00532 -0.00584
N8 0.00108 -0.00114 -0.00123
N9 -0.00004 0.00121 -0.00693
N10 -0.00078 0.00135 -0.00162
N11 0.00047 -0.00080 -0.00106
N12 0.00038 -0.00040 -0.00044
N13 -0.00047 0.00045 0.00086
N14 -0.00061 0.00019 0.00033
N15 0.00000 0.00005 -0.00010
N16 -0.00119 0.00124 -0.00051
N17 0.00106 0.00078 -0.00204
N18 0.00021 0.00900 -0.00981
As1 0.00008 -0.00026 0.00062
As2 0.00008 0.00029 -0.00060
As3 -0.00010 -0.00055 -0.00040
As4 -0.00002 0.00094 -0.00003
As5 -0.00007 -0.00029 -0.00029
Se1 0.00084 0.00434 -0.01319
Se2 -0.00007 0.00063 0.00025
Se3 0.00003 0.00137 -0.00020
Se4 -0.00007 0.00725 -0.00078
Se5 -0.00001 -0.00074 -0.00079
Se6 -0.00012 -0.00064 -0.00049
Se7 0.00015 -0.00099 0.00160
Se8 0.00007 0.00032 -0.00116
Sb1 -0.00026 -0.00051 -0.00002
Sb2 -0.00195 -0.01534 0.10186
Sb3 -0.00008 -0.00106 0.00166
Sb4 0.00001 0.00072 0.00027
Ta1 0.00027 -0.00092 -0.00468
Ta2 0.00003 0.00186 0.00354
Ta3 0.00007 -0.00737 0.00278
Ta4 -0.00005 -0.00225 -0.00149
Ta5 0.00027 0.00724 -0.05212

Sb3 moved by 0.01500 0.00000 -0.00004; energy -150763.196220
N1 -0.00017 -0.00050 -0.00063
N2 -0.00110 -0.00057 0.00205
N3 0.00086 -0.00133 0.00069
N4 0.00024 -0.00007 -0.00012
N5 0.00000 0.00005 -0.00006
N6 0.00036 0.00060 0.00050
N7 0.00055 -0.00044 0.00053
N8 0.00017 0.00007 -0.00021
N9 0.00223 -0.00006 0.00014
N10 -0.00001 0.00022 -0.00025
N11 0.00008 -0.00024 -0.00019
N12 0.00031 -0.00032 -0.00044
N13 -0.00040 0.00036 0.00082
N14 -0.00015 -0.00013 0.00005
N15 0.00001 -0.00011 -0.00008
N16 -0.00100 0.00139 -0.00068
N17 0.00122 0.00058 -0.00212
N18 0.00016 -0.00018 0.00021
As1 0.00017 -0.00055 0.00040
As2 -0.00002 0.00057 -0.00054
As3 -0.00304 -0.00072 -0.00026
As4 -0.00002 0.00071 -0.00026
As5 0.00267 -0.00026 0.00007
Se1 -0.00016 0.00007 -0.00006
Se2 -0.00092 0.00046 0.00005
Se3 0.01307 0.00058 0.00024
Se4 0.00019 0.00000 -0.00047
Se5 -0.00084 -0.00047 0.00002
Se6 -0.00005 0.00011 0.00004
Se7 0.00035 0.00040 0.00042
Se8 0.03146 0.00072 -0.00043
Sb1 -0.00028 -0.00039 0.00020
Sb2 -0.00025 0.00037 0.00079
Sb3 -0.04664 -0.00113 0.00051
Sb4 0.00645 0.00070 0.00021
Ta1 -0.00005 0.00008 -0.00037
Ta2 -0.00244 -0.00029 -0.00109
Ta3 0.00095 0.00064 0.00000
Ta4 -0.00387 -0.00057 -0.00003
Ta5 -0.00009 -0.00038 0.00041

Sb3 moved by -0.01500 0.00000 0.00004; energy -150763.196224
N1 -0.00017 -0.00050 -0.00063
N2 -0.00110 -0.00057 0.00204
N3 0.00086 -0.00133 0.00070
N4 -0.00010 -0.00007 -0.00012
N5 0.00002 0.00004 -0.00007
N6 0.00036 0.00060 0.00049
N7 -0.00039 -0.00044 0.00053
N8 0.00017 0.00007 -0.00021
N9 -0.00225 -0.00007 0.00015
N10 -0.00001 0.00022 -0.00025
N11 0.00008 -0.00024 -0.00019
N12 0.00034 -0.00034 -0.00045
N13 -0.00041 0.00036 0.00083
N14 -0.00015 -0.00013 0.00005
N15 -0.00003 -0.00010 -0.00007
N16 -0.00100 0.00139 -0.00068
N17 0.00122 0.00058 -0.00212
N18 -0.00030 -0.00019 0.00021
As1 0.00000 -0.00055 0.00041
As2 0.00018 0.00057 -0.00054
As3 0.00284 -0.00072 -0.00033
As4 -0.00003 0.00071 -0.00027
As5 -0.00282 -0.00025 0.00011
Se1 0.00037 0.00008 -0.00006
Se2 0.00079 0.00044 0.00004
Se3 -0.01301 0.00057 0.00024
Se4 0.00003 0.00000 -0.00047
Se5 0.00083 -0.00047 0.00004
Se6 -0.00017 0.00012 0.00003
Se7 -0.00009 0.00040 0.00042
Se8 -0.03134 0.00079 -0.00020
Sb1 -0.00025 -0.00040 0.00020
Sb2 -0.00015 0.00037 0.00078
Sb3 0.04649 -0.00110 0.00027
Sb4 -0.00643 0.00064 0.00025
Ta1 0.00012 0.00007 -0.00036
Ta2 0.00226 -0.00028 -0.00112
Ta3 -0.00082 0.00064 0.00000
Ta4 0.00384 -0.00058 -0.00004
Ta5 0.00020 -0.00038 0.00042

Sb3 moved by -0.00228 0.01483 0.00009; energy -150763.195727
N1 -0.00016 -0.00044 -0.00064
N2 -0.00109 -0.00054 0.00211
N3 0.00084 -0.00126 0.00065
N4 0.00004 -0.00018 0.00065
N5 0.00002 0.00011 -0.00009
N6 0.00034 0.00052 0.00054
N7 0.00002 -0.00040 0.00065
N8 0.00020 0.00001 -0.00017
N9 -0.00034 -0.00133 -0.00322
N10 -0.00004 0.00029 -0.00030
N11 0.00011 -0.00025 -0.00028
N12 0.00037 -0.00010 -0.00048
N13 -0.00041 0.00026 0.00084
N14 -0.00017 -0.00013 0.00011
N15 -0.00002 -0.00014 -0.00007
N16 -0.00099 0.00132 -0.00064
N17 0.00122 0.00057 -0.00218
N18 -0.00009 -0.00013 0.00209
As1 0.00006 0.00291 -0.00241
As2 0.00009 -0.00081 0.00110
As3 0.00033 -0.00823 0.00951
As4 -0.00004 0.00069 -0.00409
As5 -0.00047 0.00007 -0.00247
Se1 0.00016 0.00003 -0.00059
Se2 0.00006 0.00028 -0.00043
Se3 -0.00185 0.01974 0.01036
Se4 0.00009 0.00020 -0.00066
Se5 0.00009 0.00142 -0.00274
Se6 -0.00011 0.00002 0.00226
Se7 0.00011 0.00093 0.00225
Se8 -0.00486 0.02962 0.01452
Sb1 -0.00026 0.00255 0.00006
Sb2 -0.00020 0.00022 0.00114
Sb3 0.00712 -0.10994 -0.00390
Sb4 -0.00106 0.06243 -0.02693
Ta1 0.00004 0.00388 -0.00015
Ta2 0.00027 -0.00986 0.00112
Ta3 -0.00007 0.00274 0.00143
Ta4 0.00058 0.00337 0.00088
Ta5 0.00008 -0.00049 0.00023

Sb3 moved by 0.00228 -0.01483 -0.00009; energy -150763.195762
N1 -0.00018 -0.00057 -0.00061
N2 -0.00111 -0.00059 0.00198
N3 0.00088 -0.00140 0.00074
N4 0.00010 -0.00003 -0.00094
N5 0.00000 -0.00002 -0.00004
N6 0.00038 0.00068 0.00044
N7 0.00014 -0.00042 0.00042
N8 0.00014 0.00013 -0.00026
N9 0.00033 0.00121 0.00328
N10 0.00002 0.00016 -0.00021
N11 0.00006 -0.00023 -0.00009
N12 0.00028 -0.00056 -0.00040
N13 -0.00040 0.00046 0.00081
N14 -0.00013 -0.00012 -0.00002
N15 0.00000 -0.00007 -0.00008
N16 -0.00101 0.00146 -0.00071
N17 0.00122 0.00059 -0.00205
N18 -0.00005 -0.00037 -0.00175
As1 0.00010 -0.00399 0.00327
As2 0.00007 0.00193 -0.00223
As3 -0.00052 0.00687 -0.01017
As4 -0.00002 0.00081 0.00357
As5 0.00034 -0.00056 0.00268
Se1 0.00006 0.00010 0.00045
Se2 -0.00019 0.00060 0.00053
Se3 0.00205 -0.01845 -0.00955
Se4 0.00013 -0.00021 -0.00025
Se5 -0.00009 -0.00234 0.00273
Se6 -0.00011 0.00020 -0.00220
Se7 0.00015 -0.00008 -0.00138
Se8 0.00463 -0.02890 -0.01616
Sb1 -0.00027 -0.00340 0.00037
Sb2 -0.00021 0.00055 0.00042
Sb3 -0.00700 0.11129 0.00399
Sb4 0.00102 -0.06415 0.02903
Ta1 0.00003 -0.00374 -0.00061
Ta2 -0.00046 0.00889 -0.00332
Ta3 0.00021 -0.00148 -0.00140
Ta4 -0.00060 -0.00403 -0.00086
Ta5 0.00003 -0.00025 0.00061

Sb3 moved by -0.00101 -0.00171 0.01487; energy -150763.195819
N1 -0.00015 -0.00048 -0.00061
N2 -0.00106 -0.00054 0.00211
N3 0.00082 -0.00123 0.00065
N4 0.00005 -0.00450 -0.00106
N5 0.00001 -0.00006 -0.00013
N6 0.00033 0.00058 0.00052
N7 0.00003 0.00055 -0.00244
N8 0.00019 0.00002 -0.00017
N9 -0.00020 -0.00064 -0.00956
N10 -0.00003 0.00028 -0.00029
N11 0.00007 -0.00022 -0.00025
N12 0.00041 -0.00030 -0.00029
N13 -0.00047 0.00039 0.00088
N14 -0.00013 -0.00014 0.00012
N15 -0.00001 -0.00008 -0.00001
N16 -0.00097 0.00128 -0.00067
N17 0.00118 0.00053 -0.00215
N18 -0.00011 -0.00433 -0.00354
As1 0.00009 -0.00205 -0.00199
As2 0.00008 0.00212 0.00011
As3 0.00016 -0.00685 0.02370
As4 -0.00001 0.00637 0.00350
As5 -0.00025 0.00100 0.00072
Se1 0.00014 -0.00121 -0.00154
Se2 0.00000 -0.00179 0.00018
Se3 -0.00079 -0.00171 0.00278
Se4 0.00012 -0.00022 0.00082
Se5 0.00013 0.00629 0.00225
Se6 -0.00013 -0.00247 0.00074
Se7 0.00010 0.00354 0.00010
Se8 -0.00214 0.01802 0.03990
Sb1 -0.00027 0.00576 0.00013
Sb2 -0.00021 0.00170 0.00008
Sb3 0.00295 0.00878 -0.10501
Sb4 -0.00039 -0.02715 0.01908
Ta1 0.00002 -0.01130 -0.00081
Ta2 0.00009 -0.02027 0.01330
Ta3 0.00001 0.00326 0.00499
Ta4 0.00030 0.02656 0.01312
Ta5 0.00005 0.00044 0.00074

Sb3 moved by 0.00101 0.00171 -0.01487; energy -150763.195753
N1 -0.00019 -0.00052 -0.00065
N2 -0.00114 -0.00059 0.00197
N3 0.00090 -0.00143 0.00074
N4 0.00009 0.00437 0.00076
N5 0.00000 0.00015 0.00000
N6 0.00039 0.00062 0.00047
N7 0.00013 -0.00140 0.00354
N8 0.00015 0.00012 -0.00025
N9 0.00019 0.00053 0.00966
N10 0.00001 0.00017 -0.00022
N11 0.00009 -0.00027 -0.00013
N12 0.00025 -0.00036 -0.00059
N13 -0.00033 0.00033 0.00077
N14 -0.00017 -0.00011 -0.00003
N15 -0.00001 -0.00013 -0.00014
N16 -0.00103 0.00149 -0.00068
N17 0.00126 0.00064 -0.00208
N18 -0.00003 0.00382 0.00393
As1 0.00008 0.00095 0.00283
As2 0.00008 -0.00100 -0.00120
As3 -0.00036 0.00549 -0.02397
As4 -0.00004 -0.00496 -0.00412
As5 0.00010 -0.00157 -0.00033
Se1 0.00008 0.00134 0.00141
Se2 -0.00012 0.00271 -0.00008
Se3 0.00096 0.00262 -0.00243
Se4 0.00010 0.00021 -0.00175
Se5 -0.00013 -0.00726 -0.00221
Se6 -0.00009 0.00278 -0.00064
Se7 0.00015 -0.00272 0.00077
Se8 0.00205 -0.01636 -0.04075
Sb1 -0.00027 -0.00659 0.00026
Sb2 -0.00020 -0.00092 0.00149
Sb3 -0.00298 -0.01000 0.10591
Sb4 0.00043 0.02745 -0.01833
Ta1 0.00004 0.01159 0.00009
Ta2 -0.00027 0.01949 -0.01581
Ta3 0.00013 -0.00201 -0.00500
Ta4 -0.00034 -0.02754 -0.01327
Ta5 0.00005 -0.00116 0.00010

Sb4 moved by 0.01500 0.00000 -0.00004; energy -150763.196424
N1 -0.00017 -0.00050 -0.00062
N2 -0.00110 -0.00057 0.00204
N3 0.00086 -0.00133 0.00069
N4 0.00024 -0.00007 -0.00012
N5 -0.00001 0.00005 -0.00005
N6 0.00037 0.00061 0.00050
N7 0.00024 -0.00043 0.00054
N8 0.00017 0.00007 -0.00021
N9 0.00011 -0.00007 0.00008
N10 -0.00001 0.00022 -0.00025
N11 0.00008 -0.00024 -0.00019
N12 0.00038 -0.00031 -0.00047
N13 -0.00041 0.00035 0.00085
N14 -0.00015 -0.00013 0.00005
N15 0.00004 -0.00011 -0.00009
N16 -0.00100 0.00139 -0.00068
N17 0.00122 0.00058 -0.00212
N18 -0.00007 -0.00023 0.00021
As1 0.00014 -0.00055 0.00041
As2 0.00050 0.00055 -0.00053
As3 0.00238 -0.00072 -0.00024
As4 0.00019 0.00072 -0.00028
As5 0.00816 -0.00034 -0.00010
Se1 0.00012 0.00007 -0.00006
Se2 0.00010 0.00045 0.00004
Se3 -0.00006 0.00076 0.00066
Se4 0.00011 0.00000 -0.00047
Se5 0.00032 -0.00048 0.00004
Se6 -0.00020 0.00012 0.00006
Se7 -0.00016 0.00041 0.00042
Se8 0.00179 0.00029 -0.00124
Sb1 -0.00010 -0.00040 0.00020
Sb2 -0.00022 0.00038 0.00079
Sb3 0.00637 -0.00085 0.00090
Sb4 -0.01959 0.00074 0.00042
Ta1 0.00006 0.00009 -0.00037
Ta2 -0.00026 -0.00036 -0.00113
Ta3 0.00009 0.00064 0.00000
Ta4 -0.00054 -0.00047 -0.00006
Ta5 0.00002 -0.00038 0.00042

Sb4 moved by -0.01500 0.00000 0.00004; energy -150763.196424
N1 -0.00017 -0.00050 -0.00064
N2 -0.00110 -0.00057 0.00204
N3 0.00086 -0.00133 0.00069
N4 -0.00010 -0.00007 -0.00012
N5 0.00002 0.00004 -0.00007
N6 0.00035 0.00058 0.00049
N7 -0.00008 -0.00043 0.00054
N8 0.00017 0.00007 -0.00021
N9 -0.00013 -0.00007 0.00008
N10 -0.00001 0.00022 -0.00025
N11 0.00008 -0.00024 -0.00019
N12 0.00027 -0.00035 -0.00042
N13 -0.00039 0.00037 0.00080
N14 -0.00015 -0.00013 0.00005
N15 -0.00006 -0.00010 -0.00006
N16 -0.00100 0.00139 -0.00068
N17 0.00122 0.00058 -0.00212
N18 -0.00007 -0.00023 0.00021
As1 0.00004 -0.00054 0.00041
As2 -0.00034 0.00055 -0.00054
As3 -0.00258 -0.00065 -0.00025
As4 -0.00024 0.00071 -0.00028
As5 -0.00830 -0.00036 -0.00002
Se1 0.00009 0.00007 -0.00006
Se2 -0.00023 0.00045 0.00005
Se3 0.00013 0.00078 0.00065
Se4 0.00011 0.00000 -0.00046
Se5 -0.00033 -0.00049 0.00004
Se6 -0.00001 0.00012 0.00006
Se7 0.00042 0.00041 0.00042
Se8 -0.00167 0.00030 -0.00123
Sb1 -0.00044 -0.00039 0.00020
Sb2 -0.00019 0.00038 0.00079
Sb3 -0.00651 -0.00090 0.00096
Sb4 0.01961 0.00077 0.00028
Ta1 0.00001 0.00010 -0.00036
Ta2 0.00008 -0.00036 -0.00112
Ta3 0.00005 0.00063 -0.00001
Ta4 0.00050 -0.00048 -0.00006
Ta5 0.00009 -0.00038 0.00042

Sb4 moved by -0.00228 0.01483 0.00009; energy -150763.195893
N1 -0.00020 -0.00047 -0.00068
N2 -0.00109 -0.00056 0.00205
N3 0.00086 -0.00134 0.00067
N4 0.00004 -0.00006 -0.00141
N5 0.00002 0.00035 0.00020
N6 0.00041 0.00056 0.00055
N7 0.00005 -0.00026 0.00023
N8 0.00012 0.00010 -0.00024
N9 -0.00003 0.00090 -0.00047
N10 0.00003 0.00019 -0.00025
N11 0.00008 -0.00028 -0.00017
N12 0.00007 -0.00053 -0.00059
N13 -0.00017 0.00038 0.00067
N14 -0.00015 -0.00009 0.00004
N15 -0.00001 -0.00038 -0.00055
N16 -0.00100 0.00140 -0.00065
N17 0.00121 0.00056 -0.00212
N18 -0.00008 -0.00054 -0.00196
As1 0.00008 -0.00091 0.00194
As2 0.00002 0.00342 -0.00039
As3 -0.00045 0.01432 0.00596
As4 -0.00005 0.00416 0.00145
As5 -0.00127 0.01195 0.01324
Se1 0.00011 0.00001 -0.00013
Se2 -0.00010 -0.00117 -0.00110
Se3 0.00005 -0.00287 0.00004
Se4 0.00012 -0.00002 -0.00027
Se5 -0.00003 0.00208 -0.00226
Se6 -0.00010 -0.00157 0.00030
Se7 0.00016 0.00074 -0.00033
Se8 -0.00020 0.00492 0.00734
Sb1 -0.00030 0.00041 0.00172
Sb2 -0.00020 0.00062 0.00063
Sb3 -0.00104 0.06395 -0.01970
Sb4 0.00291 -0.09405 -0.00420
Ta1 0.00004 -0.00365 -0.00070
Ta2 -0.00007 -0.00032 -0.00112
Ta3 0.00007 -0.00015 0.00003
Ta4 0.00007 -0.00194 0.00120
Ta5 0.00006 0.00013 0.00104

Sb4 moved by 0.00228 -0.01483 -0.00009; energy -150763.195865
N1 -0.00013 -0.00053 -0.00057
N2 -0.00111 -0.00058 0.00204
N3 0.00086 -0.00132 0.00072
N4 0.00010 -0.00010 0.00117
N5 0.00000 -0.00026 -0.00033
N6 0.00031 0.00064 0.00043
N7 0.00011 -0.00061 0.00084
N8 0.00022 0.00004 -0.00018
N9 0.00002 -0.00106 0.00060
N10 -0.00005 0.00026 -0.00026
N11 0.00009 -0.00021 -0.00021
N12 0.00059 -0.00013 -0.00030
N13 -0.00064 0.00034 0.00099
N14 -0.00015 -0.00016 0.00005
N15 -0.00001 0.00018 0.00040
N16 -0.00100 0.00138 -0.00070
N17 0.00123 0.00060 -0.00211
N18 -0.00006 0.00007 0.00238
As1 0.00009 -0.00023 -0.00113
As2 0.00014 -0.00234 -0.00071
As3 0.00023 -0.01566 -0.00641
As4 0.00000 -0.00273 -0.00201
As5 0.00118 -0.01254 -0.01272
Se1 0.00011 0.00013 0.00000
Se2 -0.00003 0.00214 0.00122
Se3 0.00003 0.00435 0.00120
Se4 0.00011 0.00001 -0.00066
Se5 0.00002 -0.00299 0.00232
Se6 -0.00011 0.00182 -0.00015
Se7 0.00009 0.00008 0.00119
Se8 0.00030 -0.00408 -0.00975
Sb1 -0.00024 -0.00127 -0.00136
Sb2 -0.00020 0.00014 0.00094
Sb3 0.00099 -0.06253 0.02003
Sb4 -0.00301 0.09211 0.00577
Ta1 0.00003 0.00382 -0.00004
Ta2 -0.00011 -0.00047 -0.00110
Ta3 0.00007 0.00144 -0.00003
Ta4 -0.00010 0.00110 -0.00129
Ta5 0.00005 -0.00089 -0.00021

Sb4 moved by -0.00101 -0.00171 0.01487; energy -150763.195754
N1 -0.00013 -0.00044 -0.00060
N2 -0.00109 -0.00055 0.00205
N3 0.00086 -0.00132 0.00068
N4 0.00006 -0.00004 -0.00093
N5 0.00001 0.00025 -0.00009
N6 0.00032 0.00053 0.00047
N7 0.00007 -0.00025 0.00065
N8 0.00018 0.00006 -0.00021
N9 -0.00002 0.00074 0.00006
N10 -0.00002 0.00024 -0.00026
N11 0.00009 -0.00024 -0.00021
N12 0.00026 -0.00030 -0.00060
N13 -0.00035 0.00034 0.00084
N14 -0.00015 -0.00013 0.00006
N15 -0.00003 -0.00029 0.00007
N16 -0.00100 0.00137 -0.00067
N17 0.00121 0.00057 -0.00212
N18 -0.00007 -0.00075 -0.00079
As1 0.00009 -0.00131 0.00081
As2 0.00005 0.00118 -0.00132
As3 -0.00028 0.00791 0.00361
As4 -0.00003 0.00484 0.00074
As5 -0.00038 0.02420 0.07926
Se1 0.00011 0.00007 -0.00013
Se2 -0.00008 0.00062 0.00163
Se3 0.00006 -0.00109 0.00423
Se4 0.00011 0.00000 -0.00042
Se5 -0.00002 -0.00085 0.00065
Se6 -0.00010 0.00019 0.00350
Se7 0.00015 0.00038 0.00078
Se8 -0.00007 -0.00162 -0.00077
Sb1 -0.00028 -0.00105 -0.00042
Sb2 -0.00020 0.00039 0.00079
Sb3 -0.00049 -0.03554 0.01856
Sb4 0.00108 0.00541 -0.11058
Ta1 0.00003 -0.00055 -0.00094
Ta2 -0.00008 -0.00112 -0.00092
Ta3 0.00007 0.00016 0.00017
Ta4 0.00002 -0.00176 0.00153
Ta5 0.00005 -0.00026 0.00086

Sb4 moved by 0.00101 0.00171 -0.01487; energy -150763.195756
N1 -0.00020 -0.00056 -0.00065
N2 -0.00111 -0.00058 0.00203
N3 0.00087 -0.00134 0.00070
N4 0.00008 -0.00011 0.00069
N5 0.00001 -0.00017 -0.00004
N6 0.00040 0.00067 0.00052
N7 0.00009 -0.00061 0.00042
N8 0.00017 0.00008 -0.00022
N9 0.00000 -0.00090 0.00007
N10 0.00000 0.00021 -0.00024
N11 0.00008 -0.00024 -0.00017
N12 0.00040 -0.00036 -0.00028
N13 -0.00046 0.00039 0.00082
N14 -0.00015 -0.00013 0.00003
N15 0.00000 0.00009 -0.00021
N16 -0.00101 0.00140 -0.00068
N17 0.00123 0.00059 -0.00211
N18 -0.00007 0.00030 0.00120
As1 0.00009 0.00020 0.00001
As2 0.00011 -0.00002 0.00022
As3 0.00007 -0.00918 -0.00387
As4 -0.00002 -0.00347 -0.00127
As5 0.00029 -0.02288 -0.07520
Se1 0.00011 0.00007 0.00001
Se2 -0.00005 0.00022 -0.00151
Se3 0.00001 0.00264 -0.00304
Se4 0.00011 0.00000 -0.00051
Se5 0.00001 -0.00006 -0.00061
Se6 -0.00012 0.00001 -0.00352
Se7 0.00011 0.00046 0.00007
Se8 0.00019 0.00195 -0.00175
Sb1 -0.00026 0.00027 0.00085
Sb2 -0.00020 0.00037 0.00078
Sb3 0.00032 0.03534 -0.01699
Sb4 -0.00109 -0.00726 0.10751
Ta1 0.00004 0.00067 0.00018
Ta2 -0.00010 0.00036 -0.00134
Ta3 0.00007 0.00111 -0.00018
Ta4 -0.00006 0.00091 -0.00166
Ta5 0.00005 -0.00049 -0.00003

Ta1 moved by 0.01500 0.00000 -0.00004; energy -150763.195474
N1 -0.00017 -0.00051 -0.00062
N2 -0.00082 -0.00067 0.00210
N3 0.00086 -0.00133 0.00070
N4 0.00504 -0.00032 -0.00022
N5 0.00001 0.00004 -0.00007
N6 0.00036 0.00061 0.00049
N7 0.00540 -0.00035 0.00025
N8 0.00017 0.00005 -0.00022
N9 0.00181 -0.00020 -0.00006
N10 -0.00002 0.00024 -0.00025
N11 -0.00004 -0.00024 -0.00018
N12 0.00033 -0.00033 -0.00044
N13 -0.00040 0.00036 0.00083
N14 0.00023 -0.00012 0.00008
N15 -0.00001 -0.00010 -0.00007
N16 -0.00100 0.00138 -0.00068
N17 0.00116 0.00066 -0.00217
N18 0.02217 0.00024 -0.00053
As1 0.00211 -0.00072 0.00053
As2 0.00013 0.00068 -0.00062
As3 -0.00009 -0.00065 -0.00026
As4 0.01362 0.00100 0.00030
As5 0.00007 -0.00029 -0.00013
Se1 -0.00061 0.00006 -0.00011
Se2 0.00000 0.00045 0.00000
Se3 0.00288 0.00066 0.00040
Se4 0.01420 0.00028 -0.00082
Se5 0.01547 -0.00128 -0.00046
Se6 0.00522 0.00024 -0.00015
Se7 0.06013 -0.00051 -0.00058
Se8 -0.00001 0.00031 -0.00126
Sb1 -0.00012 -0.00045 0.00029
Sb2 0.00325 0.00039 0.00067
Sb3 -0.00016 -0.00087 0.00128
Sb4 0.00003 0.00074 0.00033
Ta1 -0.15038 0.00061 0.00035
Ta2 -0.01259 -0.00061 0.00009
Ta3 0.00011 0.00081 0.00015
Ta4 -0.00576 -0.00009 0.00029
Ta5 0.01745 -0.00023 0.00085

Ta1 moved by -0.01500 0.00000 0.00004; energy -150763.195431
N1 -0.00017 -0.00050 -0.00063
N2 -0.00138 -0.00044 0.00199
N3 0.00086 -0.00133 0.00070
N4 -0.00490 -0.00032 -0.00006
N5 0.00001 0.00004 -0.00007
N6 0.00036 0.00060 0.00049
N7 -0.00525 -0.00023 0.00029
N8 0.00016 0.00009 -0.00020
N9 -0.00183 -0.00002 0.00012
N10 0.00000 0.00021 -0.00025
N11 0.00021 -0.00024 -0.00019
N12 0.00033 -0.00033 -0.00044
N13 -0.00041 0.00036 0.00083
N14 -0.00053 -0.00014 0.00003
N15 -0.00001 -0.00010 -0.00007
N16 -0.00100 0.00139 -0.00068
N17 0.00127 0.00048 -0.00205
N18 -0.02231 -0.00001 -0.00043
As1 -0.00194 -0.00069 0.00056
As2 0.00003 0.00067 -0.00062
As3 -0.00011 -0.00064 -0.00026
As4 -0.01358 0.00110 0.00046
As5 -0.00021 -0.00030 -0.00014
Se1 0.00083 0.00006 -0.00008
Se2 -0.00013 0.00045 -0.00001
Se3 -0.00281 0.00069 0.00034
Se4 -0.01397 0.00023 -0.00061
Se5 -0.01545 -0.00094 -0.00027
Se6 -0.00546 0.00016 -0.00005
Se7 -0.05983 -0.00012 -0.00018
Se8 0.00013 0.00030 -0.00124
Sb1 -0.00041 -0.00045 0.00030
Sb2 -0.00366 0.00042 0.00069
Sb3 0.00001 -0.00086 0.00130
Sb4 -0.00001 0.00073 0.00034
Ta1 0.15027 0.00017 -0.00043
Ta2 0.01245 -0.00074 -0.00016
Ta3 0.00003 0.00063 -0.00003
Ta4 0.00573 -0.00022 0.00014
Ta5 -0.01734 -0.00020 0.00061

Ta1 moved by -0.00228 0.01483 0.00009; energy -150763.194172
N1 -0.00019 -0.00049 -0.00065
N2 -0.00145 -0.00126 0.00217
N3 0.00089 -0.00132 0.00069
N4 -0.00070 -0.00206 0.00096
N5 0.00001 0.00003 0.00001
N6 0.00036 0.00056 0.00055
N7 -0.00076 -0.00363 -0.00274
N8 0.00015 0.00012 -0.00018
N9 -0.00028 -0.00882 -0.00056
N10 0.00000 0.00018 -0.00026
N11 -0.00004 -0.00009 -0.00004
N12 0.00031 -0.00035 -0.00044
N13 -0.00038 0.00037 0.00081
N14 -0.00006 -0.00040 0.00007
N15 -0.00001 -0.00009 -0.00015
N16 -0.00104 0.00139 -0.00069
N17 0.00155 0.00110 -0.00249
N18 -0.00320 0.12607 0.01996
As1 -0.00022 -0.00326 -0.00233
As2 0.00008 0.00051 0.00011
As3 -0.00009 -0.00187 0.00038
As4 -0.00235 0.01676 0.00656
As5 -0.00009 0.00077 0.00399
Se1 0.00022 0.00118 0.00061
Se2 -0.00007 -0.00034 0.00105
Se3 -0.00040 0.00204 0.00378
Se4 -0.00198 0.00860 -0.01248
Se5 -0.00238 0.01699 -0.00638
Se6 -0.00093 0.00833 0.00071
Se7 -0.00881 0.06825 0.03848
Se8 0.00008 0.00007 -0.00137
Sb1 -0.00028 0.00077 -0.00087
Sb2 -0.00074 -0.00568 0.00104
Sb3 -0.00009 0.00316 -0.01003
Sb4 0.00000 -0.00315 -0.00077
Ta1 0.02292 -0.31733 -0.01807
Ta2 0.00181 0.02192 0.00407
Ta3 0.00008 0.00924 0.00326
Ta4 0.00091 0.02135 0.00695
Ta5 -0.00284 0.04032 -0.03569

Ta1 moved by 0.00228 -0.01483 -0.00009; energy -150763.194285
N1 -0.00015 -0.00052 -0.00060
N2 -0.00075 0.00013 0.00192
N3 0.00083 -0.00134 0.00070
N4 0.00081 0.00170 -0.00119
N5 0.00001 0.00006 -0.00014
N6 0.00035 0.00064 0.00044
N7 0.00092 0.00258 0.00379
N8 0.00019 0.00001 -0.00025
N9 0.00026 0.00862 0.00075
N10 -0.00002 0.00026 -0.00024
N11 0.00021 -0.00039 -0.00034
N12 0.00035 -0.00031 -0.00045
N13 -0.00042 0.00035 0.00084
N14 -0.00024 0.00015 0.00001
N15 -0.00001 -0.00011 0.00001
N16 -0.00096 0.00138 -0.00066
N17 0.00089 0.00007 -0.00175
N18 0.00320 -0.11633 -0.01964
As1 0.00039 0.00221 0.00322
As2 0.00009 0.00059 -0.00118
As3 -0.00011 0.00050 -0.00094
As4 0.00168 -0.01515 -0.00672
As5 -0.00006 -0.00132 -0.00382
Se1 -0.00001 -0.00101 -0.00065
Se2 -0.00006 0.00125 -0.00095
Se3 0.00046 -0.00051 -0.00261
Se4 0.00224 -0.00823 0.01116
Se5 0.00247 -0.01972 0.00751
Se6 0.00066 -0.00786 -0.00058
Se7 0.00977 -0.06981 -0.03992
Se8 0.00004 0.00042 -0.00108
Sb1 -0.00025 -0.00156 0.00130
Sb2 0.00031 0.00626 0.00035
Sb3 -0.00006 -0.00460 0.01191
Sb4 0.00002 0.00431 0.00131
Ta1 -0.02307 0.30880 0.01969
Ta2 -0.00197 -0.02292 -0.00621
Ta3 0.00008 -0.00784 -0.00320
Ta4 -0.00088 -0.02110 -0.00663
Ta5 0.00279 -0.03968 0.03488

Ta1 moved by -0.00101 -0.00171 0.01487; energy -150763.194729
N1 -0.00019 -0.00051 -0.00063
N2 -0.00094 -0.00041 0.00181
N3 0.00087 -0.00132 0.00070
N4 -0.00030 -0.00257 -0.00681
N5 0.00001 0.00009 -0.00005
N6 0.00038 0.00060 0.00050
N7 -0.00028 -0.00092 0.00423
N8 0.00017 0.00012 -0.00015
N9 -0.00016 0.00154 -0.00092
N10 -0.00002 0.00020 -0.00028
N11 0.00019 -0.00041 -0.00033
N12 0.00033 -0.00032 -0.00046
N13 -0.00040 0.00034 0.00083
N14 -0.00026 0.00012 0.00022
N15 -0.00001 -0.00014 -0.00009
N16 -0.00101 0.00138 -0.00067
N17 0.00100 0.00035 -0.00190
N18 -0.00158 -0.00610 0.02467
As1 -0.00005 0.00195 0.00678
As2 0.00007 -0.00144 -0.00111
As3 -0.00010 -0.00107 -0.00022
As4 -0.00096 0.00862 0.05268
As5 -0.00008 -0.00022 0.00083
Se1 0.00016 0.00505 0.00062
Se2 -0.00007 0.00015 0.00005
Se3 -0.00019 0.00321 0.00288
Se4 -0.00076 -0.00025 0.05268
Se5 -0.00097 -0.01765 0.03228
Se6 -0.00046 0.00751 -0.00025
Se7 -0.00376 0.03000 0.05292
Se8 0.00006 -0.00001 -0.00128
Sb1 -0.00028 0.00007 -0.00098
Sb2 -0.00044 -0.00782 0.00399
Sb3 -0.00007 -0.00090 0.00177
Sb4 0.00001 0.00067 -0.00020
Ta1 0.00983 0.01847 -0.22902
Ta2 0.00079 -0.00421 -0.01305
Ta3 0.00006 -0.00027 -0.00206
Ta4 0.00042 -0.00360 0.00459
Ta5 -0.00099 -0.03033 0.01546

Ta1 moved by 0.00101 0.00171 -0.01487; energy -150763.194955
N1 -0.00014 -0.00049 -0.00062
N2 -0.00128 -0.00074 0.00228
N3 0.00086 -0.00134 0.00070
N4 0.00046 0.00221 0.00646
N5 0.00001 0.00000 -0.00007
N6 0.00034 0.00060 0.00048
N7 0.00043 0.00010 -0.00333
N8 0.00017 0.00002 -0.00028
N9 0.00015 -0.00172 0.00093
N10 0.00000 0.00025 -0.00023
N11 -0.00002 -0.00007 -0.00004
N12 0.00033 -0.00034 -0.00043
N13 -0.00040 0.00038 0.00082
N14 -0.00004 -0.00037 -0.00015
N15 -0.00001 -0.00006 -0.00006
N16 -0.00099 0.00139 -0.00068
N17 0.00146 0.00083 -0.00235
N18 0.00144 0.00546 -0.02408
As1 0.00021 -0.00288 -0.00572
As2 0.00009 0.00236 0.00006
As3 -0.00010 -0.00034 -0.00030
As4 0.00062 -0.00632 -0.04981
As5 -0.00007 -0.00030 -0.00065
Se1 0.00004 -0.00513 -0.00071
Se2 -0.00006 0.00074 0.00009
Se3 0.00026 -0.00168 -0.00176
Se4 0.00088 0.00105 -0.05769
Se5 0.00089 0.01479 -0.03084
Se6 0.00025 -0.00703 0.00028
Se7 0.00454 -0.03005 -0.05295
Se8 0.00006 0.00048 -0.00123
Sb1 -0.00025 -0.00079 0.00136
Sb2 0.00003 0.00882 -0.00256
Sb3 -0.00008 -0.00046 0.00009
Sb4 0.00001 0.00047 0.00075
Ta1 -0.00985 -0.01847 0.22778
Ta2 -0.00098 0.00353 0.01145
Ta3 0.00008 0.00171 0.00230
Ta4 -0.00047 0.00288 -0.00422
Ta5 0.00117 0.03047 -0.01504

Ta2 moved by 0.01500 0.00000 -0.00004; energy -150763.195361
N1 -0.00016 -0.00050 -0.00063
N2 -0.00118 -0.00057 0.00204
N3 0.00086 -0.00133 0.00069
N4 0.00747 0.00001 -0.00049
N5 0.00001 0.00004 -0.00006
N6 0.00036 0.00059 0.00049
N7 0.14626 -0.00022 -0.00378
N8 0.00017 0.00007 -0.00021
N9 -0.00985 -0.00027 0.00064
N10 -0.00001 0.00022 -0.00025
N11 0.00007 -0.00025 -0.00019
N12 0.00034 -0.00033 -0.00045
N13 -0.00041 0.00036 0.00083
N14 -0.00012 -0.00012 0.00004
N15 -0.00001 -0.00010 -0.00007
N16 -0.00100 0.00139 -0.00068
N17 0.00123 0.00058 -0.00210
N18 0.00115 -0.00032 0.00009
As1 -0.00088 -0.00052 0.00037
As2 -0.00033 0.00054 -0.00051
As3 0.00029 -0.00071 -0.00028
As4 0.00434 0.00047 -0.00035
As5 0.00003 -0.00026 0.00016
Se1 -0.00001 0.00016 0.00001
Se2 -0.00021 0.00045 0.00007
Se3 0.00762 0.00057 0.00075
Se4 0.00196 0.00002 -0.00054
Se5 0.01877 0.00023 0.00094
Se6 -0.00191 0.00013 -0.00001
Se7 -0.00567 0.00014 0.00040
Se8 0.00099 0.00024 -0.00121
Sb1 -0.00035 -0.00038 0.00018
Sb2 0.00117 0.00040 0.00090
Sb3 -0.00242 -0.00078 0.00071
Sb4 -0.00016 0.00055 0.00026
Ta1 -0.01253 0.00005 -0.00010
Ta2 -0.16101 0.00095 0.00218
Ta3 0.00619 -0.00097 -0.00046
Ta4 -0.00209 -0.00017 0.00022
Ta5 0.00103 -0.00041 0.00044

Ta2 moved by -0.01500 0.00000 0.00004; energy -150763.195368
N1 -0.00017 -0.00050 -0.00063
N2 -0.00101 -0.00057 0.00206
N3 0.00086 -0.00133 0.00069
N4 -0.00733 0.00003 -0.00050
N5 0.00001 0.00004 -0.00006
N6 0.00036 0.00060 0.00050
N7 -0.14618 -0.00003 -0.00342
N8 0.00017 0.00007 -0.00021
N9 0.00982 -0.00052 0.00072
N10 -0.00001 0.00022 -0.00025
N11 0.00009 -0.00025 -0.00019
N12 0.00032 -0.00033 -0.00044
N13 -0.00040 0.00036 0.00083
N14 -0.00018 -0.00012 0.00004
N15 -0.00001 -0.00010 -0.00007
N16 -0.00101 0.00139 -0.00068
N17 0.00120 0.00059 -0.00213
N18 -0.00129 -0.00030 0.00010
As1 0.00105 -0.00047 0.00036
As2 0.00049 0.00052 -0.00050
As3 -0.00049 -0.00071 -0.00027
As4 -0.00439 0.00039 -0.00036
As5 -0.00017 -0.00025 0.00014
Se1 0.00023 0.00014 0.00000
Se2 0.00009 0.00045 0.00006
Se3 -0.00756 0.00054 0.00075
Se4 -0.00173 0.00001 -0.00058
Se5 -0.01876 0.00071 0.00132
Se6 0.00169 0.00013 -0.00001
Se7 0.00590 -0.00023 0.00077
Se8 -0.00087 0.00022 -0.00121
Sb1 -0.00018 -0.00038 0.00017
Sb2 -0.00158 0.00043 0.00094
Sb3 0.00228 -0.00078 0.00076
Sb4 0.00018 0.00057 0.00026
Ta1 0.01258 0.00011 -0.00023
Ta2 0.16094 0.00099 0.00103
Ta3 -0.00606 -0.00103 -0.00038
Ta4 0.00205 -0.00026 0.00015
Ta5 -0.00093 -0.00042 0.00051

Ta2 moved by -0.00228 0.01483 0.00009; energy -150763.194440
N1 -0.00016 -0.00052 -0.00063
N2 -0.00089 -0.00015 0.00195
N3 0.00077 -0.00106 0.00068
N4 -0.00100 -0.01907 -0.00649
N5 0.00002 0.00016 -0.00008
N6 0.00035 0.00062 0.00049
N7 -0.02153 0.06334 0.04141
N8 0.00015 0.00008 -0.00019
N9 0.00150 0.05874 0.02393
N10 0.00001 0.00023 -0.00025
N11 0.00009 -0.00017 -0.00025
N12 0.00027 -0.00035 -0.00043
N13 -0.00035 0.00035 0.00080
N14 -0.00015 -0.00023 0.00010
N15 -0.00002 -0.00021 -0.00006
N16 -0.00091 0.00108 -0.00081
N17 0.00097 0.00012 -0.00181
N18 -0.00027 -0.01095 -0.00567
As1 0.00023 0.00168 0.00221
As2 0.00014 -0.00128 -0.00222
As3 -0.00016 -0.00030 -0.00128
As4 -0.00071 0.01214 0.00031
As5 -0.00008 -0.00008 0.00383
Se1 0.00009 -0.00656 -0.00623
Se2 -0.00003 0.00094 -0.00043
Se3 -0.00105 0.02115 -0.00136
Se4 -0.00019 -0.00335 0.00103
Se5 -0.00306 0.02772 0.02554
Se6 0.00018 -0.00455 0.00179
Se7 0.00109 0.06155 -0.05216
Se8 -0.00006 0.00096 0.00559
Sb1 -0.00025 -0.00253 0.00122
Sb2 -0.00041 0.00915 -0.00045
Sb3 0.00021 -0.00996 -0.01990
Sb4 0.00003 0.00065 -0.00049
Ta1 0.00199 0.02263 -0.00158
Ta2 0.02377 -0.27689 -0.05059
Ta3 -0.00075 0.01211 0.04623
Ta4 0.00024 0.04414 -0.00722
Ta5 -0.00008 -0.00138 0.00351

Ta2 moved by 0.00228 -0.01483 -0.00009; energy -150763.194535
N1 -0.00017 -0.00048 -0.00062
N2 -0.00131 -0.00097 0.00216
N3 0.00096 -0.00161 0.00071
N4 0.00117 0.01924 0.00641
N5 0.00000 -0.00008 -0.00004
N6 0.00037 0.00058 0.00050
N7 0.02223 -0.06406 -0.03983
N8 0.00019 0.00005 -0.00023
N9 -0.00153 -0.06612 -0.02625
N10 -0.00003 0.00022 -0.00026
N11 0.00008 -0.00032 -0.00013
N12 0.00038 -0.00030 -0.00045
N13 -0.00046 0.00037 0.00085
N14 -0.00015 -0.00002 -0.00001
N15 -0.00001 0.00001 -0.00009
N16 -0.00110 0.00169 -0.00054
N17 0.00147 0.00103 -0.00243
N18 0.00013 0.01044 0.00610
As1 -0.00005 -0.00282 -0.00150
As2 0.00002 0.00244 0.00120
As3 -0.00004 -0.00111 0.00073
As4 0.00066 -0.01104 -0.00091
As5 -0.00006 -0.00044 -0.00353
Se1 0.00014 0.00681 0.00628
Se2 -0.00009 -0.00004 0.00055
Se3 0.00120 -0.02070 0.00380
Se4 0.00041 0.00333 -0.00197
Se5 0.00294 -0.02649 -0.02302
Se6 -0.00039 0.00490 -0.00171
Se7 -0.00069 -0.05757 0.04987
Se8 0.00018 -0.00050 -0.00810
Sb1 -0.00029 0.00179 -0.00088
Sb2 0.00001 -0.00847 0.00201
Sb3 -0.00038 0.00853 0.02171
Sb4 -0.00001 0.00048 0.00096
Ta1 -0.00195 -0.02230 0.00113
Ta2 -0.02477 0.27867 0.05007
Ta3 0.00106 -0.00998 -0.04727
Ta4 -0.00031 -0.04576 0.00745
Ta5 0.00019 0.00056 -0.00269

Ta2 moved by -0.00101 -0.00171 0.01487; energy -150763.194247
N1 -0.00019 -0.00052 -0.00066
N2 -0.00131 -0.00036 0.00201
N3 0.00083 -0.00119 0.00066
N4 -0.00042 -0.00709 0.00697
N5 0.00003 0.00023 -0.00007
N6 0.00037 0.00060 0.00051
N7 -0.00916 0.00207 0.12296
N8 0.00021 0.00000 -0.00015
N9 0.00069 0.00148 0.03613
N10 -0.00005 0.00031 -0.00029
N11 0.00001 -0.00014 -0.00019
N12 0.00028 -0.00025 -0.00047
N13 -0.00034 0.00030 0.00077
N14 -0.00007 -0.00026 0.00011
N15 -0.00002 -0.00029 -0.00012
N16 -0.00099 0.00124 -0.00069
N17 0.00142 0.00051 -0.00234
N18 -0.00015 0.00310 0.00085
As1 0.00017 0.00158 0.00080
As2 0.00011 -0.00019 -0.00040
As3 -0.00013 -0.00090 -0.00026
As4 -0.00034 0.00644 0.00053
As5 -0.00007 -0.00041 -0.00118
Se1 0.00012 -0.00520 0.00032
Se2 -0.00005 0.00013 -0.00026
Se3 -0.00036 -0.01425 0.04164
Se4 -0.00004 -0.00299 0.00344
Se5 -0.00160 0.00478 0.03809
Se6 0.00003 -0.00113 0.00490
Se7 0.00067 -0.03880 0.05527
Se8 -0.00001 -0.00023 -0.00579
Sb1 -0.00026 0.00035 0.00051
Sb2 -0.00032 0.00501 -0.00304
Sb3 0.00014 0.00249 0.01843
Sb4 0.00001 0.00058 0.00057
Ta1 0.00099 0.00295 -0.01187
Ta2 0.01011 -0.01645 -0.30792
Ta3 -0.00033 0.06206 0.02704
Ta4 0.00004 -0.00788 -0.02681
Ta5 0.00000 0.00228 0.00005

Ta2 moved by 0.00101 0.00171 -0.01487; energy -150763.194325
N1 -0.00015 -0.00049 -0.00060
N2 -0.00089 -0.00077 0.00208
N3 0.00089 -0.00146 0.00073
N4 0.00056 0.00670 -0.00712
N5 -0.00001 -0.00013 -0.00006
N6 0.00035 0.00060 0.00048
N7 0.01038 -0.00444 -0.12436
N8 0.00013 0.00014 -0.00028
N9 -0.00082 -0.00259 -0.03645
N10 0.00003 0.00014 -0.00022
N11 0.00016 -0.00035 -0.00019
N12 0.00037 -0.00040 -0.00042
N13 -0.00047 0.00042 0.00088
N14 -0.00023 0.00001 -0.00001
N15 0.00000 0.00008 -0.00003
N16 -0.00101 0.00153 -0.00067
N17 0.00102 0.00066 -0.00189
N18 0.00001 -0.00365 -0.00052
As1 0.00001 -0.00257 -0.00005
As2 0.00006 0.00128 -0.00063
As3 -0.00006 -0.00052 -0.00029
As4 0.00029 -0.00517 -0.00126
As5 -0.00007 -0.00011 0.00135
Se1 0.00010 0.00548 -0.00041
Se2 -0.00008 0.00078 0.00036
Se3 0.00046 0.01412 -0.03854
Se4 0.00026 0.00308 -0.00444
Se5 0.00132 -0.00535 -0.03803
Se6 -0.00025 0.00144 -0.00475
Se7 -0.00048 0.04204 -0.05607
Se8 0.00014 0.00070 0.00320
Sb1 -0.00027 -0.00111 -0.00008
Sb2 -0.00009 -0.00426 0.00472
Sb3 -0.00030 -0.00392 -0.01599
Sb4 0.00000 0.00061 -0.00002
Ta1 -0.00088 -0.00236 0.01112
Ta2 -0.01100 0.01667 0.30828
Ta3 0.00049 -0.06091 -0.02690
Ta4 -0.00007 0.00711 0.02628
Ta5 0.00011 -0.00304 0.00082

Ta3 moved by 0.01500 0.00000 -0.00004; energy -150763.195247
N1 -0.00017 -0.00050 -0.00063
N2 -0.00101 -0.00053 0.00187
N3 0.00094 -0.00126 0.00084
N4 -0.01263 -0.00019 -0.00084
N5 0.00001 0.00005 -0.00007
N6 0.00036 0.00060 0.00049
N7 0.00059 -0.00033 0.00035
N8 0.00016 0.00007 -0.00022
N9 0.17095 0.00009 0.00344
N10 0.00000 0.00022 -0.00024
N11 0.00007 -0.00024 -0.00019
N12 0.00033 -0.00033 -0.00045
N13 -0.00041 0.00036 0.00083
N14 -0.00011 -0.00013 0.00006
N15 -0.00001 -0.00011 -0.00007
N16 -0.00133 0.00126 -0.00073
N17 0.00110 0.00069 -0.00203
N18 0.00783 -0.00021 0.00031
As1 0.00026 -0.00055 0.00040
As2 0.00012 0.00056 -0.00053
As3 -0.00025 -0.00069 -0.00027
As4 -0.00054 0.00072 -0.00030
As5 -0.00004 -0.00026 0.00009
Se1 0.01099 -0.00008 -0.00150
Se2 -0.00007 0.00045 0.00005
Se3 -0.00238 0.00065 0.00064
Se4 -0.00070 0.00005 -0.00045
Se5 -0.00115 -0.00038 -0.00001
Se6 -0.00192 0.00010 -0.00003
Se7 0.00094 0.00043 0.00054
Se8 -0.00045 0.00022 -0.00124
Sb1 -0.00024 -0.00038 0.00020
Sb2 -0.00083 0.00067 0.00072
Sb3 0.00081 -0.00066 0.00096
Sb4 0.00003 0.00056 0.00028
Ta1 0.00008 0.00010 -0.00032
Ta2 0.00603 0.00078 -0.00078
Ta3 -0.17687 -0.00008 -0.00201
Ta4 0.00300 -0.00140 0.00019
Ta5 -0.00349 -0.00037 0.00068

Ta3 moved by -0.01500 0.00000 0.00004; energy -150763.195244
N1 -0.00017 -0.00050 -0.00063
N2 -0.00119 -0.00060 0.00223
N3 0.00078 -0.00139 0.00055
N4 0.01277 -0.00045 -0.00065
N5 0.00001 0.00005 -0.00006
N6 0.00036 0.00060 0.00049
N7 -0.00042 -0.00068 0.00034
N8 0.00018 0.00006 -0.00021
N9 -0.17094 0.00010 0.00442
N10 -0.00002 0.00023 -0.00026
N11 0.00009 -0.00024 -0.00018
N12 0.00032 -0.00033 -0.00044
N13 -0.00040 0.00036 0.00082
N14 -0.00018 -0.00012 0.00003
N15 -0.00001 -0.00011 -0.00008
N16 -0.00066 0.00150 -0.00061
N17 0.00134 0.00047 -0.00221
N18 -0.00798 -0.00016 0.00037
As1 -0.00009 -0.00054 0.00041
As2 0.00004 0.00056 -0.00053
As3 0.00005 -0.00070 -0.00027
As4 0.00049 0.00070 -0.00031
As5 -0.00011 -0.00027 0.00010
Se1 -0.01079 0.00013 -0.00164
Se2 -0.00006 0.00044 0.00005
Se3 0.00245 0.00066 0.00057
Se4 0.00093 0.00004 -0.00046
Se5 0.00114 -0.00041 -0.00004
Se6 0.00170 0.00011 -0.00005
Se7 -0.00069 0.00046 0.00058
Se8 0.00057 0.00022 -0.00126
Sb1 -0.00030 -0.00037 0.00021
Sb2 0.00043 0.00052 0.00078
Sb3 -0.00096 -0.00064 0.00099
Sb4 -0.00001 0.00056 0.00028
Ta1 -0.00001 0.00010 -0.00032
Ta2 -0.00621 0.00098 -0.00062
Ta3 0.17698 0.00028 -0.00298
Ta4 -0.00303 -0.00130 0.00011
Ta5 0.00360 -0.00037 0.00054

Ta3 moved by -0.00228 0.01483 0.00009; energy -150763.193923
N1 -0.00016 -0.00047 -0.00065
N2 -0.00059 -0.00046 0.00174
N3 0.00092 -0.00153 0.00063
N4 0.00178 0.08895 -0.04650
N5 0.00002 0.00011 -0.00013
N6 0.00034 0.00056 0.00051
N7 0.00033 0.18560 0.04690
N8 0.00036 -0.00039 -0.00035
N9 -0.02593 0.05969 -0.00854
N10 -0.00018 0.00058 -0.00036
N11 0.00023 -0.00015 -0.00060
N12 0.00031 -0.00025 -0.00048
N13 -0.00038 0.00027 0.00083
N14 -0.00029 -0.00030 0.00044
N15 -0.00002 -0.00019 -0.00004
N16 -0.00100 0.00159 -0.00050
N17 0.00072 0.00048 -0.00176
N18 -0.00126 -0.00185 0.00161
As1 0.00006 0.00095 0.00140
As2 0.00007 -0.00029 -0.00085
As3 -0.00008 -0.00086 -0.00017
As4 0.00002 0.00560 0.00026
As5 -0.00008 -0.00006 0.00044
Se1 -0.00162 0.02364 -0.01419
Se2 -0.00006 0.00044 -0.00022
Se3 0.00041 0.01103 -0.00265
Se4 0.00022 -0.00297 -0.00615
Se5 0.00014 -0.01266 -0.00410
Se6 0.00019 -0.00613 0.00646
Se7 -0.00007 -0.00518 -0.00157
Se8 0.00013 -0.00036 -0.00218
Sb1 -0.00027 -0.00051 0.00050
Sb2 -0.00013 -0.01684 0.00679
Sb3 -0.00019 0.00146 0.00386
Sb4 0.00001 -0.00026 -0.00030
Ta1 0.00010 0.00865 -0.00036
Ta2 -0.00094 0.01083 0.06229
Ta3 0.02691 -0.35278 -0.00918
Ta4 -0.00066 -0.01436 -0.04267
Ta5 0.00063 0.01839 0.00985

Ta3 moved by 0.00228 -0.01483 -0.00009; energy -150763.193987
N1 -0.00018 -0.00054 -0.00061
N2 -0.00160 -0.00066 0.00234
N3 0.00080 -0.00111 0.00076
N4 -0.00194 -0.09639 0.05170
N5 0.00000 -0.00002 0.00000
N6 0.00038 0.00064 0.00048
N7 0.00021 -0.17214 -0.03852
N8 -0.00002 0.00052 -0.00007
N9 0.02577 -0.05840 0.00819
N10 0.00016 -0.00013 -0.00015
N11 -0.00007 -0.00033 0.00022
N12 0.00034 -0.00041 -0.00041
N13 -0.00042 0.00045 0.00082
N14 -0.00001 0.00004 -0.00034
N15 -0.00001 -0.00002 -0.00011
N16 -0.00100 0.00117 -0.00085
N17 0.00171 0.00067 -0.00248
N18 0.00114 0.00128 -0.00142
As1 0.00011 -0.00209 -0.00059
As2 0.00009 0.00143 -0.00023
As3 -0.00012 -0.00055 -0.00036
As4 -0.00007 -0.00411 -0.00082
As5 -0.00007 -0.00044 -0.00019
Se1 0.00187 -0.02389 0.01425
Se2 -0.00007 0.00045 0.00031
Se3 -0.00035 -0.00955 0.00365
Se4 0.00003 0.00293 0.00545
Se5 -0.00019 0.01185 0.00431
Se6 -0.00040 0.00635 -0.00633
Se7 0.00034 0.00593 0.00232
Se8 -0.00002 0.00083 -0.00033
Sb1 -0.00026 -0.00025 -0.00010
Sb2 -0.00031 0.01811 -0.00541
Sb3 0.00006 -0.00274 -0.00194
Sb4 0.00001 0.00133 0.00082
Ta1 -0.00006 -0.00849 -0.00033
Ta2 0.00052 -0.01110 -0.06323
Ta3 -0.02648 0.34495 -0.00461
Ta4 0.00071 0.01376 0.04272
Ta5 -0.00058 -0.01940 -0.00885

Ta3 moved by -0.00101 -0.00171 0.01487; energy -150763.193028
N1 -0.00019 -0.00054 -0.00066
N2 -0.00116 -0.00005 0.00263
N3 0.00061 -0.00090 0.00071
N4 0.00127 -0.06850 0.09019
N5 0.00003 0.00024 -0.00007
N6 0.00038 0.00062 0.00049
N7 0.00032 0.07486 0.07330
N8 0.00020 0.00003 -0.00003
N9 -0.01241 -0.00620 0.12860
N10 -0.00004 0.00030 -0.00025
N11 -0.00001 -0.00003 -0.00020
N12 0.00027 -0.00029 -0.00045
N13 -0.00033 0.00032 0.00077
N14 -0.00006 -0.00044 0.00011
N15 -0.00002 -0.00030 -0.00012
N16 -0.00081 0.00094 -0.00078
N17 0.00124 0.00009 -0.00237
N18 -0.00064 0.00511 0.01081
As1 0.00008 0.00074 0.00016
As2 0.00008 -0.00007 -0.00023
As3 -0.00009 -0.00086 -0.00005
As4 -0.00003 -0.00052 -0.00039
As5 -0.00007 -0.00048 -0.00021
Se1 -0.00006 -0.04857 0.11361
Se2 -0.00006 0.00018 -0.00006
Se3 0.00020 -0.00005 0.00098
Se4 0.00022 -0.00429 0.01316
Se5 0.00008 -0.00321 0.00043
Se6 0.00003 0.00265 -0.00176
Se7 0.00009 -0.00354 0.00094
Se8 0.00009 0.00000 -0.00306
Sb1 -0.00027 0.00027 0.00055
Sb2 -0.00014 0.03374 0.00090
Sb3 -0.00012 0.00046 0.00569
Sb4 0.00001 0.00067 0.00050
Ta1 0.00010 0.00235 -0.00209
Ta2 -0.00050 0.04518 0.02380
Ta3 0.01150 0.04194 -0.47132
Ta4 -0.00002 -0.05448 0.03674
Ta5 0.00024 -0.01747 -0.02095

Ta3 moved by 0.00101 0.00171 -0.01487; energy -150763.193050
N1 -0.00014 -0.00046 -0.00060
N2 -0.00105 -0.00109 0.00147
N3 0.00111 -0.00175 0.00066
N4 -0.00092 0.06264 -0.08791
N5 -0.00001 -0.00016 -0.00006
N6 0.00034 0.00058 0.00050
N7 0.00004 -0.07303 -0.07169
N8 0.00015 0.00010 -0.00040
N9 0.01108 0.00645 -0.12423
N10 0.00001 0.00015 -0.00025
N11 0.00018 -0.00046 -0.00018
N12 0.00039 -0.00037 -0.00044
N13 -0.00048 0.00040 0.00088
N14 -0.00024 0.00019 -0.00002
N15 0.00000 0.00009 -0.00003
N16 -0.00119 0.00182 -0.00055
N17 0.00121 0.00108 -0.00187
N18 0.00049 -0.00558 -0.01070
As1 0.00010 -0.00187 0.00065
As2 0.00008 0.00121 -0.00085
As3 -0.00011 -0.00055 -0.00049
As4 -0.00002 0.00195 -0.00018
As5 -0.00007 -0.00003 0.00046
Se1 0.00054 0.05019 -0.11754
Se2 -0.00007 0.00071 0.00017
Se3 -0.00015 0.00155 0.00037
Se4 0.00000 0.00455 -0.01443
Se5 -0.00010 0.00242 -0.00028
Se6 -0.00025 -0.00239 0.00183
Se7 0.00016 0.00449 -0.00017
Se8 0.00003 0.00046 0.00059
Sb1 -0.00026 -0.00105 -0.00016
Sb2 -0.00024 -0.03349 0.00062
Sb3 -0.00002 -0.00184 -0.00397
Sb4 0.00001 0.00043 0.00002
Ta1 -0.00004 -0.00220 0.00152
Ta2 0.00029 -0.04570 -0.02646
Ta3 -0.01069 -0.03962 0.46771
Ta4 0.00001 0.05330 -0.03643
Ta5 -0.00015 0.01684 0.02248

Ta4 moved by 0.01500 0.00000 -0.00004; energy -150763.194788
N1 -0.00017 -0.00050 -0.00063
N2 -0.00110 -0.00057 0.00204
N3 0.00087 -0.00133 0.00069
N4 0.18961 -0.00044 -0.00449
N5 0.00001 0.00004 -0.00006
N6 0.00036 0.00060 0.00050
N7 0.00599 -0.00059 0.00015
N8 0.00017 0.00007 -0.00021
N9 -0.00792 0.00029 0.00034
N10 -0.00001 0.00022 -0.00025
N11 0.00008 -0.00025 -0.00019
N12 0.00034 -0.00033 -0.00044
N13 -0.00040 0.00036 0.00083
N14 -0.00013 -0.00012 0.00005
N15 -0.00001 -0.00010 -0.00008
N16 -0.00100 0.00139 -0.00068
N17 0.00122 0.00058 -0.00211
N18 0.01381 0.00078 0.00023
As1 -0.00003 -0.00055 0.00046
As2 0.00056 0.00055 -0.00054
As3 0.00063 -0.00070 -0.00029
As4 0.00002 0.00094 -0.00022
As5 -0.00011 -0.00026 0.00014
Se1 -0.00228 0.00020 0.00000
Se2 0.00001 0.00046 0.00005
Se3 0.00655 0.00101 0.00069
Se4 0.00068 -0.00009 -0.00041
Se5 -0.00095 -0.00049 0.00002
Se6 0.02095 -0.00051 0.00158
Se7 0.00456 0.00045 0.00040
Se8 0.00300 0.00026 -0.00121
Sb1 -0.00056 -0.00041 0.00021
Sb2 -0.00082 0.00036 0.00083
Sb3 -0.00393 -0.00070 0.00073
Sb4 -0.00051 0.00054 0.00024
Ta1 -0.00573 0.00011 -0.00048
Ta2 -0.00217 -0.00050 -0.00093
Ta3 0.00308 0.00175 -0.00012
Ta4 -0.23816 -0.00099 0.00390
Ta5 0.01351 -0.00156 -0.00070

Ta4 moved by -0.01500 0.00000 0.00004; energy -150763.194781
N1 -0.00016 -0.00050 -0.00063
N2 -0.00110 -0.00057 0.00205
N3 0.00086 -0.00133 0.00070
N4 -0.18949 -0.00049 -0.00335
N5 0.00001 0.00005 -0.00006
N6 0.00036 0.00060 0.00049
N7 -0.00583 -0.00060 0.00014
N8 0.00017 0.00006 -0.00022
N9 0.00791 0.00001 0.00040
N10 -0.00001 0.00023 -0.00025
N11 0.00009 -0.00024 -0.00019
N12 0.00031 -0.00033 -0.00044
N13 -0.00040 0.00036 0.00083
N14 -0.00017 -0.00013 0.00004
N15 -0.00002 -0.00010 -0.00007
N16 -0.00100 0.00139 -0.00067
N17 0.00122 0.00059 -0.00212
N18 -0.01395 0.00069 0.00029
As1 0.00020 -0.00055 0.00045
As2 -0.00039 0.00057 -0.00054
As3 -0.00082 -0.00070 -0.00027
As4 -0.00008 0.00090 -0.00028
As5 -0.00003 -0.00025 0.00013
Se1 0.00250 0.00020 -0.00003
Se2 -0.00013 0.00045 0.00005
Se3 -0.00648 0.00102 0.00078
Se4 -0.00046 -0.00008 -0.00039
Se5 0.00093 -0.00053 -0.00002
Se6 -0.02116 -0.00035 0.00149
Se7 -0.00430 0.00045 0.00048
Se8 -0.00288 0.00024 -0.00119
Sb1 0.00002 -0.00041 0.00021
Sb2 0.00041 0.00037 0.00085
Sb3 0.00378 -0.00071 0.00067
Sb4 0.00053 0.00054 0.00024
Ta1 0.00580 0.00011 -0.00056
Ta2 0.00199 -0.00048 -0.00091
Ta3 -0.00295 0.00196 -0.00026
Ta4 0.23815 -0.00104 0.00268
Ta5 -0.01341 -0.00144 -0.00049

Ta4 moved by -0.00228 0.01483 0.00009; energy -150763.194349
N1 -0.00014 -0.00040 -0.00065
N2 -0.00094 -0.00047 0.00192
N3 0.00089 -0.00156 0.00064
N4 -0.02862 0.05090 -0.00569
N5 0.00002 0.00007 -0.00008
N6 0.00032 0.00048 0.00056
N7 -0.00080 -0.01152 0.00936
N8 0.00024 -0.00015 -0.00029
N9 0.00115 0.06185 -0.02260
N10 -0.00008 0.00039 -0.00027
N11 0.00021 -0.00034 -0.00043
N12 0.00034 -0.00014 -0.00049
N13 -0.00040 0.00023 0.00081
N14 -0.00026 0.00002 0.00024
N15 -0.00002 -0.00014 -0.00007
N16 -0.00104 0.00163 -0.00040
N17 0.00108 0.00048 -0.00207
N18 -0.00216 0.11218 0.00217
As1 0.00011 0.00184 0.00137
As2 0.00001 0.00061 -0.00021
As3 -0.00022 -0.00202 0.00105
As4 -0.00011 0.02292 -0.00449
As5 -0.00007 0.00037 -0.00212
Se1 0.00049 0.00744 0.01051
Se2 -0.00008 0.00010 -0.00035
Se3 -0.00101 0.00998 0.00158
Se4 0.00002 -0.00165 -0.00640
Se5 0.00017 -0.00718 -0.00123
Se6 -0.00345 0.02309 -0.01908
Se7 -0.00062 -0.00650 0.00205
Se8 -0.00043 -0.00128 -0.01215
Sb1 -0.00022 0.00089 0.00028
Sb2 -0.00015 -0.00589 0.00184
Sb3 0.00061 0.00291 0.02836
Sb4 0.00009 -0.00096 -0.00127
Ta1 0.00096 0.02116 -0.00129
Ta2 0.00027 0.04484 -0.00349
Ta3 -0.00062 -0.01348 -0.05535
Ta4 0.03645 -0.28971 0.03848
Ta5 -0.00201 -0.02100 0.03931

Ta4 moved by 0.00228 -0.01483 -0.00009; energy -150763.194390
N1 -0.00019 -0.00060 -0.00060
N2 -0.00126 -0.00066 0.00218
N3 0.00084 -0.00110 0.00075
N4 0.02860 -0.05233 0.00638
N5 0.00000 0.00002 -0.00004
N6 0.00039 0.00072 0.00043
N7 0.00094 0.01045 -0.00829
N8 0.00010 0.00028 -0.00013
N9 -0.00112 -0.05604 0.01911
N10 0.00006 0.00006 -0.00024
N11 -0.00004 -0.00015 0.00005
N12 0.00031 -0.00051 -0.00039
N13 -0.00041 0.00049 0.00084
N14 -0.00003 -0.00026 -0.00014
N15 0.00000 -0.00006 -0.00008
N16 -0.00097 0.00114 -0.00095
N17 0.00136 0.00069 -0.00217
N18 0.00194 -0.12232 -0.00594
As1 0.00006 -0.00303 -0.00045
As2 0.00015 0.00054 -0.00092
As3 0.00002 0.00064 -0.00159
As4 0.00005 -0.02151 0.00403
As5 -0.00008 -0.00088 0.00238
Se1 -0.00029 -0.00726 -0.01058
Se2 -0.00005 0.00081 0.00045
Se3 0.00100 -0.00655 0.00125
Se4 0.00024 0.00147 0.00550
Se5 -0.00019 0.00605 0.00128
Se6 0.00320 -0.02300 0.02051
Se7 0.00085 0.00729 -0.00114
Se8 0.00053 0.00177 0.00968
Sb1 -0.00032 -0.00171 0.00011
Sb2 -0.00028 0.00656 -0.00020
Sb3 -0.00073 -0.00419 -0.02657
Sb4 -0.00007 0.00204 0.00171
Ta1 -0.00092 -0.02136 0.00023
Ta2 -0.00042 -0.04503 0.00144
Ta3 0.00071 0.01448 0.05496
Ta4 -0.03616 0.29261 -0.03301
Ta5 0.00217 0.02041 -0.03981

Ta4 moved by -0.00101 -0.00171 0.01487; energy -150763.193764
N1 -0.00021 -0.00057 -0.00066
N2 -0.00098 -0.00037 0.00207
N3 0.00079 -0.00114 0.00061
N4 -0.01225 -0.02618 0.11306
N5 0.00003 0.00027 -0.00011
N6 0.00040 0.00066 0.00046
N7 -0.00031 0.01755 0.01056
N8 0.00026 -0.00014 -0.00019
N9 0.00062 -0.04190 0.05772
N10 -0.00008 0.00042 -0.00030
N11 0.00004 -0.00012 -0.00034
N12 0.00027 -0.00028 -0.00047
N13 -0.00033 0.00029 0.00079
N14 -0.00008 -0.00019 0.00039
N15 -0.00003 -0.00033 -0.00010
N16 -0.00094 0.00118 -0.00063
N17 0.00109 0.00038 -0.00209
N18 -0.00098 0.01948 0.03990
As1 0.00010 0.00182 -0.00001
As2 0.00005 -0.00084 0.00036
As3 -0.00015 -0.00030 -0.00074
As4 -0.00007 -0.02669 -0.00733
As5 -0.00007 -0.00107 -0.00134
Se1 0.00029 -0.00035 -0.00417
Se2 -0.00006 -0.00005 0.00022
Se3 -0.00038 0.00718 0.02530
Se4 0.00003 -0.00369 0.00365
Se5 0.00005 0.00225 0.00626
Se6 -0.00140 -0.01791 0.06616
Se7 -0.00015 -0.00004 0.00026
Se8 -0.00015 0.00035 -0.00265
Sb1 -0.00026 0.00133 0.00034
Sb2 -0.00020 0.00339 0.00245
Sb3 0.00022 -0.00029 0.01101
Sb4 0.00005 0.00200 0.00217
Ta1 0.00051 0.00462 0.00491
Ta2 0.00000 -0.01266 -0.02826
Ta3 0.00001 -0.04078 0.03783
Ta4 0.01514 0.07072 -0.36139
Ta5 -0.00086 0.04196 0.02435

Ta4 moved by 0.00101 0.00171 -0.01487; energy -150763.193821
N1 -0.00012 -0.00043 -0.00059
N2 -0.00121 -0.00077 0.00202
N3 0.00094 -0.00152 0.00078
N4 0.01375 0.02608 -0.11769
N5 -0.00002 -0.00018 -0.00002
N6 0.00032 0.00053 0.00052
N7 0.00048 -0.01835 -0.00933
N8 0.00008 0.00027 -0.00022
N9 -0.00079 0.04593 -0.05975
N10 0.00006 0.00003 -0.00020
N11 0.00013 -0.00037 -0.00004
N12 0.00038 -0.00038 -0.00042
N13 -0.00048 0.00043 0.00086
N14 -0.00022 -0.00005 -0.00030
N15 0.00000 0.00012 -0.00005
N16 -0.00106 0.00159 -0.00072
N17 0.00135 0.00078 -0.00215
N18 0.00075 -0.02240 -0.04042
As1 0.00007 -0.00292 0.00086
As2 0.00011 0.00192 -0.00146
As3 -0.00004 -0.00109 0.00017
As4 0.00003 0.02780 0.00689
As5 -0.00007 0.00052 0.00153
Se1 -0.00007 0.00050 0.00404
Se2 -0.00006 0.00096 -0.00011
Se3 0.00048 -0.00501 -0.02334
Se4 0.00020 0.00360 -0.00476
Se5 -0.00006 -0.00334 -0.00615
Se6 0.00089 0.01637 -0.06423
Se7 0.00042 0.00094 0.00054
Se8 0.00027 0.00017 0.00025
Sb1 -0.00027 -0.00211 0.00007
Sb2 -0.00021 -0.00242 -0.00077
Sb3 -0.00037 -0.00107 -0.00925
Sb4 -0.00003 -0.00083 -0.00165
Ta1 -0.00043 -0.00405 -0.00565
Ta2 -0.00019 0.01207 0.02594
Ta3 0.00011 0.04202 -0.03819
Ta4 -0.01612 -0.07253 0.36594
Ta5 0.00102 -0.04286 -0.02292

Ta5 moved by 0.01500 0.00000 -0.00004; energy -150763.195254
N1 -0.00017 -0.00050 -0.00063
N2 -0.00116 -0.00061 0.00212
N3 0.00086 -0.00133 0.00069
N4 0.02351 0.00025 -0.00052
N5 0.00001 0.00005 -0.00006
N6 0.00036 0.00060 0.00049
N7 0.00135 -0.00041 0.00053
N8 0.00017 0.00006 -0.00023
N9 0.00712 -0.00004 0.00017
N10 0.00000 0.00023 -0.00025
N11 -0.00005 -0.00026 -0.00019
N12 0.00033 -0.00033 -0.00044
N13 -0.00040 0.00036 0.00083
N14 0.00031 -0.00010 0.00008
N15 -0.00001 -0.00010 -0.00007
N16 -0.00099 0.00139 -0.00067
N17 0.00126 0.00068 -0.00216
N18 0.06019 -0.00038 0.00209
As1 -0.00033 -0.00057 0.00041
As2 0.00001 0.00056 -0.00055
As3 -0.00003 -0.00071 -0.00027
As4 -0.00032 0.00072 -0.00029
As5 -0.00012 -0.00025 0.00013
Se1 -0.00601 -0.00005 0.00007
Se2 0.00000 0.00045 0.00005
Se3 -0.00037 0.00078 0.00068
Se4 0.06105 -0.00125 -0.00202
Se5 -0.00249 -0.00047 -0.00002
Se6 -0.00262 0.00016 0.00000
Se7 0.00033 0.00052 0.00039
Se8 0.00026 0.00023 -0.00121
Sb1 -0.00035 -0.00039 0.00019
Sb2 0.00601 0.00070 0.00034
Sb3 -0.00022 -0.00068 0.00081
Sb4 -0.00003 0.00055 0.00025
Ta1 0.01743 -0.00092 -0.00005
Ta2 0.00089 -0.00044 -0.00105
Ta3 -0.00348 0.00051 0.00007
Ta4 0.01344 0.00037 0.00038
Ta5 -0.17572 0.00057 -0.00007

Ta5 moved by -0.01500 0.00000 0.00004; energy -150763.195250
N1 -0.00017 -0.00050 -0.00063
N2 -0.00104 -0.00052 0.00197
N3 0.00086 -0.00133 0.00070
N4 -0.02337 0.00006 -0.00042
N5 0.00001 0.00005 -0.00006
N6 0.00036 0.00060 0.00049
N7 -0.00119 -0.00039 0.00057
N8 0.00017 0.00007 -0.00019
N9 -0.00713 0.00000 0.00025
N10 -0.00002 0.00022 -0.00026
N11 0.00022 -0.00024 -0.00020
N12 0.00033 -0.00033 -0.00044
N13 -0.00040 0.00036 0.00083
N14 -0.00061 -0.00015 0.00000
N15 -0.00001 -0.00010 -0.00007
N16 -0.00101 0.00138 -0.00068
N17 0.00118 0.00048 -0.00207
N18 -0.06033 -0.00065 0.00258
As1 0.00050 -0.00057 0.00041
As2 0.00015 0.00057 -0.00055
As3 -0.00016 -0.00070 -0.00027
As4 0.00026 0.00075 -0.00023
As5 -0.00002 -0.00026 0.00012
Se1 0.00622 -0.00011 -0.00001
Se2 -0.00013 0.00045 0.00005
Se3 0.00043 0.00076 0.00066
Se4 -0.06083 -0.00087 -0.00117
Se5 0.00248 -0.00045 0.00000
Se6 0.00240 0.00012 -0.00003
Se7 -0.00007 0.00052 0.00042
Se8 -0.00014 0.00024 -0.00121
Sb1 -0.00018 -0.00040 0.00019
Sb2 -0.00642 0.00084 0.00038
Sb3 0.00007 -0.00069 0.00083
Sb4 0.00004 0.00055 0.00026
Ta1 -0.01736 -0.00077 -0.00013
Ta2 -0.00107 -0.00046 -0.00108
Ta3 0.00361 0.00042 0.00002
Ta4 -0.01347 0.00068 0.00060
Ta5 0.17583 0.00033 -0.00162

Ta5 moved by -0.00228 0.01483 0.00009; energy -150763.194177
N1 -0.00020 -0.00051 -0.00065
N2 -0.00095 -0.00012 0.00192
N3 0.00092 -0.00134 0.00073
N4 -0.00338 0.12891 0.04504
N5 0.00001 0.00006 -0.00005
N6 0.00039 0.00061 0.00051
N7 -0.00011 0.00056 0.00027
N8 0.00008 0.00035 -0.00022
N9 -0.00111 -0.00758 -0.00092
N10 0.00007 0.00000 -0.00020
N11 0.00027 -0.00067 -0.00008
N12 0.00034 -0.00033 -0.00047
N13 -0.00041 0.00036 0.00083
N14 -0.00039 0.00054 -0.00050
N15 -0.00001 -0.00012 -0.00010
N16 -0.00106 0.00138 -0.00070
N17 0.00107 0.00037 -0.00201
N18 -0.00902 0.05673 0.00571
As1 0.00015 0.00039 -0.00070
As2 0.00009 0.00029 -0.00016
As3 -0.00011 -0.00057 -0.00033
As4 -0.00003 -0.00188 -0.00410
As5 -0.00006 -0.00043 -0.00030
Se1 0.00103 0.00445 0.00069
Se2 -0.00007 0.00047 0.00004
Se3 0.00008 0.00137 -0.00163
Se4 -0.00902 0.06456 0.03442
Se5 0.00042 0.00038 -0.00074
Se6 0.00026 0.00432 -0.00620
Se7 0.00009 0.01535 -0.00206
Se8 0.00003 0.00034 -0.00125
Sb1 -0.00026 -0.00022 0.00026
Sb2 -0.00120 0.00904 -0.00607
Sb3 -0.00005 -0.00079 0.00155
Sb4 0.00002 0.00105 0.00042
Ta1 -0.00255 0.03949 -0.02549
Ta2 -0.00023 -0.00140 0.00146
Ta3 0.00057 0.01987 -0.01546
Ta4 -0.00211 -0.02167 0.04054
Ta5 0.02647 -0.31365 -0.06398

Ta5 moved by 0.00228 -0.01483 -0.00009; energy -150763.194270
N1 -0.00014 -0.00049 -0.00061
N2 -0.00125 -0.00101 0.00218
N3 0.00081 -0.00132 0.00066
N4 0.00354 -0.12195 -0.04127
N5 0.00001 0.00003 -0.00008
N6 0.00033 0.00059 0.00048
N7 0.00026 -0.00117 0.00089
N8 0.00026 -0.00022 -0.00020
N9 0.00107 0.00738 0.00123
N10 -0.00009 0.00045 -0.00031
N11 -0.00010 0.00017 -0.00031
N12 0.00031 -0.00033 -0.00042
N13 -0.00039 0.00036 0.00082
N14 0.00009 -0.00079 0.00061
N15 -0.00001 -0.00010 -0.00005
N16 -0.00094 0.00139 -0.00065
N17 0.00137 0.00079 -0.00223
N18 0.00909 -0.05760 -0.00512
As1 0.00002 -0.00155 0.00148
As2 0.00007 0.00086 -0.00094
As3 -0.00009 -0.00084 -0.00021
As4 -0.00005 0.00334 0.00356
As5 -0.00008 -0.00007 0.00059
Se1 -0.00081 -0.00395 -0.00096
Se2 -0.00005 0.00042 0.00006
Se3 -0.00001 0.00023 0.00306
Se4 0.00958 -0.06707 -0.03772
Se5 -0.00046 -0.00141 0.00083
Se6 -0.00048 -0.00391 0.00608
Se7 0.00017 -0.01462 0.00284
Se8 0.00009 0.00012 -0.00117
Sb1 -0.00028 -0.00057 0.00015
Sb2 0.00074 -0.00801 0.00769
Sb3 -0.00010 -0.00054 -0.00003
Sb4 0.00000 0.00002 0.00007
Ta1 0.00291 -0.04041 0.02582
Ta2 0.00004 0.00052 -0.00362
Ta3 -0.00043 -0.01820 0.01466
Ta4 0.00187 0.01974 -0.03962
Ta5 -0.02687 0.30968 0.06180

Ta5 moved by -0.00101 -0.00171 0.01487; energy -150763.195004
N1 -0.00019 -0.00053 -0.00064
N2 -0.00106 -0.00044 0.00233
N3 0.00086 -0.00134 0.00070
N4 -0.00151 0.02906 0.04260
N5 0.00001 0.00012 -0.00007
N6 0.00038 0.00062 0.00050
N7 -0.00001 -0.00226 0.00004
N8 0.00018 0.00007 -0.00004
N9 -0.00043 -0.00611 0.00336
N10 -0.00006 0.00027 -0.00037
N11 0.00023 -0.00026 -0.00027
N12 0.00032 -0.00033 -0.00048
N13 -0.00039 0.00035 0.00082
N14 -0.00035 -0.00032 -0.00016
N15 -0.00002 -0.00018 -0.00010
N16 -0.00101 0.00143 -0.00060
N17 0.00118 0.00062 -0.00238
N18 -0.00453 -0.00262 0.06992
As1 0.00013 -0.00006 0.00225
As2 0.00009 -0.00005 -0.00076
As3 -0.00011 -0.00051 -0.00028
As4 -0.00005 -0.00768 0.00233
As5 -0.00007 -0.00070 0.00011
Se1 0.00061 0.00982 0.00220
Se2 -0.00007 0.00019 0.00031
Se3 0.00008 -0.00114 0.00030
Se4 -0.00414 0.02085 0.03331
Se5 0.00008 -0.00149 -0.00028
Se6 0.00008 0.00209 0.00129
Se7 0.00011 -0.00163 -0.00285
Se8 0.00005 0.00020 -0.00132
Sb1 -0.00027 0.00008 0.00018
Sb2 -0.00040 -0.02391 0.05172
Sb3 -0.00007 -0.00084 0.00093
Sb4 0.00001 0.00109 0.00072
Ta1 -0.00105 -0.04003 0.01423
Ta2 -0.00020 0.00270 -0.00142
Ta3 0.00034 0.00737 -0.01905
Ta4 -0.00102 0.04171 0.02317
Ta5 0.01223 -0.02626 -0.22222

Ta5 moved by 0.00101 0.00171 -0.01487; energy -150763.194846
N1 -0.00014 -0.00047 -0.00061
N2 -0.00114 -0.00068 0.00178
N3 0.00086 -0.00132 0.00069
N4 0.00172 -0.02791 -0.04225
N5 0.00000 -0.00003 -0.00006
N6 0.00033 0.00057 0.00049
N7 0.00016 0.00185 0.00121
N8 0.00016 0.00006 -0.00037
N9 0.00041 0.00631 -0.00302
N10 0.00004 0.00019 -0.00014
N11 -0.00006 -0.00023 -0.00013
N12 0.00033 -0.00033 -0.00041
N13 -0.00041 0.00036 0.00083
N14 0.00006 0.00006 0.00026
N15 -0.00001 -0.00003 -0.00005
N16 -0.00099 0.00134 -0.00076
N17 0.00126 0.00054 -0.00186
N18 0.00368 0.00059 -0.06665
As1 0.00005 -0.00103 -0.00133
As2 0.00007 0.00109 -0.00035
As3 -0.00009 -0.00091 -0.00027
As4 0.00002 0.00908 -0.00302
As5 -0.00007 0.00019 0.00025
Se1 -0.00040 -0.00972 -0.00246
Se2 -0.00006 0.00069 -0.00017
Se3 0.00000 0.00279 0.00128
Se4 0.00466 -0.02159 -0.03393
Se5 -0.00007 0.00047 0.00031
Se6 -0.00028 -0.00209 -0.00111
Se7 0.00015 0.00286 0.00352
Se8 0.00006 0.00025 -0.00111
Sb1 -0.00027 -0.00083 0.00018
Sb2 0.00014 0.02626 -0.05072
Sb3 -0.00008 -0.00047 0.00050
Sb4 0.00001 -0.00005 -0.00027
Ta1 0.00096 0.04001 -0.01404
Ta2 0.00001 -0.00374 -0.00078
Ta3 -0.00017 -0.00730 0.01870
Ta4 0.00087 -0.04211 -0.02401
Ta5 -0.01176 0.02521 0.21990
```

The force constants are Φ(iα, jβ) = −ΔF(jβ)/Δu(iα), with the forces at rest taken off. In the first cell the force on N1 changes by -0.49165 eV/Å along its shift, so its spring that way is 0.49165/0.015 = 32.777 eV/Å² from this one sense. The two senses are averaged, and symmetry supplies the other atoms.

An exact Φ is symmetric, and each row sums to zero over the atoms, since moving the whole crystal costs nothing. The raw one is asymmetric by 0.0071 eV/Å² in root mean square and 0.14 at most, and its sums miss zero by up to 0.001. Both faults were taken out. That repair, weighted by the masses and applied to a mode's eigenvector, measures the mode's noise, which is taken as no less than the root-mean-square asymmetry divided by the mode's mean mass, weighted by the squared displacements. For the lowest mode its size is 0.00175 eV/Å²/amu, which is worth 521.47 × √0.00175 = 21.8 cm⁻¹. A mode whose frequency is under its own noise can't be told from zero.

Each site's own block of Φ gives the springs that hold it when all other atoms stand still, and the frequencies at which it would rattle alone:

| Site | Atoms | Principal springs (eV/Å²) | Lone frequencies (cm⁻¹) |
| --- | --- | --- | --- |
| N1 | 1 | 0.21 0.23 148.79 | 64 67 1700 |
| N2 | 1 | 0.26 0.44 148.20 | 71 93 1696 |
| N3 | 1 | 0.26 0.30 149.04 | 71 77 1701 |
| N4 | 1 | 14.70 23.87 24.12 | 534 681 684 |
| N5 | 1 | 0.28 0.50 148.33 | 74 99 1697 |
| N6 | 1 | 0.12 0.30 148.45 | 49 77 1698 |
| N7 | 1 | 8.66 19.45 26.84 | 410 615 722 |
| N8 | 1 | 0.24 0.35 149.28 | 68 83 1702 |
| N9 | 1 | 13.25 19.89 24.63 | 507 621 691 |
| N10 | 1 | 0.35 0.39 149.38 | 83 87 1703 |
| N11 | 1 | 0.22 0.32 148.99 | 65 78 1701 |
| N12 | 1 | 0.20 0.25 149.15 | 62 70 1702 |
| N13 | 1 | 0.15 0.25 149.17 | 54 70 1702 |
| N14 | 1 | 0.30 0.34 148.84 | 77 81 1700 |
| N15 | 1 | 0.17 0.42 148.40 | 58 90 1697 |
| N16 | 1 | 0.32 0.44 148.92 | 79 92 1700 |
| N17 | 1 | 0.17 0.43 148.29 | 58 92 1697 |
| N18 | 1 | 10.37 11.33 25.70 | 449 469 706 |
| As1 | 1 | 7.60 9.31 11.25 | 166 184 202 |
| As2 | 1 | 7.92 8.56 10.87 | 170 176 199 |
| As3 | 1 | 8.17 8.26 10.88 | 172 173 199 |
| As4 | 1 | 3.29 10.19 13.25 | 109 192 219 |
| As5 | 1 | 7.46 8.28 11.44 | 164 173 204 |
| Se1 | 1 | 2.62 5.61 11.47 | 95 139 199 |
| Se2 | 1 | 1.18 7.62 12.05 | 64 162 204 |
| Se3 | 1 | 2.65 5.59 8.75 | 96 139 174 |
| Se4 | 1 | 4.85 7.47 12.42 | 129 160 207 |
| Se5 | 1 | 3.76 5.94 8.96 | 114 143 176 |
| Se6 | 1 | 3.52 8.85 9.39 | 110 175 180 |
| Se7 | 1 | 7.32 7.95 13.97 | 159 165 219 |
| Se8 | 1 | 4.01 5.30 8.79 | 117 135 174 |
| Sb1 | 1 | 7.54 7.61 12.63 | 130 130 168 |
| Sb2 | 1 | 1.99 5.77 7.00 | 67 113 125 |
| Sb3 | 1 | 3.10 7.01 7.57 | 83 125 130 |
| Sb4 | 1 | 1.31 6.20 7.44 | 54 118 129 |
| Ta1 | 1 | 10.02 15.26 21.35 | 123 151 179 |
| Ta2 | 1 | 10.73 16.43 23.38 | 127 157 187 |
| Ta3 | 1 | 11.79 23.53 31.58 | 133 188 218 |
| Ta4 | 1 | 15.88 18.50 25.32 | 154 167 195 |
| Ta5 | 1 | 11.72 13.15 23.18 | 133 141 187 |

### The modes

Dividing Φ by the square roots of the two masses gives the dynamical matrix, whose eigenvalues are the squared frequencies. Three are the crystal's rigid translations, which leaves 117 optical modes. The matrix was first split by the point group's representations, so that each mode has a label however close two frequencies lie. By symmetry the optical modes are 117A, allowed in both Raman and infrared spectra.

For the highest mode the eigenvalue is 21.3074 eV/Å²/amu, and 521.47 × √21.3074 = 2407.1 cm⁻¹. The number of atoms that take part is the inverse of the sum of the squares of their shares of the kinetic energy.

| Mode | cm⁻¹ | THz | Symmetry | Allowed in | Atoms taking part | Kinetic energy and motion |
| --- | --- | --- | --- | --- | --- | --- |
| 1 | 15.2 | 0.46 | A | Raman and infrared | 8.6 | N 93%; shifts N₂ groups |
| 2 | 15.6 | 0.47 | A | Raman and infrared | 3.2 | N 95%; shifts N₂ groups |
| 3 | 19.2 | 0.58 | A | Raman and infrared | 21.9 | N 40%, Sb 20%, As 16% |
| 4 | 20.6 | 0.62 | A | Raman and infrared | 14.8 | N 60%, Sb 19% |
| 5 | 21.6 | 0.65 | A | Raman and infrared | 16.1 | N 28%, As 26%, Sb 19% |
| 6 | 29.0 | 0.87 | A | Raman and infrared | 6.2 | Se 31%, N 30%, Sb 28% |
| 7 | 30.7 | 0.92 | A | Raman and infrared | 13.4 | N 57%, As 20% |
| 8 | 33.2 | 0.99 | A | Raman and infrared | 4.9 | Sb 41%, Se 27% |
| 9 | 34.1 | 1.02 | A | Raman and infrared | 12.6 | N 83%; shifts N₂ groups |
| 10 | 36.9 | 1.11 | A | Raman and infrared | 6.9 | N 82%; shifts N₂ groups |
| 11 | 37.9 | 1.14 | A | Raman and infrared | 13.5 | N 70%, Sb 17%; shifts N₂ groups |
| 12 | 38.6 | 1.16 | A | Raman and infrared | 18.5 | N 58%, Sb 16% |
| 13 | 39.0 | 1.17 | A | Raman and infrared | 15.5 | N 44%, Sb 26%, As 15% |
| 14 | 41.0 | 1.23 | A | Raman and infrared | 13.3 | N 67% |
| 15 | 43.8 | 1.31 | A | Raman and infrared | 10.2 | N 80%; shifts N₂ groups |
| 16 | 43.9 | 1.32 | A | Raman and infrared | 10.0 | N 93%; shifts N₂ groups |
| 17 | 48.1 | 1.44 | A | Raman and infrared | 14.3 | N 86%; shifts N₂ groups |
| 18 | 48.6 | 1.46 | A | Raman and infrared | 17.7 | N 54% |
| 19 | 50.2 | 1.51 | A | Raman and infrared | 13.6 | N 85%; shifts N₂ groups |
| 20 | 51.5 | 1.54 | A | Raman and infrared | 17.2 | N 36%, Sb 34%, Se 15% |
| 21 | 52.2 | 1.56 | A | Raman and infrared | 17.5 | N 53%, Sb 15% |
| 22 | 55.0 | 1.65 | A | Raman and infrared | 25.5 | N 34%, Se 24%, Ta 17% |
| 23 | 55.9 | 1.67 | A | Raman and infrared | 6.6 | Sb 52%, Se 23% |
| 24 | 57.5 | 1.72 | A | Raman and infrared | 16.3 | N 72% |
| 25 | 57.6 | 1.73 | A | Raman and infrared | 16.9 | N 51%, Se 17% |
| 26 | 58.9 | 1.77 | A | Raman and infrared | 17.0 | N 54%, Sb 15% |
| 27 | 59.6 | 1.79 | A | Raman and infrared | 22.0 | N 46%, Ta 26% |
| 28 | 60.9 | 1.83 | A | Raman and infrared | 15.3 | N 81%; shifts N₂ groups |
| 29 | 63.8 | 1.91 | A | Raman and infrared | 16.0 | N 64% |
| 30 | 65.1 | 1.95 | A | Raman and infrared | 7.0 | As 47%, Sb 32% |
| 31 | 65.4 | 1.96 | A | Raman and infrared | 17.8 | N 55%, Sb 17%, As 17% |
| 32 | 66.6 | 2.00 | A | Raman and infrared | 11.7 | As 42%, N 22% |
| 33 | 67.3 | 2.02 | A | Raman and infrared | 4.4 | Sb 45%, Ta 29% |
| 34 | 68.9 | 2.07 | A | Raman and infrared | 8.1 | N 81% |
| 35 | 72.2 | 2.16 | A | Raman and infrared | 10.8 | N 92% |
| 36 | 74.8 | 2.24 | A | Raman and infrared | 10.5 | N 88% |
| 37 | 75.1 | 2.25 | A | Raman and infrared | 8.0 | N 97%; turns N₂ groups |
| 38 | 78.1 | 2.34 | A | Raman and infrared | 14.1 | Ta 30%, Se 28%, N 26% |
| 39 | 80.1 | 2.40 | A | Raman and infrared | 9.7 | N 94%; turns N₂ groups |
| 40 | 81.7 | 2.45 | A | Raman and infrared | 10.8 | N 94% |
| 41 | 84.2 | 2.52 | A | Raman and infrared | 9.1 | N 81%; shifts N₂ groups |
| 42 | 84.5 | 2.53 | A | Raman and infrared | 15.2 | Ta 39%, Se 27%, N 18% |
| 43 | 86.8 | 2.60 | A | Raman and infrared | 6.8 | N 92%; turns N₂ groups |
| 44 | 87.6 | 2.62 | A | Raman and infrared | 5.6 | As 40%, Se 34% |
| 45 | 89.0 | 2.67 | A | Raman and infrared | 12.0 | Ta 40%, Se 34% |
| 46 | 91.3 | 2.74 | A | Raman and infrared | 10.8 | N 40%, Se 34%, Ta 17% |
| 47 | 91.8 | 2.75 | A | Raman and infrared | 13.5 | N 64% |
| 48 | 93.3 | 2.80 | A | Raman and infrared | 13.3 | N 80% |
| 49 | 93.9 | 2.82 | A | Raman and infrared | 10.8 | N 48%, Sb 22% |
| 50 | 95.9 | 2.87 | A | Raman and infrared | 12.9 | N 56%, Ta 18% |
| 51 | 96.8 | 2.90 | A | Raman and infrared | 9.1 | N 93%; turns N₂ groups |
| 52 | 97.5 | 2.92 | A | Raman and infrared | 19.4 | N 43%, Ta 25%, Sb 16% |
| 53 | 98.7 | 2.96 | A | Raman and infrared | 15.9 | N 61%, Sb 16% |
| 54 | 104.0 | 3.12 | A | Raman and infrared | 3.0 | Se 74% |
| 55 | 104.8 | 3.14 | A | Raman and infrared | 6.1 | N 97%; turns N₂ groups |
| 56 | 108.7 | 3.26 | A | Raman and infrared | 12.8 | Se 29%, Ta 25%, N 24% |
| 57 | 109.2 | 3.27 | A | Raman and infrared | 9.9 | N 76%; turns N₂ groups |
| 58 | 112.0 | 3.36 | A | Raman and infrared | 20.8 | N 37%, Ta 23%, Se 16% |
| 59 | 112.7 | 3.38 | A | Raman and infrared | 6.8 | Se 56%, Ta 21%, As 17% |
| 60 | 113.5 | 3.40 | A | Raman and infrared | 13.7 | N 62%, Ta 15% |
| 61 | 116.0 | 3.48 | A | Raman and infrared | 7.1 | Ta 43%, Se 34%, As 20% |
| 62 | 120.0 | 3.60 | A | Raman and infrared | 4.5 | N 99%; turns N₂ groups |
| 63 | 130.2 | 3.90 | A | Raman and infrared | 4.6 | Se 62%, Ta 31% |
| 64 | 132.1 | 3.96 | A | Raman and infrared | 6.3 | Se 56%, As 21% |
| 65 | 132.8 | 3.98 | A | Raman and infrared | 3.5 | Se 64%, Ta 20%, Sb 15% |
| 66 | 134.4 | 4.03 | A | Raman and infrared | 4.6 | Se 41%, Ta 39%, As 19% |
| 67 | 135.2 | 4.05 | A | Raman and infrared | 5.7 | Sb 37%, Ta 28%, Se 27% |
| 68 | 139.6 | 4.18 | A | Raman and infrared | 10.1 | Se 39%, Sb 25%, As 20% |
| 69 | 141.0 | 4.23 | A | Raman and infrared | 11.8 | Se 33%, Ta 32%, As 18% |
| 70 | 142.1 | 4.26 | A | Raman and infrared | 8.3 | Se 53%, As 34% |
| 71 | 146.1 | 4.38 | A | Raman and infrared | 10.2 | Se 45%, Ta 34%, Sb 17% |
| 72 | 156.0 | 4.68 | A | Raman and infrared | 10.9 | Se 54%, Sb 18% |
| 73 | 158.5 | 4.75 | A | Raman and infrared | 2.8 | Se 52%, Ta 47% |
| 74 | 158.9 | 4.76 | A | Raman and infrared | 8.2 | Se 55%, Sb 28% |
| 75 | 160.3 | 4.80 | A | Raman and infrared | 7.7 | Se 64%, Ta 23% |
| 76 | 163.7 | 4.91 | A | Raman and infrared | 7.9 | Se 56%, Ta 32% |
| 77 | 170.2 | 5.10 | A | Raman and infrared | 4.8 | Sb 52%, Se 39% |
| 78 | 172.1 | 5.16 | A | Raman and infrared | 8.9 | Se 44%, Ta 38%, Sb 17% |
| 79 | 174.0 | 5.22 | A | Raman and infrared | 6.1 | Se 64%, Ta 18% |
| 80 | 176.9 | 5.30 | A | Raman and infrared | 2.0 | Se 73%, Ta 25% |
| 81 | 191.0 | 5.73 | A | Raman and infrared | 7.9 | Ta 50%, Se 39% |
| 82 | 195.3 | 5.86 | A | Raman and infrared | 2.8 | As 56%, Sb 27% |
| 83 | 197.3 | 5.91 | A | Raman and infrared | 8.4 | Se 52%, Ta 39% |
| 84 | 203.4 | 6.10 | A | Raman and infrared | 1.9 | Se 61%, Sb 38% |
| 85 | 207.7 | 6.23 | A | Raman and infrared | 7.2 | As 32%, Ta 30%, Se 25% |
| 86 | 209.5 | 6.28 | A | Raman and infrared | 7.3 | As 31%, Ta 29%, Se 27% |
| 87 | 212.2 | 6.36 | A | Raman and infrared | 6.7 | Se 56%, Ta 33% |
| 88 | 223.6 | 6.70 | A | Raman and infrared | 2.7 | As 49%, Se 48% |
| 89 | 229.0 | 6.87 | A | Raman and infrared | 2.0 | As 99% |
| 90 | 231.4 | 6.94 | A | Raman and infrared | 3.5 | Se 60%, Ta 23% |
| 91 | 235.8 | 7.07 | A | Raman and infrared | 4.0 | As 45%, Se 40% |
| 92 | 238.4 | 7.15 | A | Raman and infrared | 2.0 | As 100% |
| 93 | 241.3 | 7.23 | A | Raman and infrared | 2.1 | Se 74%, Ta 23% |
| 94 | 253.2 | 7.59 | A | Raman and infrared | 4.3 | As 66%, Se 18% |
| 95 | 254.1 | 7.62 | A | Raman and infrared | 4.7 | Ta 51%, Se 32% |
| 96 | 261.1 | 7.83 | A | Raman and infrared | 2.8 | Se 48%, Sb 34%, As 17% |
| 97 | 268.4 | 8.05 | A | Raman and infrared | 2.1 | As 98% |
| 98 | 277.1 | 8.31 | A | Raman and infrared | 2.3 | As 99% |
| 99 | 406.6 | 12.19 | A | Raman and infrared | 1.6 | N 90% |
| 100 | 442.2 | 13.26 | A | Raman and infrared | 1.2 | N 97%; stretches Ta–N |
| 101 | 468.9 | 14.06 | A | Raman and infrared | 1.2 | N 97%; stretches Ta–N |
| 102 | 498.8 | 14.95 | A | Raman and infrared | 2.1 | N 97%; stretches Ta–N |
| 103 | 531.2 | 15.92 | A | Raman and infrared | 2.8 | N 96%; stretches Ta–N |
| 104 | 555.3 | 16.65 | A | Raman and infrared | 2.8 | N 96%; stretches Ta–N |
| 105 | 596.0 | 17.87 | A | Raman and infrared | 3.2 | N 94%; stretches Ta–N |
| 106 | 672.2 | 20.15 | A | Raman and infrared | 2.3 | N 98%; stretches Ta–N |
| 107 | 705.6 | 21.15 | A | Raman and infrared | 3.0 | N 98%; stretches Ta–N |
| 108 | 729.6 | 21.87 | A | Raman and infrared | 3.0 | N 98%; stretches Ta–N |
| 109 | 755.5 | 22.65 | A | Raman and infrared | 1.9 | N 97%; stretches Ta–N |
| 110 | 790.4 | 23.70 | A | Raman and infrared | 2.4 | N 99%; stretches Ta–N |
| 111 | 2398.6 | 71.91 | A | Raman and infrared | 2.0 | N 100%; stretches N–N |
| 112 | 2399.5 | 71.94 | A | Raman and infrared | 2.0 | N 100%; stretches N–N |
| 113 | 2401.6 | 72.00 | A | Raman and infrared | 2.0 | N 100%; stretches N–N |
| 114 | 2404.1 | 72.07 | A | Raman and infrared | 2.1 | N 100%; stretches N–N |
| 115 | 2404.5 | 72.09 | A | Raman and infrared | 2.1 | N 100%; stretches N–N |
| 116 | 2406.1 | 72.13 | A | Raman and infrared | 2.0 | N 100%; stretches N–N |
| 117 | 2407.1 | 72.16 | A | Raman and infrared | 2.1 | N 100%; stretches N–N |

The modes at 15 cm⁻¹ (A), 16 cm⁻¹ (A), 21 cm⁻¹ (A) and 22 cm⁻¹ (A) can't be told from zero, as the noise in the force constants is worth up to 24 cm⁻¹ there.

The eigenvectors of the lowest and highest modes follow, weighted by mass and of unit length, with one partner of any degenerate set:

| Atom | 15 cm⁻¹ (A) | 16 cm⁻¹ (A) | 19 cm⁻¹ (A) | 2406 cm⁻¹ (A) | 2407 cm⁻¹ (A) |
| --- | --- | --- | --- | --- | --- |
| N1 | 0.171 0.213 0.040 | -0.534 0.099 0.107 | -0.141 -0.133 -0.010 | -0.003 -0.003 -0.004 | 0.010 0.013 0.013 |
| N2 | 0.061 0.010 -0.018 | 0.023 -0.014 -0.008 | -0.041 -0.013 0.021 | -0.001 0.000 0.002 | 0.000 0.000 0.000 |
| N3 | -0.207 0.319 -0.107 | -0.068 0.068 0.004 | -0.129 -0.112 -0.047 | 0.023 -0.037 0.023 | -0.041 0.064 -0.040 |
| N4 | 0.010 -0.016 0.002 | 0.006 -0.014 0.001 | 0.044 0.013 0.000 | 0.000 0.000 0.000 | 0.000 0.000 0.000 |
| N5 | -0.025 0.024 0.030 | -0.057 0.110 -0.016 | -0.076 -0.079 0.007 | 0.000 0.006 0.000 | -0.002 -0.031 -0.001 |
| N6 | 0.214 0.167 0.054 | -0.634 0.245 0.040 | -0.153 -0.083 -0.049 | 0.003 0.003 0.004 | -0.010 -0.013 -0.014 |
| N7 | 0.010 -0.019 -0.004 | 0.006 -0.015 -0.002 | 0.042 0.014 0.002 | 0.000 0.000 0.000 | 0.000 0.000 0.000 |
| N8 | -0.049 0.162 0.011 | -0.124 0.155 0.106 | -0.160 -0.126 -0.043 | -0.020 0.030 -0.019 | -0.334 0.516 -0.331 |
| N9 | 0.011 -0.018 -0.004 | 0.006 -0.015 -0.001 | 0.047 0.014 0.003 | 0.000 0.000 0.000 | 0.000 0.000 0.000 |
| N10 | -0.037 0.266 0.162 | -0.132 0.064 -0.029 | -0.130 -0.084 -0.007 | 0.020 -0.030 0.019 | 0.334 -0.516 0.331 |
| N11 | -0.104 0.157 0.028 | 0.032 0.078 -0.042 | -0.175 -0.112 0.027 | -0.015 0.012 0.036 | 0.020 -0.016 -0.048 |
| N12 | -0.211 0.080 -0.001 | 0.050 0.179 -0.051 | -0.181 -0.075 0.002 | 0.316 -0.269 -0.567 | -0.014 0.012 0.025 |
| N13 | -0.232 0.341 -0.136 | 0.061 0.012 0.035 | -0.207 -0.078 -0.010 | -0.316 0.269 0.567 | 0.014 -0.012 -0.025 |
| N14 | -0.060 0.144 0.050 | 0.003 0.051 -0.045 | -0.086 -0.051 0.043 | 0.015 -0.012 -0.036 | -0.020 0.016 0.048 |
| N15 | -0.058 0.027 -0.004 | 0.010 0.104 0.022 | -0.139 -0.073 -0.039 | 0.000 -0.006 0.000 | 0.002 0.032 0.001 |
| N16 | -0.161 0.376 -0.062 | -0.047 0.073 -0.009 | -0.102 -0.072 -0.010 | -0.024 0.037 -0.023 | 0.041 -0.064 0.040 |
| N17 | 0.034 0.087 -0.008 | 0.026 0.046 0.012 | -0.111 -0.085 -0.035 | 0.001 0.000 -0.002 | 0.000 0.000 0.000 |
| N18 | 0.011 -0.017 0.003 | 0.006 -0.015 0.001 | 0.045 0.013 0.000 | 0.000 0.000 0.000 | 0.000 0.000 0.000 |
| As1 | 0.022 -0.037 0.004 | 0.008 -0.025 0.006 | 0.077 0.021 -0.002 | 0.000 0.000 0.000 | 0.000 0.000 0.000 |
| As2 | 0.022 -0.032 -0.006 | 0.007 -0.026 0.007 | 0.073 0.017 0.003 | 0.000 0.000 0.000 | 0.000 0.000 0.000 |
| As3 | -0.054 -0.014 -0.005 | 0.042 0.059 -0.030 | -0.257 -0.048 0.011 | 0.000 0.000 0.000 | 0.000 0.000 0.000 |
| As4 | 0.024 -0.040 0.003 | 0.014 -0.030 0.003 | 0.091 0.027 0.001 | 0.000 0.000 0.000 | 0.000 0.000 0.000 |
| As5 | -0.055 -0.014 0.002 | 0.042 0.056 -0.007 | -0.260 -0.045 -0.008 | 0.000 0.000 0.000 | 0.000 0.000 0.000 |
| Se1 | 0.025 -0.040 -0.015 | 0.011 -0.032 -0.002 | 0.104 0.029 0.008 | 0.000 0.000 0.000 | 0.000 0.000 0.000 |
| Se2 | 0.015 0.028 -0.027 | -0.002 0.028 -0.008 | 0.034 -0.030 0.011 | 0.000 0.000 0.000 | 0.000 0.000 0.000 |
| Se3 | -0.017 -0.038 -0.003 | 0.032 -0.031 -0.003 | -0.102 0.028 0.003 | 0.000 0.000 0.000 | 0.000 0.000 0.000 |
| Se4 | 0.024 -0.036 0.009 | 0.013 -0.030 0.000 | 0.113 0.027 0.000 | 0.000 0.000 0.000 | 0.000 0.000 0.000 |
| Se5 | 0.024 -0.044 -0.005 | 0.016 -0.032 -0.005 | 0.092 0.030 0.006 | 0.000 0.000 0.000 | 0.000 0.000 0.000 |
| Se6 | 0.025 -0.040 0.003 | 0.015 -0.031 0.003 | 0.103 0.028 0.000 | 0.000 0.000 0.000 | 0.000 0.000 0.000 |
| Se7 | 0.026 -0.041 -0.001 | 0.015 -0.033 -0.003 | 0.100 0.032 0.003 | 0.000 0.000 0.000 | 0.000 0.000 0.000 |
| Se8 | -0.036 -0.017 -0.006 | 0.038 0.029 -0.042 | -0.187 -0.021 0.025 | 0.000 0.000 0.000 | 0.000 0.000 0.000 |
| Sb1 | 0.018 0.008 0.014 | 0.004 0.010 0.034 | 0.045 -0.020 -0.016 | 0.000 0.000 0.000 | 0.000 0.000 0.000 |
| Sb2 | 0.039 -0.044 0.012 | 0.015 -0.037 0.009 | 0.143 0.033 0.000 | 0.000 0.000 0.000 | 0.000 0.000 0.000 |
| Sb3 | -0.048 -0.034 -0.001 | 0.051 -0.004 -0.031 | -0.258 0.007 0.014 | 0.000 0.000 0.000 | 0.000 0.000 0.000 |
| Sb4 | -0.063 -0.029 0.005 | 0.056 0.017 0.011 | -0.327 -0.014 -0.025 | 0.000 0.000 0.000 | 0.000 0.000 0.000 |
| Ta1 | 0.038 -0.064 0.005 | 0.023 -0.051 0.000 | 0.152 0.047 0.003 | 0.000 0.000 0.000 | 0.000 0.000 0.000 |
| Ta2 | 0.034 -0.070 -0.012 | 0.025 -0.052 -0.007 | 0.144 0.052 0.008 | 0.000 0.000 0.000 | 0.000 0.000 0.000 |
| Ta3 | 0.041 -0.068 -0.014 | 0.021 -0.056 -0.003 | 0.174 0.052 0.010 | 0.000 0.000 0.000 | 0.000 0.000 0.000 |
| Ta4 | 0.036 -0.059 0.004 | 0.023 -0.052 0.002 | 0.154 0.047 0.002 | 0.000 0.000 0.000 | 0.000 0.000 0.000 |
| Ta5 | 0.038 -0.059 0.013 | 0.021 -0.050 0.006 | 0.168 0.045 0.000 | 0.000 0.000 0.000 | 0.000 0.000 0.000 |

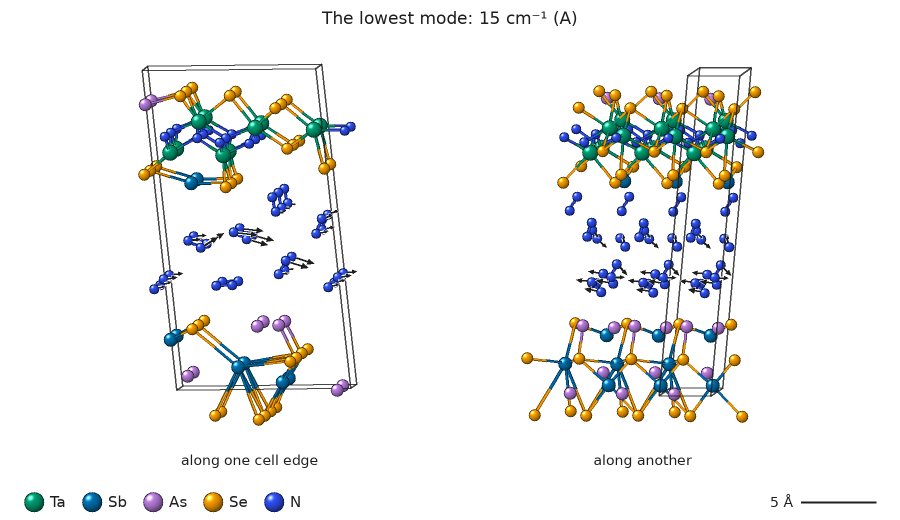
The lowest mode of polymorph F1 of Ta5Sb4As5Se8N18, at 15 cm⁻¹ (A). Its kinetic energy and motion: N 93%; shifts N₂ groups. The arrows give the atoms' displacements, much enlarged and seen along two edges of the cell. Those under 15% of the largest are left out.

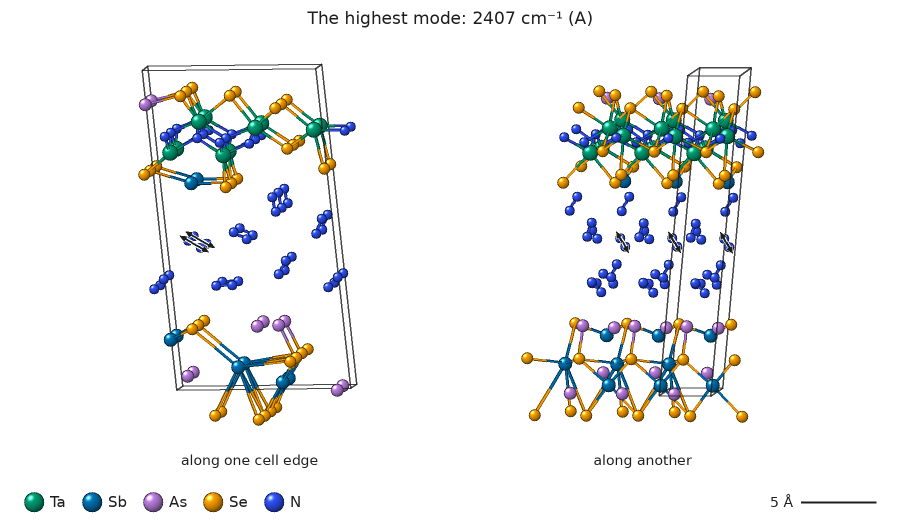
The highest mode of polymorph F1 of Ta5Sb4As5Se8N18, at 2407 cm⁻¹ (A). Its kinetic energy and motion: N 100%; stretches N–N. The arrows give the atoms' displacements, much enlarged and seen along two edges of the cell. Those under 15% of the largest are left out.

### Convergence and error bars

To test the settings, a mode was frozen in, by 0.03 Å for the atom that moves most, in both senses. The table has its normal coordinate Q in Å √amu, and the returned forces projected on it, in eV/(Å √amu). The frequency is 521.47 times the root of (F₋ − F₊)/2Q.

| Mode | k-mesh | Cutoff (eV) | Q | F₊ | F₋ | cm⁻¹ |
| --- | --- | --- | --- | --- | --- | --- |
| 15 cm⁻¹ (A) | 10×3×2 | 500 | 0.25876 | -0.000334 | 0.000368 | 19.21 |
| 15 cm⁻¹ (A) | 15×5×3 | 500 | 0.25876 | -0.000333 | 0.000370 | 19.22 |
| 15 cm⁻¹ (A) | 10×3×2 | 650 | 0.25876 | -0.000448 | 0.000444 | 21.64 |
| 2407 cm⁻¹ (A) | 10×3×2 | 500 | 0.16084 | -4.243645 | 2.794461 | 2439.21 |
| 2407 cm⁻¹ (A) | 15×5×3 | 500 | 0.16084 | -4.243633 | 2.794509 | 2439.22 |
| 2407 cm⁻¹ (A) | 10×3×2 | 650 | 0.16084 | -4.219827 | 2.797603 | 2435.62 |

So the mode at 15 cm⁻¹ (A) moves by 0.01 for the finer mesh, 2.44 for the higher cutoff, 4.01 for freezing the mode in place of single atoms and 11.37 for the noise in the force constants, which add in quadrature to ±12.3 cm⁻¹.

So the mode at 2407 cm⁻¹ (A) moves by 0.01 for the finer mesh, 3.59 for the higher cutoff, 32.10 for freezing the mode in place of single atoms and 0.47 for the noise in the force constants, which add in quadrature to ±32.4 cm⁻¹.

A frozen mode moves its atoms further than the force constants' step does, so in a stiff bond the change from freezing it is largely that longer step's anharmonicity, and overstates the error.

The error bars are numerical, and rounded up. They leave out the functional's own error, which is usually the larger, and all effects of temperature.

### Against the learned potential

The search for structures calculated the same modes in its learned interatomic potential, which is neither PET-MAD nor PET-OMat, and returned the frequencies in the last column.

| Place | DFT (cm⁻¹) | Potential (cm⁻¹) |
| --- | --- | --- |
| 1 | 15 | 27i |
| 2 | 16 | 10 |
| 3 | 19 | 13 |
| 4 | 21 | 15 |
| 5 | 22 | 19 |
| 6 | 29 | 22 |
| 7 | 31 | 24 |
| 8 | 33 | 29 |
| 9 | 34 | 31 |
| 10 | 37 | 32 |
| 11 | 38 | 33 |
| 12 | 39 | 33 |
| 13 | 39 | 34 |
| 14 | 41 | 36 |
| 15 | 44 | 38 |
| 16 | 44 | 39 |
| 17 | 48 | 40 |
| 18 | 49 | 42 |
| 19 | 50 | 43 |
| 20 | 52 | 45 |
| 21 | 52 | 46 |
| 22 | 55 | 50 |
| 23 | 56 | 52 |
| 24 | 58 | 53 |
| 25 | 58 | 54 |
| 26 | 59 | 54 |
| 27 | 60 | 56 |
| 28 | 61 | 58 |
| 29 | 64 | 60 |
| 30 | 65 | 61 |
| 31 | 65 | 62 |
| 32 | 67 | 62 |
| 33 | 67 | 64 |
| 34 | 69 | 64 |
| 35 | 72 | 65 |
| 36 | 75 | 66 |
| 37 | 75 | 68 |
| 38 | 78 | 69 |
| 39 | 80 | 69 |
| 40 | 82 | 72 |
| 41 | 84 | 73 |
| 42 | 84 | 75 |
| 43 | 87 | 78 |
| 44 | 88 | 81 |
| 45 | 89 | 82 |
| 46 | 91 | 85 |
| 47 | 92 | 85 |
| 48 | 93 | 87 |
| 49 | 94 | 89 |
| 50 | 96 | 91 |
| 51 | 97 | 91 |
| 52 | 98 | 95 |
| 53 | 99 | 97 |
| 54 | 104 | 97 |
| 55 | 105 | 98 |
| 56 | 109 | 101 |
| 57 | 109 | 106 |
| 58 | 112 | 108 |
| 59 | 113 | 110 |
| 60 | 114 | 113 |
| 61 | 116 | 118 |
| 62 | 120 | 121 |
| 63 | 130 | 131 |
| 64 | 132 | 134 |
| 65 | 133 | 134 |
| 66 | 134 | 135 |
| 67 | 135 | 138 |
| 68 | 140 | 139 |
| 69 | 141 | 140 |
| 70 | 142 | 144 |
| 71 | 146 | 149 |
| 72 | 156 | 157 |
| 73 | 158 | 160 |
| 74 | 159 | 163 |
| 75 | 160 | 164 |
| 76 | 164 | 165 |
| 77 | 170 | 169 |
| 78 | 172 | 173 |
| 79 | 174 | 178 |
| 80 | 177 | 184 |
| 81 | 191 | 193 |
| 82 | 195 | 198 |
| 83 | 197 | 202 |
| 84 | 203 | 208 |
| 85 | 208 | 211 |
| 86 | 209 | 215 |
| 87 | 212 | 216 |
| 88 | 224 | 232 |
| 89 | 229 | 232 |
| 90 | 231 | 235 |
| 91 | 236 | 243 |
| 92 | 238 | 244 |
| 93 | 241 | 246 |
| 94 | 253 | 255 |
| 95 | 254 | 258 |
| 96 | 261 | 264 |
| 97 | 268 | 272 |
| 98 | 277 | 278 |
| 99 | 407 | 408 |
| 100 | 442 | 440 |
| 101 | 469 | 447 |
| 102 | 499 | 497 |
| 103 | 531 | 543 |
| 104 | 555 | 546 |
| 105 | 596 | 590 |
| 106 | 672 | 680 |
| 107 | 706 | 700 |
| 108 | 730 | 739 |
| 109 | 755 | 753 |
| 110 | 790 | 800 |
| 111 | 2399 | 2353 |
| 112 | 2400 | 2354 |
| 113 | 2402 | 2355 |
| 114 | 2404 | 2356 |
| 115 | 2405 | 2356 |
| 116 | 2406 | 2357 |
| 117 | 2407 | 2357 |

Paired in order of frequency, the learned potential's 117 optical modes differ from DFT's by 14 cm⁻¹ in root mean square, and by 50 at most. Above 100 cm⁻¹ the potential is 1.0% higher at the median. Its lowest is 27i cm⁻¹ and its highest 2357. Each method is on its own relaxed cell.

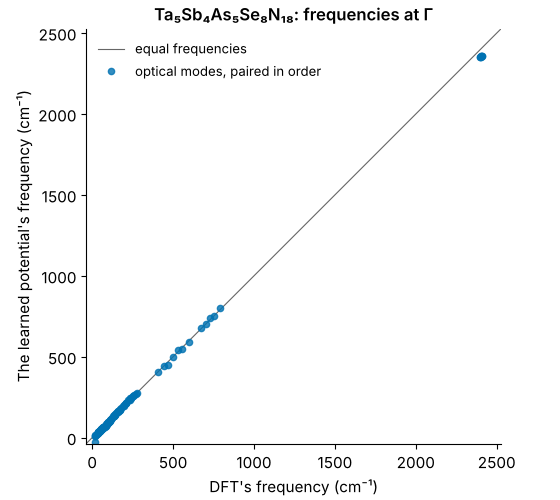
The optical frequencies at Γ of polymorph F1 of Ta5Sb4As5Se8N18, in the learned potential against DFT, paired in order of frequency and not by symmetry. An imaginary frequency is drawn as negative.

```
Our DFT code, r²SCAN+rVV10, a relaxation of the cell and the atoms: 40 atoms (P1 at rest), 10×3×2 k-points, 500 eV, 24 s on one NVIDIA H100 GPU
Our DFT code, r²SCAN+rVV10, the forces and stress at rest: 40 atoms (P1 at rest), 10×3×2 k-points, 500 eV, 5 s on one NVIDIA H100 GPU
Our DFT code, r²SCAN+rVV10, the forces of a displaced cell: 40 atoms (P1 at rest), 10×3×2 k-points, 500 eV, 5 s (median of 240 runs) on one NVIDIA H100 GPU
Our DFT code, r²SCAN+rVV10, the forces of a frozen mode: 40 atoms (P1 at rest), 10×3×2 k-points, 500 eV, 5 s (median of 4 runs) on one NVIDIA H100 GPU
Our DFT code, r²SCAN+rVV10, the forces of a frozen mode: 40 atoms (P1 at rest), 15×5×3 k-points, 500 eV, 11 s (median of 4 runs) on one NVIDIA H100 GPU
Our DFT code, r²SCAN+rVV10, the forces of a frozen mode: 40 atoms (P1 at rest), 10×3×2 k-points, 650 eV, 6 s (median of 4 runs) on one NVIDIA H100 GPU
```

### Limits

Only Γ was calculated, so these modes say nothing of distortions that enlarge the cell. They are harmonic, at 0 K.

Further known sources of error: the size of the finite steps or strains.

## Field gradients at the nuclei of Ta5Sb4As5Se8N18, polymorph F1

A nucleus with a spin above 1/2 isn't spherical, so its energy depends on its direction in the gradient of the electric field at its site. That gradient is a traceless tensor, zero at a cubic site, and comes mostly from the atom's own p and d electrons close to the nucleus. It is therefore a sensitive mark of how a site is bonded. Its principal values are ordered so that |Vxx| ≤ |Vyy| ≤ |Vzz|, and it is described by Vzz and the asymmetry η = |Vxx − Vyy|/|Vzz|. The sign of Vzz means little where η is near 1.

VASP finds the tensor from the all-electron density that the PAW method rebuilds inside each atom. The structures are held as they were relaxed in r²SCAN+rVV10, and the dispersion term, which hardly touches the density, is left out here. Each run is made in r²SCAN and again in LAK, a meta-GGA of another design, and the difference is the error bar. Each functional has its own zero of total energy, so the two energies can't be compared. The bar shows how far a value hangs on the functional, and leaves out the error of the structure, vibrations and spin–orbit coupling. Like atoms' values are averaged. A gradient under 0.005×10²¹ V/m² is within the numerical noise, and gets no η or coupling.

The coupling C_Q = eQVzz/h sets the levels of H = h C_Q [3Iz² − I(I + 1) + η(Ix² − Iy²)]/(4I(2I − 1)), whose transitions in no magnetic field are the lines of quadrupole resonance. Nuclear constants, which are inputs: ¹⁴N, spin 1, Q = 20.44 mb; ⁷⁵As, spin 3/2, Q = 311 mb; ¹²¹Sb, spin 5/2, Q = -543 mb; ¹⁸¹Ta, spin 7/2, Q = 3170 mb. The usual NMR nuclei of Se have no quadrupole moment, so their gradients split no NMR line.

Ordering of polymorph F1: F1-1, P1, 40 atoms, standing for orderings with 100% of the polymorph's weight at 300 K. Taken as metals: Ta5Sb4As5Se8N18, Ta2N3, As.

For reference, Ta2N3, N2, Sb2Se3, As and As2Se3 are relaxed in the same way and put through the same calculation. They made up the lowest mixture of competing phases at 0 K in the learned potential of the structure search. DFT may favour another mixture, so a sample that split could hold other phases, with other spectra.

### Ta5Sb4As5Se8N18, polymorph F1, ordering F1-1

Within 0.02 Å its space group is P1, and its cell of 40 atoms has these vectors in Å, which fix x, y and z: a₁ = (3.5626, 0.0000, -0.0013); a₂ = (-1.7731, 11.4864, -0.0030); a₃ = (-1.3860, -2.5616, 21.4062). Each atom's number in VASP's tables for this cell (a supercell has its own), its site and its fractional coordinates are:

```
  1 N1    0.48478 0.00713 0.35769
  2 N2    0.99166 0.70016 0.61360
  3 N3    0.55936 0.51175 0.47569
  4 N4    0.82566 0.30183 0.79818
  5 N5    0.54012 0.31254 0.33364
  6 N6    0.31354 0.94938 0.31916
  7 N7    0.97004 0.60362 0.78218
  8 N8    0.19564 0.16571 0.47342
  9 N9    0.39662 0.44915 0.79163
 10 N10   0.07084 0.22806 0.44697
 11 N11   0.68086 0.91891 0.49315
 12 N12   0.19122 0.67403 0.35881
 13 N13   0.10456 0.70369 0.40491
 14 N14   0.62090 0.95705 0.53948
 15 N15   0.60163 0.40816 0.33413
 16 N16   0.69004 0.45136 0.50277
 17 N17   0.11672 0.71661 0.56962
 18 N18   0.24473 0.13101 0.80925
 19 As1   0.73045 0.94808 0.00512
 20 As2   0.31510 0.08407 0.04817
 21 As3   0.65926 0.65575 0.20659
 22 As4   0.72791 0.02353 0.90297
 23 As5   0.08368 0.50918 0.19932
 24 Se1   0.34333 0.45171 0.65177
 25 Se2   0.91459 0.16069 0.20363
 26 Se3   0.47568 0.50578 0.92504
 27 Se4   0.12544 0.98460 0.69055
 28 Se5   0.10238 0.78035 0.89279
 29 Se6   0.84422 0.23518 0.93090
 30 Se7   0.56128 0.80316 0.75863
 31 Se8   0.65775 0.73045 0.10580
 32 Sb1   0.32350 0.01033 0.16187
 33 Sb2   0.22543 0.21495 0.65173
 34 Sb3   0.06728 0.61582 0.02079
 35 Sb4   0.98652 0.40494 0.08279
 36 Ta1   0.15569 0.95126 0.81198
 37 Ta2   0.50003 0.63016 0.82518
 38 Ta3   0.87383 0.43981 0.74509
 39 Ta4   0.34349 0.30204 0.84353
 40 Ta5   0.72320 0.13377 0.75064
```

| Site | Atoms in the cell | Neighbours (within 1.2 times either atom's nearest, as they are or scaled by covalent radii, with no atom but hydrogen between; a cation among anions lists only those) |
| --- | --- | --- |
| N1 | 1 | 1 N at 1.10 Å |
| N2 | 1 | 1 N at 1.10 Å |
| N3 | 1 | 1 N at 1.10 Å |
| N4 | 1 | 4 Ta at 2.03–2.07 Å |
| N5 | 1 | 1 N at 1.10 Å |
| N6 | 1 | 1 N at 1.10 Å |
| N7 | 1 | 3 Ta at 1.95–2.01 Å; 3 Se at 2.94–3.00 Å |
| N8 | 1 | 1 N at 1.10 Å |
| N9 | 1 | 4 Ta at 2.04–2.13 Å; 2 Se at 2.87–3.02 Å |
| N10 | 1 | 1 N at 1.10 Å |
| N11 | 1 | 1 N at 1.10 Å |
| N12 | 1 | 1 N at 1.10 Å |
| N13 | 1 | 1 N at 1.10 Å |
| N14 | 1 | 1 N at 1.10 Å |
| N15 | 1 | 1 N at 1.10 Å |
| N16 | 1 | 1 N at 1.10 Å |
| N17 | 1 | 1 N at 1.10 Å |
| N18 | 1 | 4 Ta at 2.01–2.19 Å; 1 Se at 2.89 Å |
| As1 | 1 | 3 As at 2.46–2.48 Å |
| As2 | 1 | 2 As at 2.48 Å; 1 Sb at 2.69 Å |
| As3 | 1 | 1 Se at 2.43 Å |
| As4 | 1 | 1 Se at 2.43 Å; 2 Se at 3.30 Å |
| As5 | 1 | 2 As at 2.44 Å; 1 Sb at 2.65 Å |
| Se1 | 1 | 2 Ta at 2.70 Å; 1 Sb at 2.72 Å; 1 N at 3.02 Å |
| Se2 | 1 | 2 Sb at 2.57 Å |
| Se3 | 1 | 2 Ta at 2.72–2.75 Å; 1 N at 2.87 Å; 2 Sb at 2.90 Å |
| Se4 | 1 | 3 Ta at 2.69 Å; 1 Sb at 2.87 Å; 1 N at 2.89 Å; 2 Se at 3.22 Å |
| Se5 | 1 | 3 Ta at 2.77–2.78 Å; 1 N at 2.94 Å; 2 As at 3.30 Å |
| Se6 | 1 | 1 As at 2.43 Å; 2 Ta at 2.77 Å |
| Se7 | 1 | 3 Ta at 2.59–2.63 Å; 2 N at 2.99 Å; 2 Se at 3.22 Å |
| Se8 | 1 | 1 As at 2.43 Å; 2 Sb at 2.77 Å |
| Sb1 | 1 | 2 Se at 2.57 Å |
| Sb2 | 1 | 2 Se at 2.72–2.87 Å |
| Sb3 | 1 | 4 Se at 2.77–2.90 Å |
| Sb4 | 1 | 1 As at 2.65 Å; 1 Sb at 2.90 Å |
| Ta1 | 1 | 1 N at 2.07 Å; 4 Se at 2.63–2.78 Å |
| Ta2 | 1 | 3 N at 2.01–2.12 Å; 4 Se at 2.59–2.77 Å |
| Ta3 | 1 | 4 N at 1.95–2.06 Å; 2 Se at 2.70 Å |
| Ta4 | 1 | 4 N at 2.01–2.13 Å; 3 Se at 2.75–2.77 Å |
| Ta5 | 1 | 3 N at 2.07–2.19 Å; 2 Se at 2.69 Å |

The main run is in r²SCAN, on a 12×4×2 mesh of k-points. Its settings, its last cycles and its gradients are:

```
ENCUT = 600
LASPH = True
EDIFF = 8e-06
ISMEAR = 0
SIGMA = 0.1
METAGGA = R2SCAN
LEFG = True

       N       E                     dE             d eps       ncg     rms          rms(c)
DAV:  10    -0.725924126285E+03   -0.12532E-04   -0.20545E-04 25632   0.678E-02    0.171E-02
DAV:  11    -0.725924135693E+03   -0.94082E-05   -0.86370E-05 22888   0.516E-02    0.107E-02
DAV:  12    -0.725924138026E+03   -0.23327E-05   -0.36151E-05 18680   0.425E-02
   1 F= -.72592414E+03 E0= -.72591964E+03  d E =-.899442E-02

Electric field gradients (V/A^2)
---------------------------------------------------------------------
 ion       V_xx      V_yy      V_zz      V_xy      V_xz      V_yz
---------------------------------------------------------------------
   1      27.921    11.957   -39.878   -36.538   -53.751   -66.465
   2      24.325    44.801   -69.126   -20.978    64.416    40.524
   3      16.005   -25.231     9.226    58.261   -43.286    62.488
   4      -6.947    -0.670     7.617     0.040     0.001    14.438
   5      57.171  -113.962    56.791    -7.700     0.147    -1.340
   6      27.302    11.189   -38.492   -36.339   -52.651   -65.070
   7      -0.984    -1.782     2.766     0.000     0.011   -14.897
   8      18.755   -30.771    12.016    57.739   -41.756    62.781
   9     -18.280    13.653     4.627     0.037     0.003     4.668
  10      18.948   -30.204    11.256    57.985   -41.232    62.561
  11      39.673    42.449   -82.122    15.535    48.578   -44.762
  12      30.356    49.540   -79.896    13.390    59.016   -30.868
  13      31.543    50.651   -82.194    13.712    60.331   -31.386
  14      39.888    42.182   -82.070    15.336    48.866   -44.476
  15      56.351  -112.995    56.644    -7.659    -0.280    -1.978
  16      15.968   -25.914     9.946    58.179   -44.428    62.961
  17      24.716    42.929   -67.645   -20.213    63.348    39.605
  18      19.162   -14.164    -4.998     0.008    -0.017    -9.274
  19      16.735  -111.909    95.175     0.070     0.134   -24.788
  20      69.504   -79.420     9.916     0.165     0.159    22.581
  21       6.640   -34.242    27.601    -0.102    -0.166  -172.889
  22    -154.350   206.902   -52.552    -0.028     0.662    -7.208
  23      92.091    17.617  -109.708    -0.294    -0.276   109.564
  24     -10.823   153.690  -142.867    -0.047    -0.746   -12.342
  25     197.469    53.329  -250.798     0.360     0.191   263.733
  26    -100.981    36.352    64.629     0.349     0.005    59.533
  27      38.344    -3.611   -34.733     0.448    -0.314   -64.968
  28      73.936    47.754  -121.690     0.023     0.108   -33.957
  29    -109.012   304.274  -195.262     0.312     0.061    67.077
  30      62.217    48.151  -110.367    -0.355    -0.445    42.537
  31    -170.348   -94.537   264.885    -0.008    -0.683   -70.458
  32     174.758  -163.649   -11.109     0.005    -0.900   130.209
  33      53.690   375.233  -428.923     0.346    -1.546   -16.250
  34     163.080  -205.330    42.249     0.141     0.031   310.171
  35      10.062  -133.018   122.956     0.102    -0.209   -69.945
  36     186.687  -269.818    83.131     0.084     0.511   -70.846
  37    -213.641    -3.466   217.107     0.898     2.347   -54.248
  38    -203.300    95.429   107.872    -0.046    -0.207   141.149
  39    -104.510  -143.980   248.490     0.206     0.055    62.622
  40      20.076  -115.614    95.538     0.427    -0.430  -145.241
```

For an error bar it is repeated in LAK, on a 12×4×2 mesh of k-points. Its settings, its last cycles and its gradients are:

```
ENCUT = 600
LASPH = True
EDIFF = 8e-06
ISMEAR = 0
SIGMA = 0.1
METAGGA = LAK
LEFG = True

       N       E                     dE             d eps       ncg     rms          rms(c)
DAV:  15     0.361701842394E+03    0.27632E-04   -0.97687E-06 17720   0.425E-02    0.947E-02
DAV:  16     0.361701872993E+03    0.30599E-04   -0.13165E-05 18840   0.395E-02    0.368E-02
DAV:  17     0.361701873412E+03    0.41872E-06   -0.60017E-06 17392   0.383E-02
   1 F= 0.36170187E+03 E0= 0.36170725E+03  d E =-.107520E-01

Electric field gradients (V/A^2)
---------------------------------------------------------------------
 ion       V_xx      V_yy      V_zz      V_xy      V_xz      V_yz
---------------------------------------------------------------------
   1      27.018    11.594   -38.612   -35.514   -52.365   -64.720
   2      23.716    43.491   -67.207   -20.361    62.709    39.442
   3      15.600   -24.719     9.120    56.879   -42.065    60.746
   4      -5.657    -0.718     6.375     0.064     0.019    13.225
   5      55.735  -111.087    55.352    -7.469     0.148    -1.523
   6      26.695    10.893   -37.589   -35.411   -51.249   -63.229
   7       0.125    -1.593     1.469     0.009     0.022   -12.549
   8      18.406   -30.104    11.698    56.201   -40.619    60.996
   9     -16.481    12.799     3.682     0.086     0.008     3.986
  10      18.400   -29.437    11.037    56.527   -40.042    60.832
  11      38.499    41.312   -79.811    15.136    47.394   -43.601
  12      29.554    48.102   -77.655    13.057    57.472   -30.115
  13      30.699    49.305   -80.004    13.445    58.767   -30.584
  14      38.921    41.090   -80.011    14.953    47.589   -43.292
  15      54.812  -109.930    55.118    -7.441    -0.303    -1.873
  16      15.351   -25.136     9.785    56.630   -43.237    61.319
  17      24.100    41.889   -65.989   -19.766    61.706    38.569
  18      17.776   -11.617    -6.159     0.016    -0.014    -7.820
  19      28.607  -132.173   103.566     0.038     0.145   -21.883
  20      81.408   -96.847    15.439     0.187     0.143    26.851
  21      13.317   -36.413    23.095    -0.132    -0.242  -180.005
  22    -157.995   205.224   -47.229    -0.058     0.653    -7.972
  23      98.678    12.745  -111.423    -0.294    -0.242   115.843
  24     -19.714   164.893  -145.179     0.004    -0.687   -16.843
  25     199.443    52.886  -252.329     0.291     0.145   263.724
  26    -111.638    42.097    69.541     0.381     0.022    61.715
  27      31.799     6.269   -38.068     0.534    -0.401   -63.097
  28      72.931    50.176  -123.107     0.000     0.017   -36.650
  29    -120.424   321.928  -201.504     0.314     0.080    68.423
  30      58.616    52.409  -111.026    -0.407    -0.575    45.530
  31    -173.098  -105.788   278.886    -0.031    -0.717   -70.989
  32     167.445  -177.321     9.876    -0.000    -0.704   129.234
  33      65.015   342.058  -407.073     0.241    -1.604   -23.648
  34     151.584  -189.168    37.584     0.182     0.090   296.227
  35      24.817  -142.953   118.136     0.079    -0.170   -67.487
  36     187.735  -267.320    79.586     0.146     0.510   -74.832
  37    -212.294   -17.159   229.453     0.961     2.615   -55.659
  38    -218.982   114.434   104.548    -0.040    -0.210   149.491
  39    -105.086  -150.028   255.114     0.253     0.070    65.953
  40      13.304  -119.515   106.212     0.432    -0.477  -149.756
```

At Ta1, atom 36 of the table, the tensor's principal values are 96.82, 186.69 and -283.51 V/Å². As 1 V/Å² is 10²⁰ V/m², Vzz = -28.351×10²¹ V/m², and η = |9.682 − (18.669)|/28.351 = 0.32. Its coupling is C_Q = eQVzz/h = 0.02418 × (3170) × (-28.351) = -2173.094 MHz.

| Site | Atoms | Vzz (10²¹ V/m²) | η |
| --- | --- | --- | --- |
| N1 | 1 | -11.488 ± 0.311 | 0.00 ± <0.01 |
| N2 | 1 | -11.501 ± 0.313 | 0.01 ± <0.01 |
| N3 | 1 | -11.350 ± 0.297 | 0.01 ± <0.01 |
| N4 | 1 | +1.849 ± 0.197 | 0.25 ± 0.07 |
| N5 | 1 | -11.432 ± 0.288 | 0.01 ± <0.01 |
| N6 | 1 | -11.256 ± 0.302 | 0.01 ± <0.01 |
| N7 | 1 | +1.556 ± 0.286 | 0.87 ± 0.11 |
| N8 | 1 | -11.396 ± 0.309 | 0.01 ± <0.01 |
| N9 | 1 | -1.828 ± 0.180 | 0.71 ± 0.02 |
| N10 | 1 | -11.358 ± 0.305 | 0.01 ± <0.01 |
| N11 | 1 | -11.352 ± 0.303 | 0.00 ± <0.01 |
| N12 | 1 | -11.251 ± 0.304 | 0.00 ± <0.01 |
| N13 | 1 | -11.530 ± 0.301 | 0.00 ± <0.01 |
| N14 | 1 | -11.345 ± 0.291 | 0.01 ± <0.01 |
| N15 | 1 | -11.336 ± 0.308 | 0.00 ± <0.01 |
| N16 | 1 | -11.452 ± 0.305 | 0.01 ± <0.01 |
| N17 | 1 | -11.257 ± 0.284 | 0.01 ± <0.01 |
| N18 | 1 | -1.993 ± 0.215 | 0.92 ± 0.01 |
| As1 | 1 | -11.483 ± 1.935 | 0.71 ± 0.13 |
| As2 | 1 | -8.480 ± 1.813 | 0.64 ± 0.06 |
| As3 | 1 | -17.895 ± 1.015 | 0.93 ± 0.07 |
| As4 | 1 | +20.710 ± 0.163 | 0.49 ± 0.05 |
| As5 | 1 | -17.276 ± 0.801 | 0.07 ± 0.03 |
| Se1 | 1 | +15.420 ± 1.160 | 0.86 ± 0.10 |
| Se2 | 1 | -40.317 ± 0.125 | 0.02 ± 0.01 |
| Se3 | 1 | +11.168 ± 0.736 | 0.81 ± 0.07 |
| Se4 | 1 | -8.598 ± 0.320 | 0.11 ± 0.12 |
| Se5 | 1 | -12.824 ± 0.230 | 0.15 ± 0.04 |
| Se6 | 1 | +31.312 ± 1.760 | 0.30 ± 0.03 |
| Se7 | 1 | -12.106 ± 0.179 | 0.03 ± 0.02 |
| Se8 | 1 | +27.820 ± 1.337 | 0.22 ± 0.04 |
| Sb1 | 1 | -23.828 ± 0.501 | 0.47 ± 0.09 |
| Sb2 | 1 | -42.926 ± 2.143 | 0.75 ± 0.07 |
| Sb3 | 1 | -41.550 ± 2.253 | 0.22 ± 0.01 |
| Sb4 | 1 | -15.088 ± 0.848 | 0.87 ± 0.18 |
| Ta1 | 1 | -28.351 ± 0.073 | 0.32 ± 0.01 |
| Ta2 | 1 | +22.974 ± 1.171 | 0.86 ± 0.10 |
| Ta3 | 1 | +24.294 ± 1.613 | 0.67 ± 0.02 |
| Ta4 | 1 | +25.824 ± 0.734 | 0.19 ± 0.02 |
| Ta5 | 1 | -18.960 ± 0.458 | 0.79 ± 0.07 |

| Site | Nucleus | C_Q (MHz) | Lines with no applied or hyperfine field (MHz) |
| --- | --- | --- | --- |
| N1 | ¹⁴N | -5.68 ± 0.15 | 4.25, 4.26 |
| N2 | ¹⁴N | -5.68 ± 0.15 | 4.25, 4.27 |
| N3 | ¹⁴N | -5.61 ± 0.15 | 4.19, 4.23 |
| N4 | ¹⁴N | +0.914 ± 0.098 | 0.629, 0.742 |
| N5 | ¹⁴N | -5.65 ± 0.14 | 4.23, 4.25 |
| N6 | ¹⁴N | -5.56 ± 0.15 | 4.17, 4.18 |
| N7 | ¹⁴N | +0.769 ± 0.141 | 0.409, 0.745 |
| N8 | ¹⁴N | -5.63 ± 0.15 | 4.22, 4.23 |
| N9 | ¹⁴N | -0.903 ± 0.089 | 0.517, 0.838 |
| N10 | ¹⁴N | -5.61 ± 0.15 | 4.20, 4.22 |
| N11 | ¹⁴N | -5.61 ± 0.15 | 4.20, 4.21 |
| N12 | ¹⁴N | -5.56 ± 0.15 | 4.16, 4.18 |
| N13 | ¹⁴N | -5.70 ± 0.15 | 4.27, 4.28 |
| N14 | ¹⁴N | -5.61 ± 0.14 | 4.20, 4.22 |
| N15 | ¹⁴N | -5.60 ± 0.15 | 4.20, 4.21 |
| N16 | ¹⁴N | -5.66 ± 0.15 | 4.23, 4.26 |
| N17 | ¹⁴N | -5.56 ± 0.14 | 4.16, 4.19 |
| N18 | ¹⁴N | -0.985 ± 0.106 | 0.511, 0.966 |
| As1 | ⁷⁵As | -86.4 ± 14.6 | 46.7 |
| As2 | ⁷⁵As | -63.8 ± 13.6 | 34.0 |
| As3 | ⁷⁵As | -134.6 ± 7.6 | 76.3 |
| As4 | ⁷⁵As | +155.7 ± 1.2 | 80.9 |
| As5 | ⁷⁵As | -129.9 ± 6.0 | 65.0 |
| Sb1 | ¹²¹Sb | +312.9 ± 6.6 | 57.0, 90.3 |
| Sb2 | ¹²¹Sb | +563.6 ± 28.1 | 125.5, 155.4 |
| Sb3 | ¹²¹Sb | +545.5 ± 29.6 | 85.9, 162.2 |
| Sb4 | ¹²¹Sb | +198.1 ± 11.1 | 47.9, 53.6 |
| Ta1 | ¹⁸¹Ta | -2173.1 ± 5.6 | 203.4, 297.1, 460.9 |
| Ta2 | ¹⁸¹Ta | +1760.9 ± 89.7 | 301.4, 230.9, 347.4 |
| Ta3 | ¹⁸¹Ta | +1862.1 ± 123.6 | 267.5, 241.8, 379.9 |
| Ta4 | ¹⁸¹Ta | +1979.4 ± 56.3 | 158.8, 277.6, 422.6 |
| Ta5 | ¹⁸¹Ta | -1453.3 ± 35.1 | 233.4, 189.2, 290.7 |

### Ta2N3, a competing phase

Within 0.02 Å its space group is Pnma, and its cell of 20 atoms has these vectors in Å, which fix x, y and z: a₁ = (0.0000, 2.9783, 0.0000); a₂ = (0.0000, 0.0000, 8.1290); a₃ = (8.1776, 0.0000, 0.0000). Each atom's number in VASP's tables for this cell (a supercell has its own), its site and its fractional coordinates are:

```
  1 N1    0.25000 0.87484 0.95354
  2 N1    0.75000 0.12516 0.04646
  3 N1    0.75000 0.37484 0.54646
  4 N1    0.25000 0.62516 0.45354
  5 N2    0.25000 0.95121 0.62096
  6 N2    0.75000 0.04879 0.37904
  7 N2    0.75000 0.45121 0.87904
  8 N2    0.25000 0.54879 0.12096
  9 N3    0.25000 0.20024 0.78014
 10 N3    0.75000 0.79976 0.21986
 11 N3    0.75000 0.70024 0.71986
 12 N3    0.25000 0.29976 0.28014
 13 Ta1   0.25000 0.18700 0.52086
 14 Ta1   0.75000 0.81300 0.47914
 15 Ta1   0.75000 0.68700 0.97914
 16 Ta1   0.25000 0.31300 0.02086
 17 Ta2   0.25000 0.50505 0.69395
 18 Ta2   0.75000 0.49495 0.30605
 19 Ta2   0.75000 0.00505 0.80605
 20 Ta2   0.25000 0.99495 0.19395
```

| Site | Atoms in the cell | Neighbours (within 1.2 times either atom's nearest, as they are or scaled by covalent radii, with no atom but hydrogen between; a cation among anions lists only those) |
| --- | --- | --- |
| N1 | 4 | 5 Ta at 2.14–2.20 Å |
| N2 | 4 | 5 Ta at 2.08–2.20 Å; 1 N at 2.41 Å |
| N3 | 4 | 4 Ta at 2.12–2.19 Å; 1 N at 2.41 Å; 1 Ta at 2.58 Å |
| Ta1 | 4 | 7 N at 2.08–2.20 Å |
| Ta2 | 4 | 7 N at 2.17–2.20 Å; 1 N at 2.58 Å |

The main run is in r²SCAN, on a 14×5×5 mesh of k-points. Its settings, its last cycles and its gradients are:

```
ENCUT = 600
LASPH = True
EDIFF = 4e-06
ISMEAR = 0
SIGMA = 0.1
METAGGA = R2SCAN
LEFG = True

       N       E                     dE             d eps       ncg     rms          rms(c)
DAV:   5    -0.543764716270E+03    0.14806E-03   -0.55721E-04 20472   0.132E-01    0.222E-01
DAV:   6    -0.543764670660E+03    0.45610E-04   -0.16734E-04 20792   0.755E-02    0.667E-02
DAV:   7    -0.543764673550E+03   -0.28906E-05   -0.90162E-06 13176   0.201E-02
   1 F= -.54376467E+03 E0= -.54375164E+03  d E =-.260589E-01

Electric field gradients (V/A^2)
---------------------------------------------------------------------
 ion       V_xx      V_yy      V_zz      V_xy      V_xz      V_yz
---------------------------------------------------------------------
   1     -16.399     9.820     6.579     0.000   -10.466     0.000
   2     -16.399     9.820     6.579     0.000   -10.466    -0.000
   3     -16.399     9.820     6.579    -0.000    10.466     0.000
   4     -16.399     9.820     6.579    -0.000    10.466    -0.000
   5      -1.911    22.042   -20.130    -0.000     8.318    -0.000
   6      -1.911    22.042   -20.130    -0.000     8.318    -0.000
   7      -1.911    22.042   -20.130     0.000    -8.318     0.000
   8      -1.911    22.042   -20.130    -0.000    -8.318    -0.000
   9     -12.840     4.823     8.017    -0.000   -22.553    -0.000
  10     -12.840     4.823     8.017     0.000   -22.553     0.000
  11     -12.840     4.823     8.017    -0.000    22.553     0.000
  12     -12.840     4.823     8.017     0.000    22.553     0.000
  13     -91.543   202.257  -110.714     0.000    16.663     0.000
  14     -91.543   202.257  -110.714     0.000    16.663    -0.000
  15     -91.543   202.257  -110.714    -0.000   -16.663     0.000
  16     -91.543   202.257  -110.714     0.000   -16.663    -0.000
  17       6.096  -139.438   133.342     0.000   -21.584     0.000
  18       6.096  -139.438   133.342     0.000   -21.584    -0.000
  19       6.096  -139.438   133.342    -0.000    21.584    -0.000
  20       6.096  -139.438   133.342    -0.000    21.584    -0.000
```

For an error bar it is repeated in LAK, on a 14×5×5 mesh of k-points. Its settings, its last cycles and its gradients are:

```
ENCUT = 600
LASPH = True
EDIFF = 4e-06
ISMEAR = 0
SIGMA = 0.1
METAGGA = LAK
LEFG = True

       N       E                     dE             d eps       ncg     rms          rms(c)
DAV:   7     0.237180099986E+03   -0.25339E-03   -0.85183E-04 21640   0.187E-01    0.471E-01
DAV:   8     0.237180044490E+03   -0.55496E-04   -0.12507E-04 20284   0.647E-02    0.145E-01
DAV:   9     0.237180040964E+03   -0.35265E-05   -0.11857E-05 12608   0.271E-02
   1 F= 0.23718004E+03 E0= 0.23719312E+03  d E =-.261548E-01

Electric field gradients (V/A^2)
---------------------------------------------------------------------
 ion       V_xx      V_yy      V_zz      V_xy      V_xz      V_yz
---------------------------------------------------------------------
   1     -16.756     9.997     6.759     0.000   -10.556     0.000
   2     -16.756     9.997     6.759     0.000   -10.556     0.000
   3     -16.756     9.997     6.759    -0.000    10.556     0.000
   4     -16.756     9.997     6.759    -0.000    10.556    -0.000
   5      -2.047    21.677   -19.630     0.000     8.986    -0.000
   6      -2.047    21.677   -19.630    -0.000     8.986    -0.000
   7      -2.047    21.677   -19.630     0.000    -8.986     0.000
   8      -2.047    21.677   -19.630    -0.000    -8.986    -0.000
   9     -11.867     3.787     8.079    -0.000   -21.517    -0.000
  10     -11.867     3.787     8.079     0.000   -21.517     0.000
  11     -11.867     3.787     8.079     0.000    21.517    -0.000
  12     -11.867     3.787     8.079     0.000    21.517     0.000
  13     -90.778   206.633  -115.855     0.000    16.693     0.000
  14     -90.778   206.633  -115.855    -0.000    16.693    -0.000
  15     -90.778   206.633  -115.855    -0.000   -16.693     0.000
  16     -90.778   206.633  -115.855    -0.000   -16.693    -0.000
  17       5.359  -153.330   147.972    -0.000   -27.695     0.000
  18       5.359  -153.330   147.972     0.000   -27.695    -0.000
  19       5.359  -153.330   147.972    -0.000    27.695     0.000
  20       5.359  -153.330   147.972    -0.000    27.695    -0.000
```

At Ta1, atom 13 of the table, the tensor's principal values are -81.91, -120.35 and 202.26 V/Å². As 1 V/Å² is 10²⁰ V/m², Vzz = 20.226×10²¹ V/m², and η = |-8.191 − (-12.035)|/20.226 = 0.19. Its coupling is C_Q = eQVzz/h = 0.02418 × (3170) × (20.226) = 1550.305 MHz.

| Site | Atoms | Vzz (10²¹ V/m²) | η |
| --- | --- | --- | --- |
| N1 | 4 | -2.045 ± 0.035 | 0.04 ± <0.01 |
| N2 | 4 | -2.336 ± 0.005 | 0.89 ± 0.04 |
| N3 | 4 | -2.726 ± 0.165 | 0.65 ± 0.06 |
| Ta1 | 4 | +20.226 ± 0.438 | 0.19 ± 0.01 |
| Ta2 | 4 | -13.944 ± 1.389 | 0.96 ± 0.03 |

| Site | Nucleus | C_Q (MHz) | Lines with no applied or hyperfine field (MHz) |
| --- | --- | --- | --- |
| N1 | ¹⁴N | -1.01 ± 0.02 | 0.75, 0.77 |
| N2 | ¹⁴N | -1.15 ± <0.01 | 0.61, 1.12 |
| N3 | ¹⁴N | -1.35 ± 0.08 | 0.79, 1.23 |
| Ta1 | ¹⁸¹Ta | +1550.3 ± 33.5 | 124.3, 217.4, 331.0 |
| Ta2 | ¹⁸¹Ta | -1068.8 ± 106.5 | 198.9, 142.8, 206.2 |

### N2, a competing phase

Within 0.02 Å its space group is Pa-3, and its cell of 8 atoms has these vectors in Å, which fix x, y and z: a₁ = (5.4729, 0.0000, 0.0000); a₂ = (0.0000, 5.4729, 0.0000); a₃ = (0.0000, 0.0000, 5.4729). Each atom's number in VASP's tables for this cell (a supercell has its own), its site and its fractional coordinates are:

```
  1 N1    0.05785 0.05785 0.05785
  2 N1    0.44215 0.94215 0.55785
  3 N1    0.55785 0.44215 0.94215
  4 N1    0.94215 0.55785 0.44215
  5 N1    0.94215 0.94215 0.94215
  6 N1    0.55785 0.05785 0.44215
  7 N1    0.44215 0.55785 0.05785
  8 N1    0.05785 0.44215 0.55785
```

| Site | Atoms in the cell | Neighbours (within 1.2 times either atom's nearest, as they are or scaled by covalent radii, with no atom but hydrogen between; a cation among anions lists only those) |
| --- | --- | --- |
| N1 | 8 | 1 N at 1.10 Å |

The main run is in r²SCAN, on a 4×4×4 mesh of k-points. Its settings, its last cycles and its gradients are:

```
ENCUT = 600
LASPH = True
EDIFF = 1.6e-06
ISMEAR = 0
SIGMA = 0.03
METAGGA = R2SCAN
LEFG = True

       N       E                     dE             d eps       ncg     rms          rms(c)
DAV:   5    -0.736813086470E+02   -0.20052E-04   -0.38950E-05   904   0.498E-02    0.588E-03
DAV:   6    -0.736813139170E+02   -0.52700E-05   -0.62333E-06   760   0.259E-02    0.274E-03
DAV:   7    -0.736813141821E+02   -0.26508E-06   -0.27036E-07   368   0.897E-03
   1 F= -.73681314E+02 E0= -.73681314E+02  d E =-.102351E-10

Electric field gradients (V/A^2)
---------------------------------------------------------------------
 ion       V_xx      V_yy      V_zz      V_xy      V_xz      V_yz
---------------------------------------------------------------------
   1       0.000     0.000    -0.000   -56.910   -56.910   -56.910
   2      -0.000     0.000    -0.000   -56.910    56.910    56.910
   3       0.000    -0.000    -0.000    56.910    56.910   -56.910
   4      -0.000    -0.000     0.000    56.910   -56.910    56.910
   5       0.000    -0.000    -0.000   -56.910   -56.910   -56.910
   6       0.000     0.000    -0.000   -56.910    56.910    56.910
   7       0.000    -0.000    -0.000    56.910    56.910   -56.910
   8       0.000    -0.000    -0.000    56.910   -56.910    56.910
```

For an error bar it is repeated in LAK, on a 4×4×4 mesh of k-points. Its settings, its last cycles and its gradients are:

```
ENCUT = 600
LASPH = True
EDIFF = 1.6e-06
ISMEAR = 0
SIGMA = 0.03
METAGGA = LAK
LEFG = True

       N       E                     dE             d eps       ncg     rms          rms(c)
DAV:   5    -0.672375809517E+02   -0.69898E-04   -0.59874E-04   784   0.240E-01    0.997E-03
DAV:   6    -0.672375794978E+02    0.14539E-05   -0.19684E-05   880   0.466E-02    0.618E-03
DAV:   7    -0.672375796360E+02   -0.13815E-06   -0.33797E-06   620   0.185E-02
   1 F= -.67237580E+02 E0= -.67237580E+02  d E =-.352862E-11

Electric field gradients (V/A^2)
---------------------------------------------------------------------
 ion       V_xx      V_yy      V_zz      V_xy      V_xz      V_yz
---------------------------------------------------------------------
   1      -0.000     0.000    -0.000   -55.362   -55.362   -55.362
   2      -0.000     0.000    -0.000   -55.362    55.362    55.362
   3      -0.000     0.000    -0.000    55.362    55.362   -55.362
   4      -0.000    -0.000     0.000    55.362   -55.362    55.362
   5       0.000    -0.000    -0.000   -55.362   -55.362   -55.362
   6      -0.000     0.000    -0.000   -55.362    55.362    55.362
   7      -0.000    -0.000    -0.000    55.362    55.362   -55.362
   8       0.000     0.000    -0.000    55.362   -55.362    55.362
```

At N1, atom 1 of the table, the tensor's principal values are 56.91, 56.91 and -113.82 V/Å². As 1 V/Å² is 10²⁰ V/m², Vzz = -11.382×10²¹ V/m², and η = |5.691 − (5.691)|/11.382 = 0.00. Its coupling is C_Q = eQVzz/h = 0.02418 × (20.44) × (-11.382) = -5.625 MHz.

| Site | Atoms | Vzz (10²¹ V/m²) | η |
| --- | --- | --- | --- |
| N1 | 8 | -11.382 ± 0.310 | 0.00 ± <0.01 |

| Site | Nucleus | C_Q (MHz) | Lines with no applied or hyperfine field (MHz) |
| --- | --- | --- | --- |
| N1 | ¹⁴N | -5.63 ± 0.15 | 4.22, 4.22 |

### Sb2Se3, a competing phase

Within 0.02 Å its space group is Pnma, and its cell of 20 atoms has these vectors in Å, which fix x, y and z: a₁ = (0.0000, 4.0053, 0.0000); a₂ = (0.0000, 0.0000, 11.5676); a₃ = (12.0571, 0.0000, 0.0000). Each atom's number in VASP's tables for this cell (a supercell has its own), its site and its fractional coordinates are:

```
  1 Se1   0.75000 0.12947 0.94706
  2 Se1   0.25000 0.87053 0.05294
  3 Se1   0.25000 0.62947 0.55294
  4 Se1   0.75000 0.37053 0.44706
  5 Se2   0.25000 0.19373 0.21016
  6 Se2   0.75000 0.80627 0.78984
  7 Se2   0.75000 0.69373 0.28984
  8 Se2   0.25000 0.30627 0.71016
  9 Se3   0.75000 0.05418 0.62761
 10 Se3   0.25000 0.94582 0.37239
 11 Se3   0.25000 0.55419 0.87239
 12 Se3   0.75000 0.44582 0.12761
 13 Sb1   0.75000 0.03882 0.14426
 14 Sb1   0.25000 0.96118 0.85574
 15 Sb1   0.25000 0.53882 0.35574
 16 Sb1   0.75000 0.46118 0.64426
 17 Sb2   0.25000 0.32948 0.03032
 18 Sb2   0.75000 0.67052 0.96968
 19 Sb2   0.75000 0.82948 0.46968
 20 Sb2   0.25000 0.17052 0.53032
```

| Site | Atoms in the cell | Neighbours (within 1.2 times either atom's nearest, as they are or scaled by covalent radii, with no atom but hydrogen between; a cation among anions lists only those) |
| --- | --- | --- |
| Se1 | 4 | 1 Sb at 2.60 Å; 2 Sb at 3.00 Å |
| Se2 | 4 | 3 Sb at 2.68–2.80 Å |
| Se3 | 4 | 2 Sb at 2.68 Å |
| Sb1 | 4 | 5 Se at 2.60–3.00 Å |
| Sb2 | 4 | 3 Se at 2.68–2.68 Å |

The main run is in r²SCAN, on a 6×2×2 mesh of k-points. Its settings, its last cycles and its gradients are:

```
ENCUT = 600
LASPH = True
EDIFF = 4e-06
ISMEAR = 0
SIGMA = 0.03
METAGGA = R2SCAN
LEFG = True

       N       E                     dE             d eps       ncg     rms          rms(c)
DAV:   9    -0.383276844489E+03    0.16792E-04   -0.16673E-05  3488   0.485E-02    0.556E-02
DAV:  10    -0.383276818478E+03    0.26011E-04   -0.19089E-04  5440   0.107E-01    0.819E-03
DAV:  11    -0.383276821020E+03   -0.25420E-05   -0.10616E-05  3040   0.668E-02
   1 F= -.38327682E+03 E0= -.38327682E+03  d E =-.347101E-11

Electric field gradients (V/A^2)
---------------------------------------------------------------------
 ion       V_xx      V_yy      V_zz      V_xy      V_xz      V_yz
---------------------------------------------------------------------
   1     158.897  -155.344    -3.554     0.000   -55.944    -0.000
   2     158.897  -155.344    -3.554    -0.000   -55.944    -0.000
   3     158.897  -155.344    -3.554    -0.000    55.944     0.000
   4     158.897  -155.344    -3.554    -0.000    55.944     0.000
   5     -35.694   -10.499    46.194     0.000   -67.046    -0.000
   6     -35.694   -10.499    46.194     0.000   -67.046    -0.000
   7     -35.694   -10.499    46.194     0.000    67.046     0.000
   8     -35.694   -10.499    46.194    -0.000    67.046    -0.000
   9    -128.846   185.836   -56.989     0.000  -187.066    -0.000
  10    -128.846   185.836   -56.989     0.000  -187.066     0.000
  11    -128.846   185.836   -56.989    -0.000   187.066     0.000
  12    -128.846   185.836   -56.989     0.000   187.066    -0.000
  13     -70.855    83.478   -12.623    -0.000   129.743     0.000
  14     -70.855    83.478   -12.623     0.000   129.743     0.000
  15     -70.855    83.478   -12.623     0.000  -129.743     0.000
  16     -70.855    83.478   -12.623    -0.000  -129.743     0.000
  17    -132.354    42.598    89.756    -0.000   -34.105    -0.000
  18    -132.354    42.598    89.756     0.000   -34.105    -0.000
  19    -132.354    42.598    89.756    -0.000    34.105     0.000
  20    -132.354    42.598    89.756    -0.000    34.105    -0.000
```

For an error bar it is repeated in LAK, on a 6×2×2 mesh of k-points. Its settings, its last cycles and its gradients are:

```
ENCUT = 600
LASPH = True
EDIFF = 4e-06
ISMEAR = 0
SIGMA = 0.03
METAGGA = LAK
LEFG = True

       N       E                     dE             d eps       ncg     rms          rms(c)
DAV:  14     0.405180248932E+03    0.56916E-05   -0.22251E-06  2688   0.398E-02    0.582E-04
DAV:  15     0.405180244401E+03   -0.45314E-05   -0.17891E-06  2688   0.303E-02    0.396E-04
DAV:  16     0.405180245656E+03    0.12550E-05   -0.15986E-06  2688   0.305E-02
   1 F= 0.40518025E+03 E0= 0.40518025E+03  d E =-.208930E-19

Electric field gradients (V/A^2)
---------------------------------------------------------------------
 ion       V_xx      V_yy      V_zz      V_xy      V_xz      V_yz
---------------------------------------------------------------------
   1     166.049  -158.393    -7.656     0.000   -59.518    -0.000
   2     166.049  -158.393    -7.656    -0.000   -59.518    -0.000
   3     166.049  -158.393    -7.656    -0.000    59.518     0.000
   4     166.049  -158.393    -7.656    -0.000    59.518     0.000
   5     -40.211    -7.569    47.780     0.000   -70.152     0.000
   6     -40.211    -7.569    47.780     0.000   -70.152     0.000
   7     -40.211    -7.569    47.780    -0.000    70.152     0.000
   8     -40.211    -7.569    47.780    -0.000    70.152    -0.000
   9    -135.362   195.088   -59.726     0.000  -192.039    -0.000
  10    -135.362   195.088   -59.726     0.000  -192.039     0.000
  11    -135.362   195.088   -59.726    -0.000   192.039     0.000
  12    -135.362   195.088   -59.726     0.000   192.039    -0.000
  13     -68.547    77.126    -8.578    -0.000   123.272     0.000
  14     -68.547    77.126    -8.578     0.000   123.272     0.000
  15     -68.547    77.126    -8.578     0.000  -123.272     0.000
  16     -68.547    77.126    -8.578     0.000  -123.272     0.000
  17    -115.725    35.342    80.383    -0.000   -32.472     0.000
  18    -115.725    35.342    80.383     0.000   -32.472    -0.000
  19    -115.725    35.342    80.383    -0.000    32.472     0.000
  20    -115.725    35.342    80.383    -0.000    32.472    -0.000
```

At Sb1, atom 13 of the table, the tensor's principal values are 83.48, 91.23 and -174.71 V/Å². As 1 V/Å² is 10²⁰ V/m², Vzz = -17.471×10²¹ V/m², and η = |8.348 − (9.123)|/17.471 = 0.04. Its coupling is C_Q = eQVzz/h = 0.02418 × (-543) × (-17.471) = 229.387 MHz.

| Site | Atoms | Vzz (10²¹ V/m²) | η |
| --- | --- | --- | --- |
| Se1 | 4 | +17.630 ± 0.819 | 0.76 ± 0.05 |
| Se2 | 4 | +8.381 ± 0.278 | 0.75 ± 0.08 |
| Se3 | 4 | -28.340 ± 0.987 | 0.31 ± 0.02 |
| Sb1 | 4 | -17.471 ± 0.928 | 0.04 ± 0.02 |
| Sb2 | 4 | -13.747 ± 1.651 | 0.38 ± 0.04 |

| Site | Nucleus | C_Q (MHz) | Lines with no applied or hyperfine field (MHz) |
| --- | --- | --- | --- |
| Sb1 | ¹²¹Sb | +229.4 ± 12.2 | 34.5, 68.8 |
| Sb2 | ¹²¹Sb | +180.5 ± 21.7 | 31.0, 52.7 |

### As, a competing phase

Within 0.02 Å its space group is R-3m, and its cell of 2 atoms has these vectors in Å, which fix x, y and z: a₁ = (-3.7713, 0.0000, 0.0000); a₂ = (1.8856, -3.2660, 0.0000); a₃ = (1.8856, 1.0887, 3.5178). Each atom's number in VASP's tables for this cell (a supercell has its own), its site and its fractional coordinates are:

```
  1 As1   0.54647 0.77323 0.31971
  2 As1   0.45353 0.22676 0.68030
```

| Site | Atoms in the cell | Neighbours (within 1.2 times either atom's nearest, as they are or scaled by covalent radii, with no atom but hydrogen between; a cation among anions lists only those) |
| --- | --- | --- |
| As1 | 2 | 3 As at 2.52 Å |

The main run is in r²SCAN, on a 15×13×12 mesh of k-points. Its settings, its last cycles and its gradients are:

```
ENCUT = 600
LASPH = True
EDIFF = 4e-07
ISMEAR = 0
SIGMA = 0.1
METAGGA = R2SCAN
LEFG = True

       N       E                     dE             d eps       ncg     rms          rms(c)
DAV:   6    -0.294434266606E+02    0.64963E-06   -0.38238E-06 62026   0.293E-02    0.235E-03
DAV:   7    -0.294434256887E+02    0.97200E-06   -0.28574E-07 44566   0.103E-02    0.339E-04
DAV:   8    -0.294434257661E+02   -0.77403E-07   -0.78618E-08 31612   0.399E-03
   1 F= -.29443426E+02 E0= -.29443120E+02  d E =-.612279E-03

Electric field gradients (V/A^2)
---------------------------------------------------------------------
 ion       V_xx      V_yy      V_zz      V_xy      V_xz      V_yz
---------------------------------------------------------------------
   1      31.743    31.745   -63.489     0.003    -0.001    -0.002
   2      31.743    31.745   -63.489     0.003    -0.001    -0.002
```

For an error bar it is repeated in LAK, on a 15×13×12 mesh of k-points. Its settings, its last cycles and its gradients are:

```
ENCUT = 600
LASPH = True
EDIFF = 4e-07
ISMEAR = 0
SIGMA = 0.1
METAGGA = LAK
LEFG = True

       N       E                     dE             d eps       ncg     rms          rms(c)
DAV:   8     0.263500959731E+02   -0.20366E-05   -0.32579E-07 42070   0.756E-03    0.857E-04
DAV:   9     0.263500941328E+02   -0.18404E-05   -0.10017E-07 31834   0.291E-03    0.208E-04
DAV:  10     0.263500937444E+02   -0.38841E-06   -0.27359E-08 28726   0.169E-03
   1 F= 0.26350094E+02 E0= 0.26350322E+02  d E =-.455940E-03

Electric field gradients (V/A^2)
---------------------------------------------------------------------
 ion       V_xx      V_yy      V_zz      V_xy      V_xz      V_yz
---------------------------------------------------------------------
   1      41.690    41.692   -83.382     0.003    -0.001    -0.002
   2      41.690    41.692   -83.382     0.003    -0.001    -0.002
```

At As1, atom 1 of the table, the tensor's principal values are 31.74, 31.75 and -63.49 V/Å². As 1 V/Å² is 10²⁰ V/m², Vzz = -6.349×10²¹ V/m², and η = |3.174 − (3.175)|/6.349 = 0.00. Its coupling is C_Q = eQVzz/h = 0.02418 × (311) × (-6.349) = -47.743 MHz.

| Site | Atoms | Vzz (10²¹ V/m²) | η |
| --- | --- | --- | --- |
| As1 | 2 | -6.349 ± 1.989 | 0.00 ± <0.01 |

| Site | Nucleus | C_Q (MHz) | Lines with no applied or hyperfine field (MHz) |
| --- | --- | --- | --- |
| As1 | ⁷⁵As | -47.7 ± 15.0 | 23.9 |

### As2Se3, a competing phase

Within 0.02 Å its space group is P21/c, and its cell of 20 atoms has these vectors in Å, which fix x, y and z: a₁ = (4.3326, 0.0000, 0.0014); a₂ = (0.0000, 9.9886, 0.0000); a₃ = (0.1097, 0.0000, 12.0838). Each atom's number in VASP's tables for this cell (a supercell has its own), its site and its fractional coordinates are:

```
  1 As1   0.60944 0.19736 0.26468
  2 As1   0.89056 0.69736 0.23532
  3 As1   0.39056 0.80264 0.73532
  4 As1   0.10944 0.30264 0.76468
  5 As2   0.11892 0.32494 0.48944
  6 As2   0.38108 0.82495 0.01056
  7 As2   0.88108 0.67506 0.51056
  8 As2   0.61892 0.17505 0.98944
  9 Se1   0.96782 0.11971 0.40301
 10 Se1   0.53218 0.61971 0.09699
 11 Se1   0.03218 0.88029 0.59699
 12 Se1   0.46782 0.38029 0.90301
 13 Se2   0.46955 0.40929 0.34677
 14 Se2   0.03045 0.90929 0.15323
 15 Se2   0.53045 0.59071 0.65323
 16 Se2   0.96955 0.09071 0.84677
 17 Se3   0.93679 0.29834 0.12189
 18 Se3   0.56321 0.79834 0.37811
 19 Se3   0.06321 0.70166 0.87811
 20 Se3   0.43679 0.20166 0.62189
```

| Site | Atoms in the cell | Neighbours (within 1.2 times either atom's nearest, as they are or scaled by covalent radii, with no atom but hydrogen between; a cation among anions lists only those) |
| --- | --- | --- |
| As1 | 4 | 3 Se at 2.41–2.44 Å |
| As2 | 4 | 3 Se at 2.39–2.45 Å |
| Se1 | 4 | 2 As at 2.39–2.42 Å |
| Se2 | 4 | 2 As at 2.41–2.44 Å |
| Se3 | 4 | 2 As at 2.44–2.45 Å |

The main run is in r²SCAN, on a 5×3×2 mesh of k-points. Its settings, its last cycles and its gradients are:

```
ENCUT = 600
LASPH = True
EDIFF = 4e-06
ISMEAR = 0
SIGMA = 0.03
METAGGA = R2SCAN
LEFG = True

       N       E                     dE             d eps       ncg     rms          rms(c)
DAV:   6    -0.292413944290E+03    0.77558E-05   -0.26027E-04  3832   0.103E-01    0.218E-02
DAV:   7    -0.292413925012E+03    0.19278E-04   -0.46339E-05  3432   0.391E-02    0.491E-03
DAV:   8    -0.292413924264E+03    0.74800E-06   -0.94044E-06  2296   0.213E-02
   1 F= -.29241392E+03 E0= -.29241392E+03  d E =-.196082E-23

Electric field gradients (V/A^2)
---------------------------------------------------------------------
 ion       V_xx      V_yy      V_zz      V_xy      V_xz      V_yz
---------------------------------------------------------------------
   1     -29.556   -11.587    41.142   -99.712   -49.477   -34.159
   2     -29.556   -11.587    41.142    99.712   -49.477    34.159
   3     -29.556   -11.587    41.142   -99.712   -49.477   -34.159
   4     -29.556   -11.587    41.142    99.712   -49.477    34.159
   5       4.709   -40.332    35.623    89.474    46.591   -71.653
   6       4.709   -40.332    35.623   -89.474    46.591    71.653
   7       4.709   -40.332    35.623    89.474    46.591   -71.653
   8       4.709   -40.332    35.623   -89.474    46.591    71.653
   9    -127.330   139.700   -12.369    44.188   328.295    66.398
  10    -127.330   139.700   -12.369   -44.188   328.295   -66.398
  11    -127.330   139.700   -12.369    44.188   328.295    66.398
  12    -127.330   139.700   -12.369   -44.188   328.295   -66.398
  13    -159.144   149.723     9.420   -31.950  -313.345    61.686
  14    -159.144   149.723     9.420    31.950  -313.345   -61.686
  15    -159.144   149.723     9.420   -31.950  -313.345    61.686
  16    -159.144   149.723     9.420    31.950  -313.345   -61.686
  17     -59.543  -196.150   255.693   264.700   -16.573    44.103
  18     -59.543  -196.150   255.693  -264.700   -16.573   -44.103
  19     -59.543  -196.150   255.693   264.700   -16.573    44.103
  20     -59.543  -196.150   255.693  -264.700   -16.573   -44.103
```

For an error bar it is repeated in LAK, on a 5×3×2 mesh of k-points. Its settings, its last cycles and its gradients are:

```
ENCUT = 600
LASPH = True
EDIFF = 4e-06
ISMEAR = 0
SIGMA = 0.03
METAGGA = LAK
LEFG = True

       N       E                     dE             d eps       ncg     rms          rms(c)
DAV:   7     0.282171641216E+03    0.88675E-04   -0.15108E-04  3064   0.548E-02    0.815E-03
DAV:   8     0.282171648450E+03    0.72343E-05   -0.26879E-05  2704   0.238E-02    0.547E-03
DAV:   9     0.282171647559E+03   -0.89112E-06   -0.35906E-06  1824   0.877E-03
   1 F= 0.28217165E+03 E0= 0.28217165E+03  d E =-.143552E-23

Electric field gradients (V/A^2)
---------------------------------------------------------------------
 ion       V_xx      V_yy      V_zz      V_xy      V_xz      V_yz
---------------------------------------------------------------------
   1     -33.015   -14.534    47.549  -111.659   -56.354   -40.771
   2     -33.015   -14.534    47.549   111.659   -56.354    40.771
   3     -33.015   -14.534    47.549  -111.659   -56.354   -40.771
   4     -33.015   -14.534    47.549   111.659   -56.354    40.771
   5       2.503   -43.388    40.884   101.142    53.592   -78.640
   6       2.503   -43.388    40.884  -101.142    53.592    78.640
   7       2.503   -43.388    40.884   101.142    53.592   -78.640
   8       2.503   -43.388    40.884  -101.142    53.592    78.640
   9    -129.966   140.735   -10.768    45.563   347.025    70.496
  10    -129.966   140.735   -10.768   -45.563   347.025   -70.496
  11    -129.966   140.735   -10.768    45.563   347.025    70.496
  12    -129.966   140.735   -10.768   -45.563   347.025   -70.496
  13    -163.232   150.561    12.671   -34.503  -330.944    65.931
  14    -163.232   150.561    12.671    34.503  -330.944   -65.931
  15    -163.232   150.561    12.671   -34.503  -330.944    65.931
  16    -163.232   150.561    12.671    34.503  -330.944   -65.931
  17     -71.072  -203.439   274.511   276.269   -17.278    45.852
  18     -71.072  -203.439   274.511  -276.269   -17.278   -45.852
  19     -71.072  -203.439   274.511   276.269   -17.278    45.852
  20     -71.072  -203.439   274.511  -276.269   -17.278   -45.852
```

At As2, atom 5 of the table, the tensor's principal values are 68.03, 81.30 and -149.33 V/Å². As 1 V/Å² is 10²⁰ V/m², Vzz = -14.933×10²¹ V/m², and η = |6.803 − (8.130)|/14.933 = 0.09. Its coupling is C_Q = eQVzz/h = 0.02418 × (311) × (-14.933) = -112.298 MHz.

| Site | Atoms | Vzz (10²¹ V/m²) | η |
| --- | --- | --- | --- |
| As1 | 4 | -14.028 ± 1.867 | 0.17 ± 0.03 |
| As2 | 4 | -14.933 ± 1.809 | 0.09 ± 0.01 |
| Se1 | 4 | -40.329 ± 1.939 | 0.50 ± 0.02 |
| Se2 | 4 | -39.962 ± 1.839 | 0.42 ± 0.02 |
| Se3 | 4 | -40.429 ± 2.017 | 0.29 ± 0.03 |

| Site | Nucleus | C_Q (MHz) | Lines with no applied or hyperfine field (MHz) |
| --- | --- | --- | --- |
| As1 | ⁷⁵As | -105.5 ± 14.0 | 53.0 |
| As2 | ⁷⁵As | -112.3 ± 13.6 | 56.2 |

### Mössbauer parameters from our DFT code

A Mössbauer spectrum senses three things at a nucleus. The electrons' density there moves the centre of the lines, which is the isomer shift. An electric field gradient splits them through the nucleus's quadrupole moment, and a magnetic field splits them through its magnetic moment.

The VASP runs don't give the electrons' total density at a nucleus, so a second plane-wave program, our DFT code, was given the same cell and atomic positions for F1-1 and Sb2Se3. It was set to use r²SCAN and HSE06, a cutoff of 500 eV, Gaussian smearing and no spin–orbit coupling, with the atoms held still. Its PAW datasets are its own defaults, not VASP's. It was given no Hubbard U. HSE06 wasn't run for F1-1, as this study leaves it out for a phase that is taken as a metal and has more than 12 atoms in its cell.

Our DFT code returns values at every nucleus. Those at Sb, which this study treats as a Mössbauer element, are listed below, rounded and with the atoms numbered as in VASP's tables. The column 'density' is the electrons' density at the nucleus in e/Å³. The last six columns are the Cartesian components of the electric field gradient in 10²¹ V/m².

```
F1-1, r²SCAN, 9×3×2 k-points, smearing of 0.1 eV
warnings on these values: gradients_without_spin_orbit
atom site       density       xx       yy       zz       xy       xz       yz
  32 Sb1    1349287.567   18.203  -16.580   -1.623    0.002   -0.094   13.368
  33 Sb2    1349291.721    8.440   37.008  -45.448    0.029   -0.167   -1.794
  34 Sb3    1349325.253   16.499  -20.551    4.052    0.012    0.004   31.124
  35 Sb4    1349288.363    1.529  -13.847   12.318    0.016   -0.019   -6.939
```

```
Sb2Se3, r²SCAN, 5×2×2 k-points, smearing of 0.03 eV
warnings on these values: gradients_without_spin_orbit
atom site       density       xx       yy       zz       xy       xz       yz
  13 Sb1    1349333.464   -7.011    8.311   -1.300    0.000   13.042    0.000
  14 Sb1    1349333.464   -7.011    8.311   -1.300    0.000   13.042    0.000
  15 Sb1    1349333.464   -7.011    8.311   -1.300    0.000  -13.042    0.000
  16 Sb1    1349333.464   -7.011    8.311   -1.300    0.000  -13.042    0.000
  17 Sb2    1349331.148  -13.271    4.230    9.041    0.000   -3.362    0.000
  18 Sb2    1349331.148  -13.271    4.230    9.041    0.000   -3.362    0.000
  19 Sb2    1349331.148  -13.271    4.230    9.041    0.000    3.362    0.000
  20 Sb2    1349331.148  -13.271    4.230    9.041    0.000    3.362    0.000

Sb2Se3, HSE06, 5×2×2 k-points, smearing of 0.03 eV
warnings on these values: gradients_without_spin_orbit
atom site       density       xx       yy       zz       xy       xz       yz
  13 Sb1    1348083.176   -9.059   10.192   -1.134    0.000   15.168    0.000
  14 Sb1    1348083.176   -9.059   10.192   -1.134    0.000   15.168    0.000
  15 Sb1    1348083.176   -9.059   10.192   -1.134    0.000  -15.168    0.000
  16 Sb1    1348083.176   -9.059   10.192   -1.134    0.000  -15.168    0.000
  17 Sb2    1348080.424  -14.735    4.683   10.052    0.000   -4.120    0.000
  18 Sb2    1348080.424  -14.735    4.683   10.052    0.000   -4.120    0.000
  19 Sb2    1348080.424  -14.735    4.683   10.052    0.000    4.120    0.000
  20 Sb2    1348080.424  -14.735    4.683   10.052    0.000    4.120    0.000
```

The warning gradients_without_spin_orbit means that spin–orbit coupling, which was left out, can change the field gradients at and near heavy atoms.

Where a site has several atoms, its value is their mean. Where r²SCAN gives a and HSE06 gives b, the result is (a + b)/2 ± |a − b|/2. That ± shows how much the choice of functional matters. It leaves out any error that both runs share, such as from the structure or from the atoms' vibrations. A value that rests on one functional names it and has no ±, which doesn't make it more certain.

The isomer shift between two sites of one isotope is δ = α Δρ, where Δρ is the difference between the electrons' densities at their nuclei. The factor α depends on how the nucleus's size changes when it is excited, and can have either sign. These runs don't give α, so no shift is stated in mm/s, and whether a spectrometer would resolve two sites is left open. The ratios between one element's differences in density are still those between its differences in isomer shift. A measured line also moves with the atoms' vibrations (the second-order Doppler shift), which isn't included.

Nearly all of the density at a nucleus comes from the innermost shells, which bonding hardly changes, and its total depends on the functional. So a difference is only taken within one functional, from a calculated site that serves as the element's zero. The zero for Sb is Sb1 of Sb2Se3. There r²SCAN's total minus HSE06's is 1349333.464 − 1348083.176 = +1250.288 e/Å³.

| Phase | Site | Atoms | r²SCAN | HSE06 | Density difference Δρ (e/Å³) |
| --- | --- | --- | --- | --- | --- |
| F1-1 | Sb1 | 1 | 1349287.567 − 1349333.464 = -45.897 | none | -45.90 (r²SCAN) |
| F1-1 | Sb2 | 1 | 1349291.721 − 1349333.464 = -41.743 | none | -41.74 (r²SCAN) |
| F1-1 | Sb3 | 1 | 1349325.253 − 1349333.464 = -8.211 | none | -8.21 (r²SCAN) |
| F1-1 | Sb4 | 1 | 1349288.363 − 1349333.464 = -45.101 | none | -45.10 (r²SCAN) |
| Sb2Se3 | Sb1 | 4 | 1349333.464 − 1349333.464 = +0.000 | 1348083.176 − 1348083.176 = +0.000 | 0 (by definition) |
| Sb2Se3 | Sb2 | 4 | 1349331.148 − 1349333.464 = -2.316 | 1348080.424 − 1348083.176 = -2.752 | -2.53 ± 0.22 |

Among the sites of Sb in F1-1, Sb1 and Sb3 lie farthest apart in density, and so in isomer shift. Their difference is 1349287.567 − 1349325.253 = -37.686 e/Å³ in r²SCAN. Between F1-1 and a competing phase, the two sites of Sb in the table that an isomer shift would separate least are Sb3 of F1-1 and Sb2 of Sb2Se3. Their difference is 1349325.253 − 1349331.148 = -5.895 e/Å³ in r²SCAN.

The field gradient sets the quadrupole splitting, and our DFT code's is a second program's value to set beside VASP's. Each atom's tensor above is diagonalised by itself, and the site's eigenvalues are named so that |Vzz| ≥ |Vyy| ≥ |Vxx|. The asymmetry is η = (Vxx − Vyy)/Vzz. The eigenvalues are in 10²¹ V/m².

| Phase | Site | Functional | Vxx | Vyy | Vzz | η |
| --- | --- | --- | --- | --- | --- | --- |
| F1-1 | Sb1 | r²SCAN | +6.216 | +18.204 | -24.419 | (6.216 − 18.204)/(-24.419) = 0.491 |
| F1-1 | Sb2 | r²SCAN | +8.440 | +37.047 | -45.488 | (8.440 − 37.047)/(-45.488) = 0.629 |
| F1-1 | Sb3 | r²SCAN | +16.499 | +25.217 | -41.716 | (16.499 − 25.217)/(-41.716) = 0.209 |
| F1-1 | Sb4 | r²SCAN | +1.529 | +14.044 | -15.573 | (1.529 − 14.044)/(-15.573) = 0.804 |
| Sb2Se3 | Sb1 | r²SCAN | +8.311 | +9.195 | -17.506 | (8.311 − 9.195)/(-17.506) = 0.050 |
| Sb2Se3 | Sb1 | HSE06 | +10.192 | +10.581 | -20.774 | (10.192 − 10.581)/(-20.774) = 0.019 |
| Sb2Se3 | Sb2 | r²SCAN | +4.230 | +9.537 | -13.767 | (4.230 − 9.537)/(-13.767) = 0.385 |
| Sb2Se3 | Sb2 | HSE06 | +4.683 | +10.719 | -15.402 | (4.683 − 10.719)/(-15.402) = 0.392 |

Taken together, the runs give these gradients.

| Phase | Site | Atoms | Vzz (10²¹ V/m²) | η |
| --- | --- | --- | --- | --- |
| F1-1 | Sb1 | 1 | -24.42 (r²SCAN) | 0.49 (r²SCAN) |
| F1-1 | Sb2 | 1 | -45.49 (r²SCAN) | 0.63 (r²SCAN) |
| F1-1 | Sb3 | 1 | -41.72 (r²SCAN) | 0.21 (r²SCAN) |
| F1-1 | Sb4 | 1 | -15.57 (r²SCAN) | 0.80 (r²SCAN) |
| Sb2Se3 | Sb1 | 4 | -19.14 ± 1.63 | 0.03 ± 0.02 |
| Sb2Se3 | Sb2 | 4 | -14.58 ± 0.82 | 0.39 ± <0.01 |

The DFT code runs printed above had no spin, so they give no magnetic field at a nucleus.

### Pictures

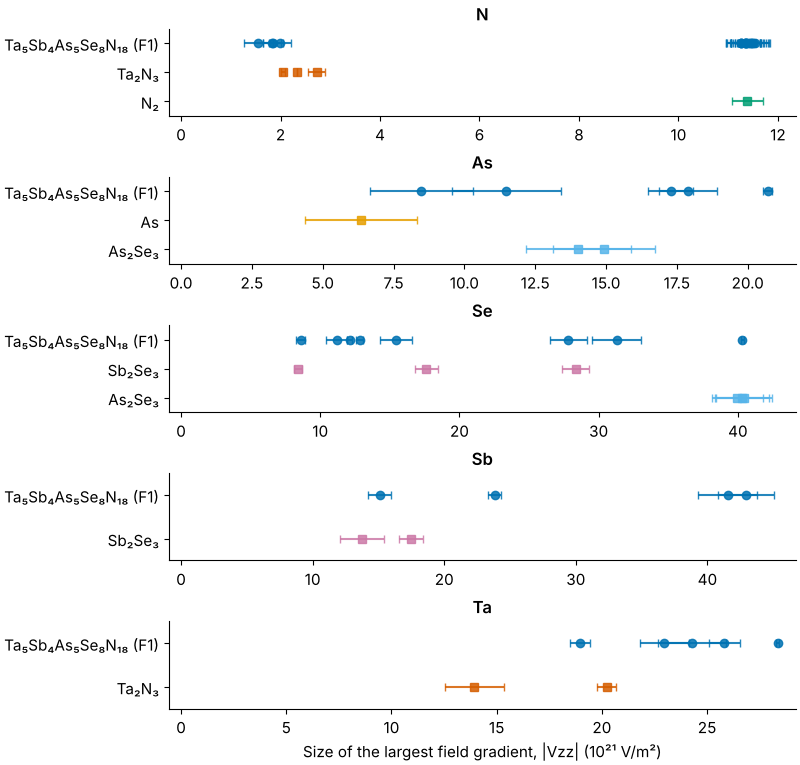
The size of the largest principal field gradient, |Vzz|, at each site of Ta5Sb4As5Se8N18 (F1), as circles, and of its competing phases, as squares, in VASP's r²SCAN. A bar is the change to LAK. Each element has its own scale.

Each is the whole time from the start to the converged result. Like runs can differ several times over from one machine to another.

```
Our DFT code, r²SCAN, densities at the nuclei, Ta5Sb4As5Se8N18 (F1-1), 40 atoms, 500 eV, 9×3×2 k-points: 2.9 min on 16 virtual CPU cores (Intel(R) Xeon(R) Processor @ 2.50GHz)
Our DFT code, r²SCAN, densities at the nuclei, Sb2Se3, 20 atoms, 500 eV, 5×2×2 k-points: 0.38 min on 16 virtual CPU cores (Intel(R) Xeon(R) Processor @ 2.50GHz)
Our DFT code, HSE06, densities at the nuclei, Sb2Se3, 20 atoms, 500 eV, 5×2×2 k-points: 5.7 min on 16 virtual CPU cores (Intel(R) Xeon(R) Processor @ 2.60GHz)
```

Further known sources of error: the PAW files or their frozen cores; the mesh of k-points or wave vectors.

## Valence photoemission of Ta5Sb4As5Se8N18, polymorph F1

An X-ray ejects a valence electron from close to a nucleus, where its orbital is much as in the free atom. So the spectrum is the density of filled states, with each element's s, p, d and f parts weighted by that atomic shell's cross-section: I(E) = Σ (σ/s) × D(E), with s the share that is explained below. The weights fall at different rates as the photons harden, so two photon energies tell the orbitals apart.

The states are from r²SCAN, at a cutoff of 500 eV, on the structure that r²SCAN+rVV10 relaxed, and are repeated in LAK, a meta-GGA of another design, for an error bar. Their energies are Kohn–Sham levels, which put localised bands at too small a binding energy. Spin–orbit splitting, satellites, lifetimes and the angle of emission are left out. Spectra are broadened to 0.6 eV at half height.

A cross-section is for a whole electron, while D(E) counts only the part of each state that lies inside the atoms' spheres. So each cross-section is divided by the share of the free atom's orbital that lies inside the same sphere. That is rough where the share is small, as for a cation's empty outer shells.

Nothing bound by more than 34 eV is shown. The line of Ta 4f is missing too, since that shell is frozen, though it would lie among these bands and could be the tallest.

Ordering of polymorph F1: F1-1, P1, 40 atoms, standing for orderings with 100% of the polymorph's weight at 300 K. Taken as metals: Ta5Sb4As5Se8N18, Ta2N3, As.

For reference, Ta2N3, N2, Sb2Se3, As and As2Se3 are relaxed in the same way and put through the same calculation. They made up the lowest mixture of competing phases at 0 K in the learned potential of the structure search. DFT may favour another mixture, so a sample that split could hold other phases, with other spectra.

The cross-sections are calculated for free atoms in their ground configurations, in the Hartree–Fock–Slater model, without relativity. For each electron of a shell l they are σ = (4π²αω/3)[l R(l − 1)² + (l + 1) R(l + 1)²]/(2l + 1), with R the radial dipole integral to the continuum. Each orbital is given the cross-section of the element's outermost shell of that kind. Where the filled s or p shell beneath is in the valence too, states within 6 eV of that deep band's peak are given the deep shell's cross-section instead. A d or f part with no such shell in the valence is mostly the neighbours' tails, and gets no weight.

| Shell | Level in the free atom (eV) | Barns per electron at 1.5 keV | Barns per electron at 6 keV | Radius set for the sphere (Å) | Share inside it |
| --- | --- | --- | --- | --- | --- |
| N 2s | -23.1 | 576 | 10.3 | 0.85 | 0.757 |
| N 2p | -11.5 | 28.1 | 0.124 | 0.85 | 0.681 |
| As 4s | -17.4 | 904 | 52.7 | 1.19 | 0.734 |
| As 4p | -7.9 | 534 | 13.2 | 1.19 | 0.496 |
| Se 4s | -20.4 | 1070 | 63.6 | 1.2 | 0.805 |
| Se 4p | -9.6 | 695 | 18 | 1.2 | 0.602 |
| Sb 5s | -14.9 | 737 | 50.7 | 1.39 | 0.737 |
| Sb 5p | -7.3 | 516 | 23.3 | 1.39 | 0.503 |
| Sb 4d | -43.0 | 4230 | 58.2 | 1.39 | 0.998 |
| Ta 6s | -6.4 | 252 | 19.2 | 1.45 | 0.276 |
| Ta 6p | -3.3 | 106 | 7.02 | 1.45 | 0.0776 |
| Ta 5d | -8.0 | 1380 | 42.3 | 1.45 | 0.845 |

### Ta5Sb4As5Se8N18, polymorph F1, ordering F1-1

In r²SCAN, on a 11×4×2 mesh, the Fermi level is at 2.9111 eV. The settings and the last cycles are below, and then, as a sample of VASP's projections, those of the highest filled band at the first k-point. The atoms are 18 N, 5 As, 8 Se, 4 Sb, 5 Ta, in that order.

```
ENCUT = 500
ISMEAR = 0
SIGMA = 0.1
METAGGA = R2SCAN
LORBIT = 1
RWIGS = 0.85 1.19 1.2 1.39 1.45

       N       E                     dE             d eps       ncg     rms          rms(c)
DAV:  10    -0.725769057856E+03   -0.29335E-04   -0.56766E-04 22960   0.134E-01    0.239E-02
DAV:  11    -0.725769065401E+03   -0.75447E-05   -0.17297E-04 17232   0.104E-01
   1 F= -.72576907E+03 E0= -.72576440E+03  d E =-.932944E-02

band   167 # energy    2.54946218 # occ.  1.99999969
ion      s     py     pz     px    dxy    dyz    dz2    dxz  x2-y2  fy3x2   fxyz   fyz2    fz3   fxz2   fzx2    fx3    tot
    1  0.000  0.000  0.000  0.000  0.000  0.000  0.000  0.000  0.000  0.000  0.000  0.000  0.000  0.000  0.000  0.000  0.000
    2  0.000  0.000  0.000  0.000  0.000  0.000  0.000  0.000  0.000  0.000  0.000  0.000  0.000  0.000  0.000  0.000  0.001
    3  0.000  0.000  0.000  0.000  0.000  0.000  0.000  0.000  0.000  0.000  0.000  0.000  0.000  0.000  0.000  0.000  0.000
    4  0.000  0.002  0.001  0.000  0.000  0.000  0.000  0.000  0.000  0.000  0.000  0.000  0.000  0.000  0.000  0.000  0.004
    5  0.000  0.000  0.000  0.000  0.000  0.000  0.000  0.000  0.000  0.000  0.000  0.000  0.000  0.000  0.000  0.000  0.000
    6  0.000  0.000  0.000  0.000  0.000  0.000  0.000  0.000  0.000  0.000  0.000  0.000  0.000  0.000  0.000  0.000  0.000
    7  0.002  0.003  0.000  0.000  0.000  0.000  0.000  0.000  0.000  0.000  0.000  0.000  0.000  0.000  0.000  0.000  0.005
    8  0.000  0.000  0.000  0.000  0.000  0.000  0.000  0.000  0.000  0.000  0.000  0.000  0.000  0.000  0.000  0.000  0.000
    9  0.000  0.000  0.002  0.000  0.000  0.000  0.000  0.000  0.000  0.000  0.000  0.000  0.000  0.000  0.000  0.000  0.003
   10  0.000  0.000  0.000  0.000  0.000  0.000  0.000  0.000  0.000  0.000  0.000  0.000  0.000  0.000  0.000  0.000  0.000
   11  0.000  0.000  0.000  0.000  0.000  0.000  0.000  0.000  0.000  0.000  0.000  0.000  0.000  0.000  0.000  0.000  0.000
   12  0.000  0.000  0.000  0.000  0.000  0.000  0.000  0.000  0.000  0.000  0.000  0.000  0.000  0.000  0.000  0.000  0.000
   13  0.000  0.000  0.000  0.000  0.000  0.000  0.000  0.000  0.000  0.000  0.000  0.000  0.000  0.000  0.000  0.000  0.000
   14  0.000  0.000  0.000  0.000  0.000  0.000  0.000  0.000  0.000  0.000  0.000  0.000  0.000  0.000  0.000  0.000  0.000
   15  0.000  0.000  0.000  0.000  0.000  0.000  0.000  0.000  0.000  0.000  0.000  0.000  0.000  0.000  0.000  0.000  0.000
   16  0.000  0.000  0.000  0.000  0.000  0.000  0.000  0.000  0.000  0.000  0.000  0.000  0.000  0.000  0.000  0.000  0.000
   17  0.000  0.000  0.000  0.000  0.000  0.000  0.000  0.000  0.000  0.000  0.000  0.000  0.000  0.000  0.000  0.000  0.001
   18  0.000  0.001  0.000  0.000  0.000  0.001  0.000  0.000  0.000  0.000  0.000  0.000  0.000  0.000  0.000  0.000  0.002
   19  0.002  0.000  0.003  0.000  0.000  0.000  0.001  0.000  0.000  0.000  0.000  0.000  0.000  0.000  0.000  0.000  0.006
   20  0.001  0.001  0.012  0.000  0.000  0.000  0.000  0.000  0.000  0.000  0.000  0.000  0.000  0.000  0.000  0.000  0.014
   21  0.000  0.000  0.004  0.000  0.000  0.000  0.000  0.000  0.000  0.000  0.000  0.000  0.000  0.000  0.000  0.000  0.005
   22  0.000  0.002  0.003  0.000  0.000  0.000  0.001  0.000  0.003  0.000  0.000  0.000  0.000  0.000  0.000  0.000  0.010
   23  0.000  0.001  0.000  0.000  0.000  0.000  0.000  0.000  0.000  0.000  0.000  0.000  0.000  0.000  0.000  0.000  0.001
   24  0.000  0.011  0.002  0.000  0.000  0.000  0.000  0.000  0.000  0.000  0.000  0.000  0.000  0.000  0.000  0.000  0.013
   25  0.000  0.004  0.010  0.000  0.000  0.000  0.000  0.000  0.000  0.000  0.000  0.000  0.000  0.000  0.000  0.000  0.014
   26  0.000  0.003  0.006  0.000  0.000  0.000  0.000  0.000  0.000  0.000  0.000  0.000  0.000  0.000  0.000  0.000  0.010
   27  0.001  0.019  0.004  0.000  0.000  0.000  0.000  0.000  0.001  0.000  0.000  0.000  0.000  0.000  0.000  0.000  0.025
   28  0.000  0.000  0.044  0.000  0.000  0.000  0.000  0.000  0.000  0.000  0.000  0.000  0.000  0.000  0.000  0.000  0.044
   29  0.000  0.004  0.003  0.000  0.000  0.000  0.000  0.000  0.000  0.000  0.000  0.000  0.000  0.000  0.000  0.000  0.007
   30  0.004  0.009  0.094  0.000  0.000  0.001  0.001  0.000  0.002  0.001  0.000  0.000  0.000  0.000  0.000  0.000  0.110
   31  0.000  0.005  0.005  0.000  0.000  0.000  0.000  0.000  0.000  0.000  0.000  0.000  0.000  0.000  0.000  0.000  0.010
   32  0.001  0.002  0.002  0.000  0.000  0.000  0.000  0.000  0.000  0.000  0.000  0.000  0.000  0.000  0.000  0.000  0.005
   33  0.004  0.000  0.002  0.000  0.000  0.000  0.001  0.000  0.000  0.000  0.000  0.000  0.000  0.000  0.000  0.000  0.008
   34  0.010  0.001  0.002  0.000  0.000  0.000  0.000  0.000  0.000  0.000  0.000  0.000  0.000  0.000  0.000  0.000  0.013
   35  0.000  0.005  0.000  0.000  0.000  0.000  0.000  0.000  0.000  0.000  0.000  0.000  0.000  0.000  0.000  0.000  0.006
   36  0.001  0.002  0.000  0.000  0.000  0.145  0.040  0.000  0.036  0.002  0.000  0.000  0.000  0.000  0.000  0.000  0.226
   37  0.000  0.000  0.000  0.000  0.000  0.007  0.007  0.000  0.008  0.000  0.000  0.000  0.001  0.000  0.000  0.000  0.024
   38  0.001  0.000  0.000  0.000  0.000  0.000  0.001  0.000  0.000  0.000  0.000  0.000  0.000  0.000  0.000  0.000  0.002
   39  0.000  0.000  0.001  0.000  0.000  0.003  0.011  0.000  0.005  0.000  0.000  0.000  0.000  0.000  0.000  0.000  0.020
   40  0.004  0.006  0.000  0.000  0.000  0.010  0.005  0.000  0.032  0.000  0.000  0.000  0.000  0.000  0.000  0.000  0.057
tot    0.032  0.083  0.201  0.001  0.000  0.168  0.068  0.000  0.087  0.002  0.000  0.001  0.001  0.000  0.001  0.000  0.645
```

In LAK, on a 11×4×2 mesh, the Fermi level is at 3.1140 eV. The settings and the last cycles are below, and then, as a sample of VASP's projections, those of the highest filled band at the first k-point. The atoms are 18 N, 5 As, 8 Se, 4 Sb, 5 Ta, in that order.

```
ENCUT = 500
ISMEAR = 0
SIGMA = 0.1
METAGGA = LAK
LORBIT = 1
RWIGS = 0.85 1.19 1.2 1.39 1.45

       N       E                     dE             d eps       ncg     rms          rms(c)
DAV:   4     0.361871503482E+03   -0.38175E-04   -0.10180E-04 16824   0.845E-02    0.438E-02
DAV:   5     0.361871493779E+03   -0.97031E-05   -0.39490E-05 15552   0.966E-02
   1 F= 0.36187149E+03 E0= 0.36187677E+03  d E =-.105605E-01

band   167 # energy    2.75935628 # occ.  1.99999947
ion      s     py     pz     px    dxy    dyz    dz2    dxz  x2-y2  fy3x2   fxyz   fyz2    fz3   fxz2   fzx2    fx3    tot
    1  0.000  0.000  0.000  0.000  0.000  0.000  0.000  0.000  0.000  0.000  0.000  0.000  0.000  0.000  0.000  0.000  0.000
    2  0.000  0.000  0.000  0.000  0.000  0.000  0.000  0.000  0.000  0.000  0.000  0.000  0.000  0.000  0.000  0.000  0.001
    3  0.000  0.000  0.000  0.000  0.000  0.000  0.000  0.000  0.000  0.000  0.000  0.000  0.000  0.000  0.000  0.000  0.000
    4  0.000  0.002  0.001  0.000  0.000  0.000  0.000  0.000  0.000  0.000  0.000  0.000  0.000  0.000  0.000  0.000  0.003
    5  0.000  0.000  0.000  0.000  0.000  0.000  0.000  0.000  0.000  0.000  0.000  0.000  0.000  0.000  0.000  0.000  0.000
    6  0.000  0.000  0.000  0.000  0.000  0.000  0.000  0.000  0.000  0.000  0.000  0.000  0.000  0.000  0.000  0.000  0.000
    7  0.002  0.003  0.000  0.000  0.000  0.000  0.000  0.000  0.000  0.000  0.000  0.000  0.000  0.000  0.000  0.000  0.005
    8  0.000  0.000  0.000  0.000  0.000  0.000  0.000  0.000  0.000  0.000  0.000  0.000  0.000  0.000  0.000  0.000  0.000
    9  0.000  0.000  0.003  0.000  0.000  0.000  0.000  0.000  0.000  0.000  0.000  0.000  0.000  0.000  0.000  0.000  0.003
   10  0.000  0.000  0.000  0.000  0.000  0.000  0.000  0.000  0.000  0.000  0.000  0.000  0.000  0.000  0.000  0.000  0.000
   11  0.000  0.000  0.000  0.000  0.000  0.000  0.000  0.000  0.000  0.000  0.000  0.000  0.000  0.000  0.000  0.000  0.000
   12  0.000  0.000  0.000  0.000  0.000  0.000  0.000  0.000  0.000  0.000  0.000  0.000  0.000  0.000  0.000  0.000  0.000
   13  0.000  0.000  0.000  0.000  0.000  0.000  0.000  0.000  0.000  0.000  0.000  0.000  0.000  0.000  0.000  0.000  0.000
   14  0.000  0.000  0.000  0.000  0.000  0.000  0.000  0.000  0.000  0.000  0.000  0.000  0.000  0.000  0.000  0.000  0.000
   15  0.000  0.000  0.000  0.000  0.000  0.000  0.000  0.000  0.000  0.000  0.000  0.000  0.000  0.000  0.000  0.000  0.000
   16  0.000  0.000  0.000  0.000  0.000  0.000  0.000  0.000  0.000  0.000  0.000  0.000  0.000  0.000  0.000  0.000  0.000
   17  0.000  0.000  0.000  0.000  0.000  0.000  0.000  0.000  0.000  0.000  0.000  0.000  0.000  0.000  0.000  0.000  0.001
   18  0.000  0.001  0.000  0.000  0.000  0.001  0.000  0.000  0.000  0.000  0.000  0.000  0.000  0.000  0.000  0.000  0.002
   19  0.001  0.001  0.003  0.000  0.000  0.000  0.001  0.000  0.000  0.000  0.000  0.000  0.000  0.000  0.000  0.000  0.006
   20  0.001  0.000  0.010  0.000  0.000  0.000  0.000  0.000  0.000  0.000  0.000  0.000  0.000  0.000  0.000  0.000  0.011
   21  0.000  0.000  0.005  0.000  0.000  0.000  0.000  0.000  0.000  0.000  0.000  0.000  0.000  0.000  0.000  0.000  0.005
   22  0.000  0.001  0.004  0.000  0.000  0.000  0.001  0.000  0.003  0.000  0.000  0.000  0.000  0.000  0.000  0.000  0.010
   23  0.000  0.001  0.000  0.000  0.000  0.000  0.000  0.000  0.000  0.000  0.000  0.000  0.000  0.000  0.000  0.000  0.001
   24  0.000  0.010  0.002  0.000  0.000  0.000  0.000  0.000  0.000  0.000  0.000  0.000  0.000  0.000  0.000  0.000  0.012
   25  0.000  0.004  0.009  0.000  0.000  0.000  0.000  0.000  0.000  0.000  0.000  0.000  0.000  0.000  0.000  0.000  0.013
   26  0.001  0.003  0.006  0.000  0.000  0.000  0.000  0.000  0.000  0.000  0.000  0.000  0.000  0.000  0.000  0.000  0.011
   27  0.001  0.018  0.004  0.000  0.000  0.000  0.000  0.000  0.001  0.000  0.000  0.000  0.000  0.000  0.000  0.000  0.024
   28  0.000  0.000  0.038  0.000  0.000  0.000  0.000  0.000  0.000  0.000  0.000  0.000  0.000  0.000  0.000  0.000  0.038
   29  0.000  0.004  0.003  0.000  0.000  0.000  0.000  0.000  0.000  0.000  0.000  0.000  0.000  0.000  0.000  0.000  0.007
   30  0.003  0.011  0.089  0.000  0.000  0.001  0.001  0.000  0.002  0.001  0.000  0.000  0.000  0.000  0.000  0.000  0.108
   31  0.000  0.005  0.005  0.000  0.000  0.000  0.000  0.000  0.000  0.000  0.000  0.000  0.000  0.000  0.000  0.000  0.010
   32  0.001  0.003  0.002  0.000  0.000  0.000  0.000  0.000  0.000  0.000  0.000  0.000  0.000  0.000  0.000  0.000  0.006
   33  0.004  0.000  0.002  0.000  0.000  0.000  0.001  0.000  0.000  0.000  0.000  0.000  0.000  0.000  0.000  0.000  0.008
   34  0.011  0.002  0.002  0.000  0.000  0.000  0.000  0.000  0.000  0.000  0.000  0.000  0.000  0.000  0.000  0.000  0.015
   35  0.000  0.006  0.000  0.000  0.000  0.000  0.000  0.000  0.000  0.000  0.000  0.000  0.000  0.000  0.000  0.000  0.007
   36  0.001  0.002  0.000  0.000  0.000  0.144  0.042  0.000  0.040  0.002  0.000  0.000  0.000  0.000  0.000  0.000  0.231
   37  0.000  0.000  0.000  0.000  0.000  0.005  0.006  0.000  0.007  0.000  0.000  0.000  0.001  0.000  0.000  0.000  0.018
   38  0.001  0.000  0.000  0.000  0.000  0.000  0.000  0.000  0.000  0.000  0.000  0.000  0.000  0.000  0.000  0.000  0.002
   39  0.000  0.000  0.001  0.000  0.000  0.004  0.010  0.000  0.005  0.000  0.000  0.000  0.000  0.000  0.000  0.000  0.019
   40  0.004  0.007  0.000  0.000  0.000  0.011  0.004  0.000  0.034  0.000  0.000  0.000  0.000  0.000  0.000  0.000  0.061
tot    0.032  0.085  0.189  0.001  0.000  0.166  0.067  0.000  0.092  0.003  0.000  0.001  0.001  0.000  0.001  0.000  0.639
```

The filled states of r²SCAN, per eV and atom, summed from VASP's projections with a Gaussian of standard deviation 0.15 eV, and the two spectra in barns per eV and atom, are below. Rows with next to no filled states are left out.

| Binding energy (eV) | N s | N p | N d | N f | As s | As p | Se s | Se p | Sb s | Sb p | Sb d | Ta s | Ta p | Ta d | At 1.5 keV | At 6 keV |
| --- | --- | --- | --- | --- | --- | --- | --- | --- | --- | --- | --- | --- | --- | --- | --- | --- |
| -0.2 | 0.000 | 0.000 | 0.000 | 0.000 | 0.000 | 0.000 | 0.000 | 0.001 | 0.000 | 0.000 | 0.000 | 0.000 | 0.000 | 0.002 | 9.98 | 0.312 |
| 0.0 | 0.000 | 0.001 | 0.000 | 0.000 | 0.000 | 0.001 | 0.000 | 0.003 | 0.000 | 0.001 | 0.000 | 0.000 | 0.000 | 0.008 | 27.8 | 0.875 |
| 0.2 | 0.000 | 0.002 | 0.000 | 0.000 | 0.000 | 0.003 | 0.000 | 0.010 | 0.001 | 0.003 | 0.000 | 0.000 | 0.001 | 0.017 | 61.3 | 1.95 |
| 0.4 | 0.000 | 0.004 | 0.000 | 0.000 | 0.001 | 0.010 | 0.001 | 0.026 | 0.003 | 0.009 | 0.000 | 0.001 | 0.002 | 0.030 | 110 | 3.52 |
| 0.6 | 0.000 | 0.007 | 0.000 | 0.000 | 0.002 | 0.017 | 0.001 | 0.046 | 0.005 | 0.018 | 0.001 | 0.001 | 0.003 | 0.037 | 162 | 5.21 |
| 0.8 | 0.000 | 0.013 | 0.000 | 0.000 | 0.002 | 0.019 | 0.001 | 0.068 | 0.007 | 0.025 | 0.001 | 0.001 | 0.004 | 0.043 | 202 | 6.52 |
| 1.0 | 0.000 | 0.015 | 0.000 | 0.000 | 0.002 | 0.023 | 0.001 | 0.074 | 0.007 | 0.029 | 0.001 | 0.001 | 0.004 | 0.035 | 226 | 7.28 |
| 1.2 | 0.000 | 0.017 | 0.000 | 0.000 | 0.002 | 0.029 | 0.001 | 0.086 | 0.008 | 0.030 | 0.001 | 0.001 | 0.005 | 0.034 | 241 | 7.72 |
| 1.4 | 0.000 | 0.019 | 0.000 | 0.000 | 0.002 | 0.033 | 0.001 | 0.093 | 0.006 | 0.028 | 0.002 | 0.001 | 0.005 | 0.034 | 253 | 7.98 |
| 1.6 | 0.001 | 0.025 | 0.000 | 0.000 | 0.003 | 0.040 | 0.001 | 0.101 | 0.003 | 0.025 | 0.002 | 0.001 | 0.006 | 0.032 | 263 | 8.16 |
| 1.8 | 0.001 | 0.031 | 0.000 | 0.000 | 0.004 | 0.043 | 0.002 | 0.103 | 0.003 | 0.023 | 0.002 | 0.002 | 0.006 | 0.033 | 275 | 8.45 |
| 2.0 | 0.001 | 0.035 | 0.000 | 0.000 | 0.004 | 0.043 | 0.002 | 0.112 | 0.003 | 0.026 | 0.002 | 0.002 | 0.007 | 0.037 | 287 | 8.83 |
| 2.2 | 0.001 | 0.034 | 0.000 | 0.000 | 0.004 | 0.035 | 0.002 | 0.115 | 0.004 | 0.025 | 0.002 | 0.002 | 0.007 | 0.038 | 297 | 9.2 |
| 2.4 | 0.001 | 0.031 | 0.000 | 0.000 | 0.003 | 0.035 | 0.002 | 0.125 | 0.004 | 0.028 | 0.002 | 0.002 | 0.007 | 0.042 | 307 | 9.57 |
| 2.6 | 0.001 | 0.030 | 0.000 | 0.000 | 0.004 | 0.037 | 0.003 | 0.123 | 0.004 | 0.030 | 0.002 | 0.003 | 0.008 | 0.047 | 308 | 9.69 |
| 2.8 | 0.001 | 0.028 | 0.000 | 0.000 | 0.004 | 0.034 | 0.003 | 0.108 | 0.004 | 0.029 | 0.001 | 0.003 | 0.007 | 0.042 | 295 | 9.35 |
| 3.0 | 0.001 | 0.028 | 0.000 | 0.000 | 0.004 | 0.034 | 0.004 | 0.099 | 0.004 | 0.028 | 0.001 | 0.003 | 0.007 | 0.038 | 274 | 8.75 |
| 3.2 | 0.001 | 0.029 | 0.000 | 0.000 | 0.003 | 0.034 | 0.003 | 0.088 | 0.003 | 0.023 | 0.001 | 0.004 | 0.006 | 0.036 | 252 | 8.06 |
| 3.4 | 0.001 | 0.029 | 0.000 | 0.000 | 0.003 | 0.034 | 0.003 | 0.074 | 0.003 | 0.019 | 0.001 | 0.004 | 0.005 | 0.032 | 234 | 7.49 |
| 3.6 | 0.001 | 0.033 | 0.000 | 0.000 | 0.003 | 0.036 | 0.004 | 0.074 | 0.003 | 0.018 | 0.001 | 0.004 | 0.006 | 0.033 | 228 | 7.27 |
| 3.8 | 0.001 | 0.034 | 0.000 | 0.000 | 0.003 | 0.035 | 0.003 | 0.077 | 0.003 | 0.021 | 0.001 | 0.004 | 0.006 | 0.033 | 227 | 7.26 |
| 4.0 | 0.001 | 0.034 | 0.000 | 0.000 | 0.003 | 0.033 | 0.003 | 0.072 | 0.004 | 0.023 | 0.001 | 0.003 | 0.005 | 0.033 | 225 | 7.24 |
| 4.2 | 0.001 | 0.033 | 0.000 | 0.000 | 0.003 | 0.032 | 0.003 | 0.071 | 0.004 | 0.023 | 0.001 | 0.003 | 0.005 | 0.033 | 223 | 7.2 |
| 4.4 | 0.001 | 0.035 | 0.000 | 0.000 | 0.003 | 0.029 | 0.003 | 0.076 | 0.003 | 0.022 | 0.001 | 0.004 | 0.005 | 0.036 | 220 | 7.09 |
| 4.6 | 0.001 | 0.037 | 0.000 | 0.000 | 0.003 | 0.027 | 0.003 | 0.069 | 0.003 | 0.018 | 0.001 | 0.004 | 0.005 | 0.035 | 209 | 6.75 |
| 4.8 | 0.001 | 0.037 | 0.000 | 0.000 | 0.002 | 0.022 | 0.003 | 0.058 | 0.002 | 0.016 | 0.001 | 0.004 | 0.005 | 0.034 | 194 | 6.31 |
| 5.0 | 0.001 | 0.044 | 0.000 | 0.000 | 0.002 | 0.022 | 0.003 | 0.056 | 0.002 | 0.016 | 0.001 | 0.005 | 0.005 | 0.037 | 181 | 5.9 |
| 5.2 | 0.002 | 0.049 | 0.000 | 0.000 | 0.001 | 0.018 | 0.002 | 0.044 | 0.001 | 0.012 | 0.000 | 0.005 | 0.005 | 0.035 | 168 | 5.47 |
| 5.4 | 0.007 | 0.099 | 0.001 | 0.000 | 0.001 | 0.012 | 0.002 | 0.036 | 0.001 | 0.007 | 0.000 | 0.006 | 0.005 | 0.036 | 165 | 5.25 |
| 5.6 | 0.027 | 0.292 | 0.005 | 0.001 | 0.001 | 0.013 | 0.002 | 0.035 | 0.001 | 0.007 | 0.000 | 0.007 | 0.006 | 0.042 | 175 | 5.37 |
| 5.8 | 0.040 | 0.434 | 0.008 | 0.002 | 0.001 | 0.009 | 0.002 | 0.026 | 0.001 | 0.005 | 0.000 | 0.006 | 0.006 | 0.046 | 185 | 5.59 |
| 6.0 | 0.029 | 0.358 | 0.006 | 0.001 | 0.002 | 0.007 | 0.002 | 0.021 | 0.001 | 0.004 | 0.000 | 0.006 | 0.008 | 0.061 | 182 | 5.69 |
| 6.2 | 0.013 | 0.213 | 0.003 | 0.001 | 0.001 | 0.005 | 0.002 | 0.018 | 0.001 | 0.003 | 0.000 | 0.011 | 0.007 | 0.061 | 160 | 5.28 |
| 6.4 | 0.004 | 0.121 | 0.002 | 0.000 | 0.001 | 0.003 | 0.002 | 0.014 | 0.001 | 0.002 | 0.000 | 0.012 | 0.005 | 0.043 | 122 | 4.17 |
| 6.6 | 0.001 | 0.164 | 0.005 | 0.002 | 0.000 | 0.001 | 0.001 | 0.005 | 0.001 | 0.001 | 0.000 | 0.004 | 0.003 | 0.021 | 90.7 | 3.04 |
| 6.8 | 0.002 | 0.393 | 0.014 | 0.004 | 0.000 | 0.000 | 0.001 | 0.002 | 0.001 | 0.000 | 0.000 | 0.003 | 0.006 | 0.029 | 84.8 | 2.7 |
| 7.0 | 0.003 | 0.570 | 0.020 | 0.006 | 0.001 | 0.000 | 0.002 | 0.003 | 0.001 | 0.000 | 0.000 | 0.007 | 0.006 | 0.032 | 91.3 | 2.87 |
| 7.2 | 0.004 | 0.576 | 0.020 | 0.006 | 0.001 | 0.000 | 0.002 | 0.004 | 0.003 | 0.000 | 0.000 | 0.011 | 0.004 | 0.027 | 88.1 | 2.82 |
| 7.4 | 0.004 | 0.487 | 0.017 | 0.005 | 0.001 | 0.000 | 0.001 | 0.003 | 0.003 | 0.000 | 0.000 | 0.010 | 0.003 | 0.017 | 69.9 | 2.3 |
| 7.6 | 0.002 | 0.275 | 0.010 | 0.003 | 0.000 | 0.000 | 0.000 | 0.002 | 0.002 | 0.000 | 0.000 | 0.005 | 0.001 | 0.008 | 47.1 | 1.7 |
| 7.8 | 0.000 | 0.060 | 0.002 | 0.001 | 0.001 | 0.001 | 0.000 | 0.001 | 0.010 | 0.000 | 0.000 | 0.001 | 0.000 | 0.001 | 37.9 | 1.8 |
| 8.0 | 0.000 | 0.004 | 0.000 | 0.000 | 0.007 | 0.003 | 0.001 | 0.002 | 0.027 | 0.001 | 0.000 | 0.000 | 0.000 | 0.000 | 51.2 | 2.9 |
| 8.2 | 0.000 | 0.001 | 0.000 | 0.000 | 0.027 | 0.004 | 0.003 | 0.004 | 0.037 | 0.002 | 0.000 | 0.000 | 0.000 | 0.000 | 73.4 | 4.26 |
| 8.4 | 0.000 | 0.001 | 0.000 | 0.000 | 0.037 | 0.004 | 0.004 | 0.005 | 0.033 | 0.002 | 0.000 | 0.000 | 0.000 | 0.000 | 82.5 | 4.77 |
| 8.6 | 0.000 | 0.001 | 0.000 | 0.000 | 0.019 | 0.002 | 0.004 | 0.003 | 0.024 | 0.001 | 0.000 | 0.000 | 0.000 | 0.001 | 81.5 | 4.67 |
| 8.8 | 0.002 | 0.002 | 0.000 | 0.000 | 0.014 | 0.002 | 0.007 | 0.004 | 0.042 | 0.001 | 0.000 | 0.001 | 0.000 | 0.002 | 95.8 | 5.08 |
| 9.0 | 0.027 | 0.010 | 0.000 | 0.000 | 0.019 | 0.002 | 0.009 | 0.005 | 0.049 | 0.002 | 0.000 | 0.001 | 0.000 | 0.002 | 139 | 6.08 |
| 9.2 | 0.158 | 0.052 | 0.001 | 0.000 | 0.014 | 0.002 | 0.007 | 0.004 | 0.037 | 0.001 | 0.000 | 0.000 | 0.000 | 0.001 | 206 | 7.37 |
| 9.4 | 0.283 | 0.093 | 0.002 | 0.000 | 0.024 | 0.003 | 0.011 | 0.004 | 0.046 | 0.001 | 0.000 | 0.001 | 0.000 | 0.001 | 262 | 8.54 |
| 9.6 | 0.251 | 0.083 | 0.002 | 0.000 | 0.023 | 0.003 | 0.010 | 0.004 | 0.045 | 0.001 | 0.000 | 0.001 | 0.001 | 0.001 | 252 | 8.29 |
| 9.8 | 0.131 | 0.043 | 0.001 | 0.000 | 0.022 | 0.002 | 0.007 | 0.003 | 0.037 | 0.001 | 0.000 | 0.000 | 0.001 | 0.001 | 179 | 6.29 |
| 10.0 | 0.024 | 0.008 | 0.000 | 0.000 | 0.019 | 0.002 | 0.003 | 0.002 | 0.015 | 0.000 | 0.000 | 0.000 | 0.000 | 0.001 | 92.6 | 3.63 |
| 10.2 | 0.001 | 0.000 | 0.000 | 0.000 | 0.005 | 0.000 | 0.001 | 0.000 | 0.002 | 0.000 | 0.000 | 0.000 | 0.000 | 0.000 | 36.9 | 1.68 |
| 10.4 | 0.000 | 0.000 | 0.000 | 0.000 | 0.002 | 0.000 | 0.000 | 0.000 | 0.002 | 0.000 | 0.000 | 0.000 | 0.000 | 0.000 | 23.5 | 1.32 |
| 10.6 | 0.000 | 0.000 | 0.000 | 0.000 | 0.011 | 0.001 | 0.002 | 0.001 | 0.018 | 0.001 | 0.000 | 0.000 | 0.000 | 0.000 | 39.1 | 2.34 |
| 10.8 | 0.000 | 0.000 | 0.000 | 0.000 | 0.022 | 0.002 | 0.004 | 0.003 | 0.034 | 0.001 | 0.000 | 0.000 | 0.000 | 0.000 | 58.8 | 3.51 |
| 11.0 | 0.000 | 0.000 | 0.000 | 0.000 | 0.022 | 0.002 | 0.006 | 0.002 | 0.022 | 0.001 | 0.000 | 0.000 | 0.000 | 0.000 | 68.2 | 4 |
| 11.2 | 0.000 | 0.000 | 0.000 | 0.000 | 0.039 | 0.002 | 0.011 | 0.001 | 0.006 | 0.001 | 0.000 | 0.000 | 0.000 | 0.001 | 70.8 | 4.07 |
| 11.4 | 0.000 | 0.000 | 0.000 | 0.000 | 0.042 | 0.002 | 0.011 | 0.001 | 0.004 | 0.001 | 0.000 | 0.001 | 0.001 | 0.001 | 64.4 | 3.66 |
| 11.6 | 0.000 | 0.000 | 0.000 | 0.000 | 0.024 | 0.002 | 0.004 | 0.001 | 0.004 | 0.000 | 0.000 | 0.000 | 0.000 | 0.000 | 46.8 | 2.65 |
| 11.8 | 0.000 | 0.000 | 0.000 | 0.000 | 0.014 | 0.001 | 0.001 | 0.000 | 0.002 | 0.000 | 0.000 | 0.000 | 0.000 | 0.000 | 30.3 | 1.71 |
| 12.0 | 0.000 | 0.000 | 0.000 | 0.000 | 0.009 | 0.001 | 0.002 | 0.000 | 0.001 | 0.000 | 0.000 | 0.000 | 0.000 | 0.000 | 25.4 | 1.44 |
| 12.2 | 0.000 | 0.000 | 0.000 | 0.000 | 0.020 | 0.002 | 0.006 | 0.000 | 0.001 | 0.000 | 0.000 | 0.000 | 0.000 | 0.000 | 30.9 | 1.75 |
| 12.4 | 0.000 | 0.000 | 0.000 | 0.000 | 0.016 | 0.001 | 0.006 | 0.000 | 0.001 | 0.000 | 0.000 | 0.000 | 0.000 | 0.000 | 44 | 2.5 |
| 12.6 | 0.000 | 0.000 | 0.000 | 0.000 | 0.016 | 0.001 | 0.021 | 0.000 | 0.001 | 0.000 | 0.000 | 0.000 | 0.000 | 0.001 | 76.7 | 4.4 |
| 12.8 | 0.000 | 0.000 | 0.000 | 0.000 | 0.019 | 0.002 | 0.077 | 0.000 | 0.001 | 0.000 | 0.000 | 0.000 | 0.001 | 0.003 | 135 | 7.79 |
| 13.0 | 0.001 | 0.000 | 0.000 | 0.000 | 0.018 | 0.002 | 0.130 | 0.001 | 0.002 | 0.001 | 0.000 | 0.000 | 0.002 | 0.004 | 199 | 11.5 |
| 13.2 | 0.002 | 0.000 | 0.000 | 0.000 | 0.024 | 0.002 | 0.155 | 0.001 | 0.003 | 0.002 | 0.000 | 0.001 | 0.002 | 0.004 | 245 | 14.1 |
| 13.4 | 0.003 | 0.000 | 0.000 | 0.000 | 0.026 | 0.002 | 0.177 | 0.002 | 0.005 | 0.002 | 0.001 | 0.001 | 0.003 | 0.004 | 255 | 14.7 |
| 13.6 | 0.003 | 0.000 | 0.000 | 0.000 | 0.020 | 0.002 | 0.136 | 0.001 | 0.006 | 0.002 | 0.000 | 0.001 | 0.002 | 0.003 | 222 | 12.8 |
| 13.8 | 0.002 | 0.000 | 0.000 | 0.000 | 0.011 | 0.001 | 0.090 | 0.001 | 0.004 | 0.001 | 0.000 | 0.001 | 0.001 | 0.002 | 178 | 10.3 |
| 14.0 | 0.003 | 0.000 | 0.000 | 0.000 | 0.011 | 0.001 | 0.092 | 0.001 | 0.004 | 0.001 | 0.000 | 0.001 | 0.001 | 0.002 | 156 | 8.99 |
| 14.2 | 0.003 | 0.000 | 0.000 | 0.000 | 0.016 | 0.001 | 0.093 | 0.001 | 0.004 | 0.001 | 0.000 | 0.001 | 0.001 | 0.001 | 143 | 8.27 |
| 14.4 | 0.001 | 0.000 | 0.000 | 0.000 | 0.016 | 0.001 | 0.065 | 0.001 | 0.004 | 0.001 | 0.000 | 0.000 | 0.001 | 0.001 | 123 | 7.12 |
| 14.6 | 0.001 | 0.000 | 0.000 | 0.000 | 0.017 | 0.001 | 0.051 | 0.001 | 0.006 | 0.001 | 0.000 | 0.000 | 0.000 | 0.000 | 101 | 5.82 |
| 14.8 | 0.001 | 0.000 | 0.000 | 0.000 | 0.015 | 0.001 | 0.037 | 0.001 | 0.006 | 0.001 | 0.000 | 0.000 | 0.000 | 0.000 | 82.2 | 4.66 |
| 15.0 | 0.005 | 0.000 | 0.000 | 0.000 | 0.011 | 0.001 | 0.026 | 0.000 | 0.004 | 0.000 | 0.000 | 0.000 | 0.001 | 0.001 | 73 | 3.76 |
| 15.2 | 0.032 | 0.000 | 0.000 | 0.000 | 0.008 | 0.000 | 0.018 | 0.000 | 0.002 | 0.000 | 0.000 | 0.001 | 0.004 | 0.006 | 74.3 | 3.15 |
| 15.4 | 0.058 | 0.000 | 0.000 | 0.000 | 0.002 | 0.000 | 0.006 | 0.000 | 0.001 | 0.000 | 0.000 | 0.001 | 0.005 | 0.011 | 78.5 | 2.69 |
| 15.6 | 0.060 | 0.000 | 0.000 | 0.000 | 0.000 | 0.000 | 0.002 | 0.000 | 0.000 | 0.000 | 0.000 | 0.001 | 0.004 | 0.012 | 84 | 2.48 |
| 15.8 | 0.080 | 0.000 | 0.000 | 0.000 | 0.000 | 0.000 | 0.001 | 0.000 | 0.000 | 0.000 | 0.000 | 0.003 | 0.007 | 0.013 | 94.1 | 2.67 |
| 16.0 | 0.098 | 0.000 | 0.000 | 0.000 | 0.000 | 0.000 | 0.002 | 0.000 | 0.000 | 0.000 | 0.000 | 0.005 | 0.009 | 0.015 | 96.9 | 2.78 |
| 16.2 | 0.066 | 0.000 | 0.000 | 0.000 | 0.000 | 0.000 | 0.002 | 0.000 | 0.000 | 0.000 | 0.000 | 0.005 | 0.006 | 0.009 | 82.1 | 2.44 |
| 16.4 | 0.048 | 0.000 | 0.000 | 0.000 | 0.000 | 0.000 | 0.002 | 0.000 | 0.000 | 0.000 | 0.000 | 0.005 | 0.005 | 0.005 | 59.6 | 1.84 |
| 16.6 | 0.030 | 0.000 | 0.000 | 0.000 | 0.000 | 0.000 | 0.001 | 0.000 | 0.000 | 0.000 | 0.000 | 0.004 | 0.003 | 0.003 | 39.9 | 1.27 |
| 16.8 | 0.018 | 0.000 | 0.000 | 0.000 | 0.000 | 0.000 | 0.000 | 0.000 | 0.000 | 0.000 | 0.000 | 0.003 | 0.002 | 0.001 | 27.4 | 0.897 |
| 17.0 | 0.017 | 0.000 | 0.000 | 0.000 | 0.000 | 0.000 | 0.000 | 0.000 | 0.000 | 0.000 | 0.000 | 0.003 | 0.002 | 0.001 | 23.5 | 0.788 |
| 17.2 | 0.022 | 0.000 | 0.000 | 0.000 | 0.000 | 0.000 | 0.001 | 0.000 | 0.000 | 0.000 | 0.000 | 0.005 | 0.002 | 0.001 | 23.3 | 0.797 |
| 17.4 | 0.021 | 0.000 | 0.000 | 0.000 | 0.000 | 0.000 | 0.001 | 0.000 | 0.000 | 0.000 | 0.000 | 0.005 | 0.002 | 0.001 | 19.5 | 0.672 |
| 17.6 | 0.007 | 0.000 | 0.000 | 0.000 | 0.000 | 0.000 | 0.000 | 0.000 | 0.000 | 0.000 | 0.000 | 0.001 | 0.001 | 0.000 | 10.9 | 0.38 |
| 17.8 | 0.000 | 0.000 | 0.000 | 0.000 | 0.000 | 0.000 | 0.000 | 0.000 | 0.000 | 0.000 | 0.000 | 0.000 | 0.000 | 0.000 | 3.73 | 0.129 |
| 24.2 | 0.002 | 0.001 | 0.000 | 0.000 | 0.000 | 0.000 | 0.000 | 0.000 | 0.000 | 0.000 | 0.000 | 0.000 | 0.000 | 0.000 | 26.6 | 0.467 |
| 24.4 | 0.054 | 0.022 | 0.003 | 0.001 | 0.000 | 0.000 | 0.000 | 0.000 | 0.000 | 0.000 | 0.000 | 0.000 | 0.000 | 0.000 | 97.8 | 1.72 |
| 24.6 | 0.294 | 0.121 | 0.014 | 0.003 | 0.000 | 0.000 | 0.000 | 0.000 | 0.000 | 0.000 | 0.000 | 0.000 | 0.000 | 0.000 | 215 | 3.78 |
| 24.8 | 0.537 | 0.221 | 0.026 | 0.006 | 0.000 | 0.000 | 0.000 | 0.000 | 0.000 | 0.000 | 0.000 | 0.000 | 0.000 | 0.000 | 287 | 5.03 |
| 25.0 | 0.343 | 0.141 | 0.017 | 0.004 | 0.000 | 0.000 | 0.000 | 0.000 | 0.000 | 0.000 | 0.000 | 0.000 | 0.000 | 0.000 | 232 | 4.06 |
| 25.2 | 0.072 | 0.030 | 0.003 | 0.001 | 0.000 | 0.000 | 0.000 | 0.000 | 0.000 | 0.000 | 0.000 | 0.000 | 0.000 | 0.000 | 113 | 1.98 |
| 25.4 | 0.004 | 0.002 | 0.000 | 0.000 | 0.000 | 0.000 | 0.000 | 0.000 | 0.000 | 0.000 | 0.000 | 0.000 | 0.000 | 0.000 | 32.8 | 0.576 |
| 29.0 | 0.000 | 0.000 | 0.000 | 0.000 | 0.000 | 0.000 | 0.000 | 0.000 | 0.000 | 0.000 | 0.008 | 0.000 | 0.000 | 0.000 | 307 | 4.24 |
| 29.2 | 0.000 | 0.000 | 0.000 | 0.000 | 0.000 | 0.000 | 0.000 | 0.000 | 0.000 | 0.000 | 0.134 | 0.000 | 0.000 | 0.000 | 1020 | 14.1 |
| 29.4 | 0.000 | 0.000 | 0.000 | 0.000 | 0.000 | 0.000 | 0.000 | 0.000 | 0.000 | 0.000 | 0.540 | 0.000 | 0.000 | 0.000 | 2140 | 29.5 |
| 29.6 | 0.000 | 0.000 | 0.000 | 0.000 | 0.000 | 0.000 | 0.000 | 0.000 | 0.000 | 0.000 | 0.901 | 0.000 | 0.000 | 0.000 | 2930 | 40.4 |
| 29.8 | 0.000 | 0.000 | 0.000 | 0.000 | 0.000 | 0.000 | 0.000 | 0.000 | 0.000 | 0.000 | 0.730 | 0.000 | 0.000 | 0.000 | 2900 | 40 |
| 30.0 | 0.000 | 0.000 | 0.000 | 0.000 | 0.000 | 0.000 | 0.000 | 0.000 | 0.000 | 0.000 | 0.374 | 0.000 | 0.000 | 0.000 | 2840 | 39.1 |
| 30.2 | 0.000 | 0.000 | 0.000 | 0.000 | 0.000 | 0.000 | 0.000 | 0.000 | 0.000 | 0.000 | 0.954 | 0.000 | 0.000 | 0.000 | 3260 | 45 |
| 30.4 | 0.000 | 0.000 | 0.000 | 0.000 | 0.000 | 0.000 | 0.000 | 0.000 | 0.000 | 0.000 | 1.018 | 0.000 | 0.000 | 0.000 | 3040 | 41.9 |
| 30.6 | 0.000 | 0.000 | 0.000 | 0.000 | 0.000 | 0.000 | 0.000 | 0.000 | 0.000 | 0.000 | 0.267 | 0.000 | 0.000 | 0.000 | 1740 | 24 |
| 30.8 | 0.000 | 0.000 | 0.000 | 0.000 | 0.000 | 0.000 | 0.000 | 0.000 | 0.000 | 0.000 | 0.015 | 0.000 | 0.000 | 0.000 | 576 | 7.93 |

The peaks at 1.5 keV are below. A peak's place in LAK is the energy that has the same share of the electrons above it.

| Phase | Binding energy (eV) | In LAK (eV) | Height (b/eV per atom) | Made of |
| --- | --- | --- | --- | --- |
| F1-1 | 2.5 ± 0.1 | 2.6 | 310 | Se p 45%, Ta d 23%, As p 12% |
| F1-1 | 5.9 ± 0.1 | 6.0 | 186 | Ta d 46%, Se p 15%, N s 12% |
| F1-1 | 9.5 ± 0.3 | 9.8 | 267 | N s 64%, Sb s 16%, As s 10% |
| F1-1 | 11.2 ± 0.1 | 11.3 | 70.8 | As s 58%, Se s 16%, Sb s 16% |
| F1-1 | 13.3 ± 0.1 | 13.4 | 256 | Se s 80%, As s 11% |
| F1-1 | 15.9 ± 0.5 | 16.4 | 97.5 | N s 63%, Ta d 21% |
| F1-1 | 24.8 ± 0.5 | 25.3 | 287 | N s 98% |
| F1-1 | 29.7 ± 0.3 | 30.0 | 3000 | Sb d 100% |
| F1-1 | 30.3 ± 0.3 | 30.6 | 3310 | Sb d 100% |

### Ta2N3, a competing phase

In r²SCAN, on a 12×5×5 mesh, the Fermi level is at 12.5821 eV. The settings and the last cycles are below, and then, as a sample of VASP's projections, those of the highest filled band at the first k-point. The atoms are 12 N, 8 Ta, in that order.

```
ENCUT = 500
ISMEAR = 0
SIGMA = 0.1
METAGGA = R2SCAN
LORBIT = 1
RWIGS = 0.85 1.45

       N       E                     dE             d eps       ncg     rms          rms(c)
DAV:   6    -0.543720965516E+03    0.27419E-04   -0.89247E-05 13472   0.605E-02    0.164E-02
DAV:   7    -0.543720967185E+03   -0.16695E-05   -0.11211E-05 10024   0.305E-02
   1 F= -.54372097E+03 E0= -.54370733E+03  d E =-.272681E-01

band    84 # energy   12.55060871 # occ.  1.34433316
ion      s     py     pz     px    dxy    dyz    dz2    dxz  x2-y2  fy3x2   fxyz   fyz2    fz3   fxz2   fzx2    fx3    tot
    1  0.002  0.000  0.022  0.003  0.000  0.000  0.000  0.000  0.000  0.000  0.000  0.000  0.000  0.000  0.000  0.000  0.027
    2  0.002  0.000  0.022  0.003  0.000  0.000  0.000  0.000  0.000  0.000  0.000  0.000  0.000  0.000  0.000  0.000  0.027
    3  0.002  0.000  0.022  0.003  0.000  0.000  0.000  0.000  0.000  0.000  0.000  0.000  0.000  0.000  0.000  0.000  0.027
    4  0.002  0.000  0.022  0.003  0.000  0.000  0.000  0.000  0.000  0.000  0.000  0.000  0.000  0.000  0.000  0.000  0.027
    5  0.001  0.000  0.016  0.009  0.000  0.000  0.000  0.000  0.002  0.000  0.000  0.000  0.000  0.000  0.000  0.000  0.028
    6  0.001  0.000  0.016  0.009  0.000  0.000  0.000  0.000  0.002  0.000  0.000  0.000  0.000  0.000  0.000  0.000  0.028
    7  0.001  0.000  0.016  0.009  0.000  0.000  0.000  0.000  0.002  0.000  0.000  0.000  0.000  0.000  0.000  0.000  0.028
    8  0.001  0.000  0.016  0.009  0.000  0.000  0.000  0.000  0.002  0.000  0.000  0.000  0.000  0.000  0.000  0.000  0.028
    9  0.000  0.000  0.002  0.000  0.000  0.000  0.000  0.000  0.000  0.000  0.000  0.000  0.000  0.000  0.000  0.000  0.002
   10  0.000  0.000  0.002  0.000  0.000  0.000  0.000  0.000  0.000  0.000  0.000  0.000  0.000  0.000  0.000  0.000  0.002
   11  0.000  0.000  0.002  0.000  0.000  0.000  0.000  0.000  0.000  0.000  0.000  0.000  0.000  0.000  0.000  0.000  0.002
   12  0.000  0.000  0.002  0.000  0.000  0.000  0.000  0.000  0.000  0.000  0.000  0.000  0.000  0.000  0.000  0.000  0.002
   13  0.003  0.000  0.000  0.002  0.000  0.000  0.051  0.030  0.010  0.000  0.000  0.000  0.000  0.000  0.001  0.001  0.098
   14  0.003  0.000  0.000  0.002  0.000  0.000  0.051  0.030  0.010  0.000  0.000  0.000  0.000  0.000  0.001  0.001  0.098
   15  0.003  0.000  0.000  0.002  0.000  0.000  0.051  0.030  0.010  0.000  0.000  0.000  0.000  0.000  0.001  0.001  0.098
   16  0.003  0.000  0.000  0.002  0.000  0.000  0.051  0.030  0.010  0.000  0.000  0.000  0.000  0.000  0.001  0.001  0.098
   17  0.001  0.000  0.001  0.000  0.000  0.000  0.000  0.004  0.025  0.000  0.000  0.000  0.000  0.001  0.000  0.006  0.038
   18  0.001  0.000  0.001  0.000  0.000  0.000  0.000  0.004  0.025  0.000  0.000  0.000  0.000  0.001  0.000  0.006  0.038
   19  0.001  0.000  0.001  0.000  0.000  0.000  0.000  0.004  0.025  0.000  0.000  0.000  0.000  0.001  0.000  0.006  0.038
   20  0.001  0.000  0.001  0.000  0.000  0.000  0.000  0.004  0.025  0.000  0.000  0.000  0.000  0.001  0.000  0.006  0.038
tot    0.026  0.000  0.166  0.056  0.000  0.000  0.205  0.137  0.144  0.000  0.000  0.000  0.002  0.003  0.005  0.030  0.775
```

In LAK, on a 12×5×5 mesh, the Fermi level is at 12.9346 eV. The settings and the last cycles are below, and then, as a sample of VASP's projections, those of the highest filled band at the first k-point. The atoms are 12 N, 8 Ta, in that order.

```
ENCUT = 500
ISMEAR = 0
SIGMA = 0.1
METAGGA = LAK
LORBIT = 1
RWIGS = 0.85 1.45

       N       E                     dE             d eps       ncg     rms          rms(c)
DAV:   7     0.237195655409E+03   -0.25782E-03   -0.48020E-04 17152   0.121E-01    0.516E-01
DAV:   8     0.237195649858E+03   -0.55518E-05   -0.12898E-04 14696   0.613E-02
   1 F= 0.23719565E+03 E0= 0.23720900E+03  d E =-.267058E-01

band    84 # energy   12.90565838 # occ.  1.31782272
ion      s     py     pz     px    dxy    dyz    dz2    dxz  x2-y2  fy3x2   fxyz   fyz2    fz3   fxz2   fzx2    fx3    tot
    1  0.002  0.000  0.022  0.002  0.000  0.000  0.000  0.000  0.000  0.000  0.000  0.000  0.000  0.000  0.000  0.000  0.026
    2  0.002  0.000  0.022  0.002  0.000  0.000  0.000  0.000  0.000  0.000  0.000  0.000  0.000  0.000  0.000  0.000  0.026
    3  0.002  0.000  0.022  0.002  0.000  0.000  0.000  0.000  0.000  0.000  0.000  0.000  0.000  0.000  0.000  0.000  0.026
    4  0.002  0.000  0.022  0.002  0.000  0.000  0.000  0.000  0.000  0.000  0.000  0.000  0.000  0.000  0.000  0.000  0.026
    5  0.001  0.000  0.016  0.009  0.000  0.000  0.000  0.000  0.002  0.000  0.000  0.000  0.000  0.000  0.000  0.000  0.027
    6  0.001  0.000  0.016  0.009  0.000  0.000  0.000  0.000  0.002  0.000  0.000  0.000  0.000  0.000  0.000  0.000  0.027
    7  0.001  0.000  0.016  0.009  0.000  0.000  0.000  0.000  0.002  0.000  0.000  0.000  0.000  0.000  0.000  0.000  0.027
    8  0.001  0.000  0.016  0.009  0.000  0.000  0.000  0.000  0.002  0.000  0.000  0.000  0.000  0.000  0.000  0.000  0.027
    9  0.000  0.000  0.002  0.000  0.000  0.000  0.000  0.000  0.000  0.000  0.000  0.000  0.000  0.000  0.000  0.000  0.002
   10  0.000  0.000  0.002  0.000  0.000  0.000  0.000  0.000  0.000  0.000  0.000  0.000  0.000  0.000  0.000  0.000  0.002
   11  0.000  0.000  0.002  0.000  0.000  0.000  0.000  0.000  0.000  0.000  0.000  0.000  0.000  0.000  0.000  0.000  0.002
   12  0.000  0.000  0.002  0.000  0.000  0.000  0.000  0.000  0.000  0.000  0.000  0.000  0.000  0.000  0.000  0.000  0.002
   13  0.003  0.000  0.000  0.002  0.000  0.000  0.050  0.030  0.010  0.000  0.000  0.000  0.000  0.000  0.001  0.001  0.098
   14  0.003  0.000  0.000  0.002  0.000  0.000  0.050  0.030  0.010  0.000  0.000  0.000  0.000  0.000  0.001  0.001  0.098
   15  0.003  0.000  0.000  0.002  0.000  0.000  0.050  0.030  0.010  0.000  0.000  0.000  0.000  0.000  0.001  0.001  0.098
   16  0.003  0.000  0.000  0.002  0.000  0.000  0.050  0.030  0.010  0.000  0.000  0.000  0.000  0.000  0.001  0.001  0.098
   17  0.001  0.000  0.001  0.000  0.000  0.000  0.000  0.004  0.025  0.000  0.000  0.000  0.000  0.001  0.000  0.006  0.039
   18  0.001  0.000  0.001  0.000  0.000  0.000  0.000  0.004  0.025  0.000  0.000  0.000  0.000  0.001  0.000  0.006  0.039
   19  0.001  0.000  0.001  0.000  0.000  0.000  0.000  0.004  0.025  0.000  0.000  0.000  0.000  0.001  0.000  0.006  0.039
   20  0.001  0.000  0.001  0.000  0.000  0.000  0.000  0.004  0.025  0.000  0.000  0.000  0.000  0.001  0.000  0.006  0.039
tot    0.023  0.000  0.163  0.054  0.000  0.000  0.203  0.136  0.148  0.000  0.000  0.000  0.002  0.003  0.006  0.031  0.770
```

The filled states of r²SCAN, per eV and atom, summed from VASP's projections with a Gaussian of standard deviation 0.15 eV, and the two spectra in barns per eV and atom, are below. Rows with next to no filled states are left out.

| Binding energy (eV) | N s | N p | Ta s | Ta p | Ta d | Ta f | At 1.5 keV | At 6 keV |
| --- | --- | --- | --- | --- | --- | --- | --- | --- |
| -0.4 | 0.000 | 0.000 | 0.000 | 0.000 | 0.001 | 0.000 | 14.5 | 0.461 |
| -0.2 | 0.000 | 0.006 | 0.000 | 0.001 | 0.015 | 0.001 | 47 | 1.49 |
| 0.0 | 0.001 | 0.025 | 0.001 | 0.002 | 0.062 | 0.003 | 95.5 | 3.02 |
| 0.2 | 0.001 | 0.040 | 0.002 | 0.003 | 0.093 | 0.005 | 129 | 4.08 |
| 0.4 | 0.001 | 0.036 | 0.001 | 0.002 | 0.079 | 0.005 | 130 | 4.09 |
| 0.6 | 0.001 | 0.033 | 0.001 | 0.002 | 0.065 | 0.004 | 111 | 3.48 |
| 0.8 | 0.001 | 0.031 | 0.001 | 0.001 | 0.051 | 0.003 | 86.8 | 2.72 |
| 1.0 | 0.001 | 0.026 | 0.001 | 0.001 | 0.033 | 0.003 | 64.6 | 2.03 |
| 1.2 | 0.001 | 0.031 | 0.001 | 0.002 | 0.025 | 0.003 | 50.6 | 1.62 |
| 1.4 | 0.001 | 0.045 | 0.001 | 0.003 | 0.022 | 0.004 | 47.1 | 1.56 |
| 1.6 | 0.001 | 0.065 | 0.001 | 0.004 | 0.022 | 0.005 | 55.3 | 1.9 |
| 1.8 | 0.002 | 0.105 | 0.002 | 0.007 | 0.032 | 0.007 | 76.8 | 2.68 |
| 2.0 | 0.002 | 0.169 | 0.003 | 0.012 | 0.052 | 0.012 | 105 | 3.69 |
| 2.2 | 0.002 | 0.194 | 0.004 | 0.015 | 0.060 | 0.013 | 127 | 4.53 |
| 2.4 | 0.002 | 0.189 | 0.004 | 0.016 | 0.060 | 0.013 | 149 | 5.34 |
| 2.6 | 0.002 | 0.230 | 0.005 | 0.021 | 0.081 | 0.015 | 182 | 6.52 |
| 2.8 | 0.003 | 0.286 | 0.006 | 0.026 | 0.110 | 0.019 | 216 | 7.7 |
| 3.0 | 0.003 | 0.286 | 0.005 | 0.026 | 0.112 | 0.019 | 234 | 8.29 |
| 3.2 | 0.004 | 0.271 | 0.005 | 0.025 | 0.111 | 0.018 | 243 | 8.56 |
| 3.4 | 0.004 | 0.277 | 0.006 | 0.025 | 0.123 | 0.018 | 256 | 8.99 |
| 3.6 | 0.005 | 0.289 | 0.007 | 0.029 | 0.134 | 0.018 | 267 | 9.41 |
| 3.8 | 0.004 | 0.269 | 0.007 | 0.029 | 0.129 | 0.015 | 267 | 9.41 |
| 4.0 | 0.004 | 0.232 | 0.007 | 0.024 | 0.120 | 0.013 | 263 | 9.27 |
| 4.2 | 0.004 | 0.244 | 0.008 | 0.024 | 0.133 | 0.014 | 269 | 9.4 |
| 4.4 | 0.004 | 0.247 | 0.008 | 0.025 | 0.141 | 0.014 | 272 | 9.48 |
| 4.6 | 0.004 | 0.218 | 0.007 | 0.023 | 0.130 | 0.012 | 266 | 9.26 |
| 4.8 | 0.004 | 0.197 | 0.006 | 0.020 | 0.124 | 0.010 | 269 | 9.32 |
| 5.0 | 0.004 | 0.222 | 0.008 | 0.023 | 0.145 | 0.010 | 291 | 10.1 |
| 5.2 | 0.005 | 0.254 | 0.010 | 0.028 | 0.166 | 0.011 | 319 | 11.2 |
| 5.4 | 0.005 | 0.254 | 0.012 | 0.028 | 0.166 | 0.011 | 337 | 11.9 |
| 5.6 | 0.007 | 0.262 | 0.016 | 0.029 | 0.171 | 0.011 | 343 | 12.2 |
| 5.8 | 0.007 | 0.260 | 0.017 | 0.030 | 0.170 | 0.011 | 335 | 12 |
| 6.0 | 0.006 | 0.224 | 0.015 | 0.028 | 0.147 | 0.008 | 312 | 11.2 |
| 6.2 | 0.006 | 0.202 | 0.013 | 0.027 | 0.135 | 0.007 | 288 | 10.4 |
| 6.4 | 0.006 | 0.195 | 0.013 | 0.026 | 0.131 | 0.006 | 269 | 9.77 |
| 6.6 | 0.006 | 0.171 | 0.013 | 0.024 | 0.112 | 0.005 | 252 | 9.25 |
| 6.8 | 0.006 | 0.169 | 0.014 | 0.024 | 0.109 | 0.005 | 246 | 9.12 |
| 7.0 | 0.007 | 0.185 | 0.018 | 0.027 | 0.120 | 0.005 | 244 | 9.1 |
| 7.2 | 0.006 | 0.167 | 0.019 | 0.023 | 0.109 | 0.004 | 224 | 8.46 |
| 7.4 | 0.004 | 0.121 | 0.018 | 0.015 | 0.077 | 0.003 | 199 | 7.59 |
| 7.6 | 0.005 | 0.123 | 0.023 | 0.014 | 0.076 | 0.003 | 198 | 7.71 |
| 7.8 | 0.007 | 0.169 | 0.037 | 0.017 | 0.105 | 0.005 | 219 | 8.64 |
| 8.0 | 0.007 | 0.174 | 0.043 | 0.016 | 0.107 | 0.004 | 223 | 8.87 |
| 8.2 | 0.005 | 0.136 | 0.039 | 0.011 | 0.083 | 0.003 | 192 | 7.73 |
| 8.4 | 0.003 | 0.101 | 0.032 | 0.007 | 0.062 | 0.002 | 141 | 5.76 |
| 8.6 | 0.002 | 0.056 | 0.019 | 0.003 | 0.034 | 0.001 | 85.7 | 3.52 |
| 8.8 | 0.000 | 0.016 | 0.006 | 0.001 | 0.010 | 0.000 | 39.1 | 1.62 |
| 9.0 | 0.000 | 0.002 | 0.001 | 0.000 | 0.001 | 0.000 | 12.3 | 0.512 |
| 14.8 | 0.004 | 0.000 | 0.000 | 0.000 | 0.000 | 0.000 | 38.1 | 0.954 |
| 15.0 | 0.065 | 0.000 | 0.000 | 0.005 | 0.008 | 0.002 | 127 | 3.19 |
| 15.2 | 0.272 | 0.001 | 0.002 | 0.019 | 0.034 | 0.008 | 266 | 6.67 |
| 15.4 | 0.418 | 0.002 | 0.004 | 0.029 | 0.057 | 0.011 | 374 | 9.4 |
| 15.6 | 0.381 | 0.002 | 0.005 | 0.025 | 0.055 | 0.010 | 398 | 10.1 |
| 15.8 | 0.309 | 0.001 | 0.005 | 0.027 | 0.040 | 0.007 | 384 | 10 |
| 16.0 | 0.362 | 0.002 | 0.009 | 0.035 | 0.045 | 0.008 | 377 | 10.1 |
| 16.2 | 0.334 | 0.002 | 0.012 | 0.031 | 0.043 | 0.007 | 359 | 9.77 |
| 16.4 | 0.265 | 0.002 | 0.013 | 0.022 | 0.036 | 0.005 | 324 | 8.88 |
| 16.6 | 0.267 | 0.003 | 0.016 | 0.020 | 0.040 | 0.004 | 283 | 7.86 |
| 16.8 | 0.202 | 0.002 | 0.016 | 0.016 | 0.026 | 0.003 | 227 | 6.45 |
| 17.0 | 0.125 | 0.002 | 0.015 | 0.012 | 0.010 | 0.002 | 164 | 4.87 |
| 17.2 | 0.098 | 0.001 | 0.015 | 0.009 | 0.005 | 0.001 | 118 | 3.69 |
| 17.4 | 0.079 | 0.001 | 0.014 | 0.007 | 0.003 | 0.001 | 90.8 | 2.93 |
| 17.6 | 0.062 | 0.001 | 0.013 | 0.005 | 0.002 | 0.000 | 72.1 | 2.38 |
| 17.8 | 0.051 | 0.001 | 0.012 | 0.004 | 0.001 | 0.000 | 58.3 | 1.95 |
| 18.0 | 0.043 | 0.000 | 0.010 | 0.003 | 0.001 | 0.000 | 47.6 | 1.61 |
| 18.2 | 0.034 | 0.000 | 0.009 | 0.002 | 0.001 | 0.000 | 38.4 | 1.31 |
| 18.4 | 0.028 | 0.000 | 0.008 | 0.001 | 0.000 | 0.000 | 30 | 1.03 |
| 18.6 | 0.020 | 0.000 | 0.006 | 0.001 | 0.000 | 0.000 | 21.9 | 0.753 |
| 18.8 | 0.012 | 0.000 | 0.004 | 0.000 | 0.000 | 0.000 | 13.6 | 0.47 |
| 19.0 | 0.004 | 0.000 | 0.001 | 0.000 | 0.000 | 0.000 | 6.57 | 0.227 |
| 19.2 | 0.000 | 0.000 | 0.000 | 0.000 | 0.000 | 0.000 | 2.2 | 0.0761 |

The peaks at 1.5 keV are below. A peak's place in LAK is the energy that has the same share of the electrons above it.

| Phase | Binding energy (eV) | In LAK (eV) | Height (b/eV per atom) | Made of |
| --- | --- | --- | --- | --- |
| Ta2N3 | 0.3 ± <0.1 | 0.3 | 134 | Ta d 95% |
| Ta2N3 | 5.6 ± 0.1 | 5.7 | 343 | Ta d 80%, Ta p 12% |
| Ta2N3 | 7.9 ± 0.1 | 8.0 | 225 | Ta d 71%, Ta s 15% |
| Ta2N3 | 15.6 ± 0.6 | 16.2 | 398 | N s 69%, Ta d 20% |

### N2, a competing phase

In r²SCAN, on a 5×5×5 mesh, the highest filled level is at -6.0293 eV. The settings and the last cycles are below, and then, as a sample of VASP's projections, those of the highest filled band at the first k-point. The atoms are 8 N, in that order.

```
ENCUT = 500
ISMEAR = 0
SIGMA = 0.03
METAGGA = R2SCAN
LORBIT = 1
RWIGS = 0.85

       N       E                     dE             d eps       ncg     rms          rms(c)
DAV:   7    -0.736222135995E+02    0.99594E-05   -0.74979E-07   592   0.958E-03    0.609E-04
DAV:   8    -0.736222066020E+02    0.69974E-05   -0.20660E-07   520   0.614E-03
   1 F= -.73622207E+02 E0= -.73622207E+02  d E =-.717538E-30

band    20 # energy   -6.06129502 # occ.  2.00000000
ion      s     py     pz     px    dxy    dyz    dz2    dxz  x2-y2    tot
    1  0.010  0.029  0.028  0.027  0.000  0.001  0.000  0.001  0.000  0.096
    2  0.010  0.029  0.029  0.027  0.000  0.001  0.000  0.001  0.000  0.097
    3  0.010  0.029  0.028  0.027  0.000  0.001  0.000  0.001  0.000  0.096
    4  0.010  0.029  0.028  0.027  0.000  0.001  0.000  0.001  0.000  0.096
    5  0.010  0.029  0.028  0.027  0.000  0.001  0.000  0.001  0.000  0.096
    6  0.010  0.029  0.029  0.027  0.000  0.001  0.000  0.001  0.000  0.097
    7  0.010  0.029  0.028  0.027  0.000  0.001  0.000  0.001  0.000  0.096
    8  0.010  0.029  0.028  0.027  0.000  0.001  0.000  0.001  0.000  0.096
tot    0.078  0.235  0.227  0.216  0.004  0.005  0.000  0.004  0.000  0.769
```

In LAK, on a 5×5×5 mesh, the highest filled level is at -6.1172 eV. The settings and the last cycles are below, and then, as a sample of VASP's projections, those of the highest filled band at the first k-point. The atoms are 8 N, in that order.

```
ENCUT = 500
ISMEAR = 0
SIGMA = 0.03
METAGGA = LAK
LORBIT = 1
RWIGS = 0.85

       N       E                     dE             d eps       ncg     rms          rms(c)
DAV:  12    -0.671897071280E+02    0.19062E-04   -0.24152E-07   472   0.553E-03    0.943E-04
DAV:  13    -0.671897083297E+02   -0.12017E-05   -0.43231E-08   472   0.342E-03
   1 F= -.67189708E+02 E0= -.67189708E+02  d E =-.823181E-16

band    20 # energy   -6.15223124 # occ.  2.00000000
ion      s     py     pz     px    dxy    dyz    dz2    dxz  x2-y2    tot
    1  0.010  0.027  0.029  0.028  0.001  0.000  0.000  0.001  0.000  0.096
    2  0.010  0.027  0.029  0.028  0.001  0.000  0.000  0.001  0.000  0.096
    3  0.010  0.027  0.029  0.028  0.001  0.000  0.000  0.001  0.000  0.096
    4  0.010  0.027  0.029  0.028  0.001  0.000  0.000  0.001  0.000  0.096
    5  0.010  0.027  0.029  0.028  0.001  0.000  0.000  0.001  0.000  0.096
    6  0.010  0.027  0.029  0.028  0.001  0.000  0.000  0.001  0.000  0.096
    7  0.010  0.027  0.029  0.028  0.001  0.000  0.000  0.001  0.000  0.096
    8  0.010  0.027  0.029  0.028  0.001  0.000  0.000  0.001  0.000  0.096
tot    0.076  0.217  0.235  0.228  0.004  0.004  0.000  0.005  0.000  0.769
```

The filled states of r²SCAN, per eV and atom, summed from VASP's projections with a Gaussian of standard deviation 0.15 eV, and the two spectra in barns per eV and atom, are below. Rows with next to no filled states are left out.

| Binding energy (eV) | N s | N p | N d | At 1.5 keV | At 6 keV |
| --- | --- | --- | --- | --- | --- |
| -0.4 | 0.001 | 0.010 | 0.000 | 15.9 | 0.212 |
| -0.2 | 0.025 | 0.230 | 0.005 | 51.8 | 0.688 |
| 0.0 | 0.113 | 1.058 | 0.021 | 97 | 1.28 |
| 0.2 | 0.127 | 1.257 | 0.027 | 107 | 1.41 |
| 0.4 | 0.054 | 0.586 | 0.013 | 73.8 | 0.959 |
| 0.6 | 0.014 | 0.184 | 0.005 | 34.8 | 0.437 |
| 0.8 | 0.004 | 0.067 | 0.002 | 18.2 | 0.179 |
| 1.0 | 0.002 | 0.259 | 0.010 | 27.4 | 0.171 |
| 1.2 | 0.005 | 1.304 | 0.052 | 53.5 | 0.312 |
| 1.4 | 0.013 | 1.951 | 0.076 | 75.8 | 0.469 |
| 1.6 | 0.024 | 1.818 | 0.069 | 76 | 0.505 |
| 1.8 | 0.016 | 1.100 | 0.041 | 53.1 | 0.371 |
| 2.0 | 0.003 | 0.209 | 0.008 | 24.2 | 0.172 |
| 2.2 | 0.000 | 0.009 | 0.000 | 6.69 | 0.0477 |
| 3.2 | 0.000 | 0.000 | 0.000 | 29 | 0.511 |
| 3.4 | 0.028 | 0.009 | 0.000 | 143 | 2.51 |
| 3.6 | 0.401 | 0.133 | 0.003 | 390 | 6.86 |
| 3.8 | 1.231 | 0.411 | 0.011 | 588 | 10.4 |
| 4.0 | 0.746 | 0.250 | 0.006 | 489 | 8.6 |
| 4.2 | 0.083 | 0.028 | 0.001 | 222 | 3.91 |
| 4.4 | 0.002 | 0.001 | 0.000 | 55.4 | 0.974 |
| 18.6 | 0.002 | 0.001 | 0.000 | 85.6 | 1.5 |
| 18.8 | 0.124 | 0.051 | 0.006 | 345 | 6.06 |
| 19.0 | 1.167 | 0.480 | 0.057 | 755 | 13.2 |
| 19.2 | 1.887 | 0.776 | 0.092 | 893 | 15.7 |
| 19.4 | 0.529 | 0.217 | 0.026 | 572 | 10 |
| 19.6 | 0.026 | 0.011 | 0.001 | 199 | 3.48 |

The peaks at 1.5 keV are below. A peak's place in LAK is the energy that has the same share of the electrons above it.

| Phase | Binding energy (eV) | In LAK (eV) | Height (b/eV per atom) | Made of |
| --- | --- | --- | --- | --- |
| N2 | 0.1 ± <0.1 | 0.1 | 109 | N s 65%, N p 35% |
| N2 | 1.5 ± <0.1 | 1.5 | 79.2 | N p 85%, N s 15% |
| N2 | 3.8 ± 0.2 | 4.0 | 588 | N s 98% |
| N2 | 19.2 ± 0.4 | 19.6 | 893 | N s 98% |

### Sb2Se3, a competing phase

In r²SCAN, on a 7×3×3 mesh, the highest filled level is at 3.2954 eV. The settings and the last cycles are below, and then, as a sample of VASP's projections, those of the highest filled band at the first k-point. The atoms are 12 Se, 8 Sb, in that order.

```
ENCUT = 500
ISMEAR = 0
SIGMA = 0.03
METAGGA = R2SCAN
LORBIT = 1
RWIGS = 1.2 1.39

       N       E                     dE             d eps       ncg     rms          rms(c)
DAV:   7    -0.383240223963E+03   -0.58058E-04   -0.81497E-04  5080   0.171E-01    0.791E-02
DAV:   8    -0.383240206609E+03    0.17354E-04   -0.30519E-05  2800   0.990E-02
   1 F= -.38324021E+03 E0= -.38324021E+03  d E =-.705699E-17

band    96 # energy    3.22315247 # occ.  2.00000000
ion      s     py     pz     px    dxy    dyz    dz2    dxz  x2-y2  fy3x2   fxyz   fyz2    fz3   fxz2   fzx2    fx3    tot
    1  0.000  0.000  0.022  0.017  0.000  0.000  0.000  0.000  0.000  0.000  0.000  0.000  0.000  0.000  0.000  0.000  0.040
    2  0.000  0.000  0.022  0.017  0.000  0.000  0.000  0.000  0.000  0.000  0.000  0.000  0.000  0.000  0.000  0.000  0.040
    3  0.000  0.000  0.022  0.017  0.000  0.000  0.000  0.000  0.000  0.000  0.000  0.000  0.000  0.000  0.000  0.000  0.040
    4  0.000  0.000  0.022  0.017  0.000  0.000  0.000  0.000  0.000  0.000  0.000  0.000  0.000  0.000  0.000  0.000  0.040
    5  0.000  0.000  0.004  0.000  0.000  0.000  0.000  0.000  0.000  0.000  0.000  0.000  0.000  0.000  0.000  0.000  0.005
    6  0.000  0.000  0.004  0.000  0.000  0.000  0.000  0.000  0.000  0.000  0.000  0.000  0.000  0.000  0.000  0.000  0.005
    7  0.000  0.000  0.004  0.000  0.000  0.000  0.000  0.000  0.000  0.000  0.000  0.000  0.000  0.000  0.000  0.000  0.005
    8  0.000  0.000  0.004  0.000  0.000  0.000  0.000  0.000  0.000  0.000  0.000  0.000  0.000  0.000  0.000  0.000  0.005
    9  0.000  0.000  0.060  0.001  0.000  0.000  0.000  0.000  0.000  0.000  0.000  0.000  0.000  0.000  0.000  0.000  0.062
   10  0.000  0.000  0.060  0.001  0.000  0.000  0.000  0.000  0.000  0.000  0.000  0.000  0.000  0.000  0.000  0.000  0.062
   11  0.000  0.000  0.060  0.001  0.000  0.000  0.000  0.000  0.000  0.000  0.000  0.000  0.000  0.000  0.000  0.000  0.062
   12  0.000  0.000  0.060  0.001  0.000  0.000  0.000  0.000  0.000  0.000  0.000  0.000  0.000  0.000  0.000  0.000  0.062
   13  0.015  0.000  0.001  0.000  0.000  0.000  0.000  0.000  0.000  0.000  0.000  0.000  0.000  0.000  0.000  0.000  0.017
   14  0.015  0.000  0.001  0.000  0.000  0.000  0.000  0.000  0.000  0.000  0.000  0.000  0.000  0.000  0.000  0.000  0.017
   15  0.015  0.000  0.001  0.000  0.000  0.000  0.000  0.000  0.000  0.000  0.000  0.000  0.000  0.000  0.000  0.000  0.017
   16  0.015  0.000  0.001  0.000  0.000  0.000  0.000  0.000  0.000  0.000  0.000  0.000  0.000  0.000  0.000  0.000  0.017
   17  0.022  0.000  0.001  0.002  0.000  0.000  0.000  0.000  0.001  0.000  0.000  0.000  0.000  0.000  0.000  0.000  0.027
   18  0.022  0.000  0.001  0.002  0.000  0.000  0.000  0.000  0.001  0.000  0.000  0.000  0.000  0.000  0.000  0.000  0.027
   19  0.022  0.000  0.001  0.002  0.000  0.000  0.000  0.000  0.001  0.000  0.000  0.000  0.000  0.000  0.000  0.000  0.027
   20  0.022  0.000  0.001  0.002  0.000  0.000  0.000  0.000  0.001  0.000  0.000  0.000  0.000  0.000  0.000  0.000  0.027
tot    0.148  0.000  0.355  0.084  0.000  0.000  0.003  0.001  0.008  0.000  0.000  0.000  0.001  0.002  0.001  0.002  0.605
```

In LAK, on a 7×3×3 mesh, the highest filled level is at 3.6171 eV. The settings and the last cycles are below, and then, as a sample of VASP's projections, those of the highest filled band at the first k-point. The atoms are 12 Se, 8 Sb, in that order.

```
ENCUT = 500
ISMEAR = 0
SIGMA = 0.03
METAGGA = LAK
LORBIT = 1
RWIGS = 1.2 1.39

       N       E                     dE             d eps       ncg     rms          rms(c)
DAV:   9     0.405274057036E+03   -0.23360E-03   -0.53032E-05  3000   0.952E-02    0.121E-02
DAV:  10     0.405274044419E+03   -0.12618E-04   -0.53309E-05  2984   0.131E-01
   1 F= 0.40527404E+03 E0= 0.40527404E+03  d E =-.288283E-11

band    96 # energy    3.57784257 # occ.  2.00000000
ion      s     py     pz     px    dxy    dyz    dz2    dxz  x2-y2  fy3x2   fxyz   fyz2    fz3   fxz2   fzx2    fx3    tot
    1  0.000  0.000  0.023  0.018  0.000  0.000  0.000  0.000  0.000  0.000  0.000  0.000  0.000  0.000  0.000  0.000  0.041
    2  0.000  0.000  0.023  0.018  0.000  0.000  0.000  0.000  0.000  0.000  0.000  0.000  0.000  0.000  0.000  0.000  0.041
    3  0.000  0.000  0.023  0.018  0.000  0.000  0.000  0.000  0.000  0.000  0.000  0.000  0.000  0.000  0.000  0.000  0.041
    4  0.000  0.000  0.023  0.018  0.000  0.000  0.000  0.000  0.000  0.000  0.000  0.000  0.000  0.000  0.000  0.000  0.041
    5  0.000  0.000  0.005  0.000  0.000  0.000  0.000  0.000  0.000  0.000  0.000  0.000  0.000  0.000  0.000  0.000  0.005
    6  0.000  0.000  0.005  0.000  0.000  0.000  0.000  0.000  0.000  0.000  0.000  0.000  0.000  0.000  0.000  0.000  0.005
    7  0.000  0.000  0.005  0.000  0.000  0.000  0.000  0.000  0.000  0.000  0.000  0.000  0.000  0.000  0.000  0.000  0.005
    8  0.000  0.000  0.005  0.000  0.000  0.000  0.000  0.000  0.000  0.000  0.000  0.000  0.000  0.000  0.000  0.000  0.005
    9  0.000  0.000  0.056  0.002  0.000  0.000  0.000  0.000  0.000  0.000  0.000  0.000  0.000  0.000  0.000  0.000  0.059
   10  0.000  0.000  0.056  0.002  0.000  0.000  0.000  0.000  0.000  0.000  0.000  0.000  0.000  0.000  0.000  0.000  0.059
   11  0.000  0.000  0.056  0.002  0.000  0.000  0.000  0.000  0.000  0.000  0.000  0.000  0.000  0.000  0.000  0.000  0.059
   12  0.000  0.000  0.056  0.002  0.000  0.000  0.000  0.000  0.000  0.000  0.000  0.000  0.000  0.000  0.000  0.000  0.059
   13  0.016  0.000  0.001  0.001  0.000  0.000  0.000  0.000  0.000  0.000  0.000  0.000  0.000  0.000  0.000  0.000  0.019
   14  0.016  0.000  0.001  0.001  0.000  0.000  0.000  0.000  0.000  0.000  0.000  0.000  0.000  0.000  0.000  0.000  0.019
   15  0.016  0.000  0.001  0.001  0.000  0.000  0.000  0.000  0.000  0.000  0.000  0.000  0.000  0.000  0.000  0.000  0.019
   16  0.016  0.000  0.001  0.001  0.000  0.000  0.000  0.000  0.000  0.000  0.000  0.000  0.000  0.000  0.000  0.000  0.019
   17  0.022  0.000  0.001  0.002  0.000  0.000  0.000  0.000  0.001  0.000  0.000  0.000  0.000  0.000  0.000  0.000  0.028
   18  0.022  0.000  0.001  0.002  0.000  0.000  0.000  0.000  0.001  0.000  0.000  0.000  0.000  0.000  0.000  0.000  0.028
   19  0.022  0.000  0.001  0.002  0.000  0.000  0.000  0.000  0.001  0.000  0.000  0.000  0.000  0.000  0.000  0.000  0.028
   20  0.022  0.000  0.001  0.002  0.000  0.000  0.000  0.000  0.001  0.000  0.000  0.000  0.000  0.000  0.000  0.000  0.028
tot    0.155  0.000  0.342  0.095  0.000  0.000  0.003  0.002  0.008  0.000  0.000  0.000  0.001  0.001  0.001  0.002  0.610
```

The filled states of r²SCAN, per eV and atom, summed from VASP's projections with a Gaussian of standard deviation 0.15 eV, and the two spectra in barns per eV and atom, are below. Rows with next to no filled states are left out.

| Binding energy (eV) | Se s | Se p | Sb s | Sb p | Sb d | At 1.5 keV | At 6 keV |
| --- | --- | --- | --- | --- | --- | --- | --- |
| -0.2 | 0.000 | 0.009 | 0.002 | 0.001 | 0.000 | 58.2 | 1.86 |
| 0.0 | 0.001 | 0.074 | 0.015 | 0.007 | 0.002 | 173 | 5.52 |
| 0.2 | 0.002 | 0.228 | 0.045 | 0.022 | 0.006 | 350 | 11.1 |
| 0.4 | 0.003 | 0.373 | 0.070 | 0.037 | 0.010 | 511 | 16 |
| 0.6 | 0.004 | 0.419 | 0.067 | 0.039 | 0.012 | 575 | 17.6 |
| 0.8 | 0.003 | 0.356 | 0.038 | 0.029 | 0.011 | 559 | 16.6 |
| 1.0 | 0.004 | 0.351 | 0.027 | 0.032 | 0.012 | 537 | 15.5 |
| 1.2 | 0.005 | 0.360 | 0.027 | 0.040 | 0.013 | 532 | 15.2 |
| 1.4 | 0.005 | 0.366 | 0.020 | 0.043 | 0.013 | 508 | 14.5 |
| 1.6 | 0.005 | 0.292 | 0.013 | 0.043 | 0.010 | 453 | 13.1 |
| 1.8 | 0.006 | 0.220 | 0.009 | 0.057 | 0.007 | 412 | 12.3 |
| 2.0 | 0.009 | 0.232 | 0.010 | 0.087 | 0.006 | 422 | 13.1 |
| 2.2 | 0.010 | 0.270 | 0.013 | 0.115 | 0.007 | 456 | 14.5 |
| 2.4 | 0.010 | 0.263 | 0.012 | 0.120 | 0.007 | 472 | 15.1 |
| 2.6 | 0.010 | 0.248 | 0.010 | 0.119 | 0.007 | 471 | 15.1 |
| 2.8 | 0.011 | 0.257 | 0.010 | 0.125 | 0.007 | 467 | 15.1 |
| 3.0 | 0.010 | 0.249 | 0.009 | 0.125 | 0.006 | 455 | 14.7 |
| 3.2 | 0.007 | 0.228 | 0.008 | 0.120 | 0.005 | 436 | 14.1 |
| 3.4 | 0.008 | 0.224 | 0.008 | 0.121 | 0.005 | 418 | 13.6 |
| 3.6 | 0.009 | 0.216 | 0.008 | 0.114 | 0.005 | 398 | 12.9 |
| 3.8 | 0.008 | 0.198 | 0.007 | 0.103 | 0.004 | 369 | 12 |
| 4.0 | 0.007 | 0.168 | 0.005 | 0.089 | 0.004 | 348 | 11.3 |
| 4.2 | 0.007 | 0.193 | 0.004 | 0.104 | 0.004 | 345 | 11.2 |
| 4.4 | 0.007 | 0.190 | 0.006 | 0.104 | 0.004 | 329 | 10.7 |
| 4.6 | 0.007 | 0.149 | 0.005 | 0.084 | 0.003 | 278 | 9.15 |
| 4.8 | 0.004 | 0.101 | 0.002 | 0.060 | 0.002 | 221 | 7.29 |
| 5.0 | 0.004 | 0.096 | 0.001 | 0.059 | 0.001 | 178 | 5.88 |
| 5.2 | 0.004 | 0.080 | 0.001 | 0.050 | 0.001 | 132 | 4.38 |
| 5.4 | 0.002 | 0.030 | 0.000 | 0.019 | 0.000 | 73 | 2.44 |
| 5.6 | 0.000 | 0.003 | 0.000 | 0.002 | 0.000 | 26.2 | 0.877 |
| 6.8 | 0.001 | 0.000 | 0.002 | 0.000 | 0.000 | 13.1 | 0.807 |
| 7.0 | 0.007 | 0.002 | 0.014 | 0.000 | 0.000 | 37.9 | 2.34 |
| 7.2 | 0.022 | 0.005 | 0.043 | 0.000 | 0.000 | 73.9 | 4.56 |
| 7.4 | 0.035 | 0.009 | 0.072 | 0.001 | 0.000 | 97.7 | 6.04 |
| 7.6 | 0.025 | 0.006 | 0.051 | 0.001 | 0.000 | 99.5 | 6.16 |
| 7.8 | 0.016 | 0.005 | 0.039 | 0.001 | 0.000 | 113 | 6.99 |
| 8.0 | 0.042 | 0.014 | 0.110 | 0.002 | 0.000 | 152 | 9.43 |
| 8.2 | 0.043 | 0.015 | 0.116 | 0.002 | 0.000 | 184 | 11.4 |
| 8.4 | 0.037 | 0.014 | 0.114 | 0.001 | 0.000 | 213 | 13.2 |
| 8.6 | 0.044 | 0.020 | 0.170 | 0.002 | 0.000 | 270 | 16.8 |
| 8.8 | 0.053 | 0.030 | 0.254 | 0.002 | 0.001 | 347 | 21.6 |
| 9.0 | 0.055 | 0.037 | 0.305 | 0.003 | 0.001 | 403 | 25.2 |
| 9.2 | 0.048 | 0.044 | 0.351 | 0.003 | 0.001 | 394 | 24.6 |
| 9.4 | 0.025 | 0.032 | 0.257 | 0.002 | 0.000 | 290 | 18.1 |
| 9.6 | 0.005 | 0.008 | 0.067 | 0.000 | 0.000 | 144 | 9.02 |
| 9.8 | 0.000 | 0.001 | 0.004 | 0.000 | 0.000 | 44.5 | 2.79 |
| 12.2 | 0.007 | 0.000 | 0.000 | 0.000 | 0.000 | 108 | 6.26 |
| 12.4 | 0.141 | 0.001 | 0.002 | 0.003 | 0.001 | 351 | 20.3 |
| 12.6 | 0.598 | 0.003 | 0.010 | 0.014 | 0.006 | 680 | 39.3 |
| 12.8 | 0.737 | 0.004 | 0.020 | 0.019 | 0.007 | 845 | 48.9 |
| 13.0 | 0.528 | 0.004 | 0.027 | 0.015 | 0.004 | 761 | 44.2 |
| 13.2 | 0.363 | 0.004 | 0.031 | 0.011 | 0.002 | 590 | 34.5 |
| 13.4 | 0.291 | 0.004 | 0.035 | 0.010 | 0.001 | 454 | 26.7 |
| 13.6 | 0.226 | 0.003 | 0.035 | 0.008 | 0.001 | 359 | 21.3 |
| 13.8 | 0.164 | 0.003 | 0.032 | 0.005 | 0.000 | 297 | 17.7 |
| 14.0 | 0.174 | 0.003 | 0.040 | 0.005 | 0.000 | 262 | 15.7 |
| 14.2 | 0.142 | 0.002 | 0.036 | 0.004 | 0.000 | 224 | 13.4 |
| 14.4 | 0.106 | 0.002 | 0.031 | 0.002 | 0.000 | 168 | 10.1 |
| 14.6 | 0.060 | 0.001 | 0.018 | 0.001 | 0.000 | 102 | 6.16 |
| 14.8 | 0.013 | 0.000 | 0.004 | 0.000 | 0.000 | 44.5 | 2.69 |
| 15.0 | 0.001 | 0.000 | 0.000 | 0.000 | 0.000 | 12.6 | 0.761 |
| 29.4 | 0.000 | 0.000 | 0.000 | 0.000 | 0.022 | 2890 | 39.8 |
| 29.6 | 0.000 | 0.000 | 0.000 | 0.000 | 0.905 | 10900 | 150 |
| 29.8 | 0.000 | 0.000 | 0.000 | 0.000 | 6.816 | 22500 | 310 |
| 30.0 | 0.001 | 0.000 | 0.000 | 0.000 | 9.479 | 25300 | 348 |
| 30.2 | 0.000 | 0.000 | 0.000 | 0.000 | 2.435 | 15500 | 214 |
| 30.4 | 0.000 | 0.000 | 0.000 | 0.000 | 0.115 | 5210 | 71.8 |
| 30.6 | 0.000 | 0.000 | 0.000 | 0.000 | 0.001 | 954 | 13.1 |

The peaks at 1.5 keV are below. A peak's place in LAK is the energy that has the same share of the electrons above it.

| Phase | Binding energy (eV) | In LAK (eV) | Height (b/eV per atom) | Made of |
| --- | --- | --- | --- | --- |
| Sb2Se3 | 0.6 ± <0.1 | 0.6 | 575 | Se p 75% |
| Sb2Se3 | 2.5 ± 0.1 | 2.6 | 472 | Se p 63%, Sb p 26% |
| Sb2Se3 | 9.1 ± 0.1 | 9.2 | 410 | Sb s 73%, Se s 15%, Se p 10% |
| Sb2Se3 | 12.8 ± 0.1 | 12.9 | 845 | Se s 93% |
| Sb2Se3 | 29.9 ± 0.3 | 30.2 | 25700 | Sb d 100% |

### As, a competing phase

In r²SCAN, on a 13×12×11 mesh, the Fermi level is at 3.7341 eV. The settings and the last cycles are below, and then, as a sample of VASP's projections, those of the highest filled band at the first k-point. The atoms are 2 As, in that order.

```
ENCUT = 500
ISMEAR = 0
SIGMA = 0.1
METAGGA = R2SCAN
LORBIT = 1
RWIGS = 1.19

       N       E                     dE             d eps       ncg     rms          rms(c)
DAV:   5    -0.294432196363E+02    0.20796E-04   -0.70928E-05 53376   0.186E-01    0.485E-03
DAV:   6    -0.294432188987E+02    0.73764E-06   -0.33794E-06 31398   0.293E-02
   1 F= -.29443219E+02 E0= -.29442837E+02  d E =-.764312E-03

band    15 # energy    1.41265199 # occ.  2.00000000
ion      s     py     pz     px    dxy    dyz    dz2    dxz  x2-y2    tot
    1  0.000  0.203  0.000  0.070  0.001  0.002  0.000  0.001  0.004  0.280
    2  0.000  0.203  0.000  0.070  0.001  0.002  0.000  0.001  0.004  0.280
tot    0.000  0.406  0.000  0.139  0.002  0.004  0.000  0.002  0.007  0.561
```

In LAK, on a 13×12×11 mesh, the Fermi level is at 4.2344 eV. The settings and the last cycles are below, and then, as a sample of VASP's projections, those of the highest filled band at the first k-point. The atoms are 2 As, in that order.

```
ENCUT = 500
ISMEAR = 0
SIGMA = 0.1
METAGGA = LAK
LORBIT = 1
RWIGS = 1.19

       N       E                     dE             d eps       ncg     rms          rms(c)
DAV:   6     0.263495380571E+02   -0.77717E-05   -0.18979E-05 49028   0.732E-02    0.355E-03
DAV:   7     0.263495390461E+02    0.98907E-06   -0.53095E-06 38656   0.261E-02
   1 F= 0.26349539E+02 E0= 0.26349851E+02  d E =-.624396E-03

band    15 # energy    1.67926834 # occ.  2.00000000
ion      s     py     pz     px    dxy    dyz    dz2    dxz  x2-y2    tot
    1  0.000  0.202  0.000  0.067  0.001  0.003  0.000  0.001  0.004  0.278
    2  0.000  0.202  0.000  0.067  0.001  0.003  0.000  0.001  0.004  0.278
tot    0.000  0.403  0.000  0.135  0.003  0.005  0.000  0.002  0.008  0.555
```

The filled states of r²SCAN, per eV and atom, summed from VASP's projections with a Gaussian of standard deviation 0.15 eV, and the two spectra in barns per eV and atom, are below. Rows with next to no filled states are left out.

| Binding energy (eV) | As s | As p | As d | At 1.5 keV | At 6 keV |
| --- | --- | --- | --- | --- | --- |
| -0.2 | 0.001 | 0.003 | 0.000 | 13.2 | 0.457 |
| 0.0 | 0.007 | 0.018 | 0.001 | 33.8 | 1.14 |
| 0.2 | 0.013 | 0.045 | 0.003 | 60.9 | 2 |
| 0.4 | 0.016 | 0.065 | 0.003 | 85 | 2.75 |
| 0.6 | 0.019 | 0.076 | 0.004 | 103 | 3.29 |
| 0.8 | 0.020 | 0.083 | 0.004 | 119 | 3.78 |
| 1.0 | 0.022 | 0.101 | 0.004 | 140 | 4.41 |
| 1.2 | 0.026 | 0.129 | 0.006 | 165 | 5.13 |
| 1.4 | 0.028 | 0.143 | 0.006 | 185 | 5.69 |
| 1.6 | 0.027 | 0.151 | 0.006 | 202 | 6.14 |
| 1.8 | 0.028 | 0.171 | 0.007 | 223 | 6.66 |
| 2.0 | 0.027 | 0.198 | 0.008 | 250 | 7.34 |
| 2.2 | 0.028 | 0.234 | 0.009 | 278 | 8.03 |
| 2.4 | 0.027 | 0.244 | 0.009 | 303 | 8.65 |
| 2.6 | 0.028 | 0.272 | 0.010 | 331 | 9.36 |
| 2.8 | 0.030 | 0.310 | 0.012 | 357 | 10 |
| 3.0 | 0.030 | 0.318 | 0.012 | 367 | 10.3 |
| 3.2 | 0.026 | 0.306 | 0.011 | 358 | 9.94 |
| 3.4 | 0.022 | 0.283 | 0.010 | 345 | 9.49 |
| 3.6 | 0.021 | 0.293 | 0.010 | 339 | 9.28 |
| 3.8 | 0.020 | 0.290 | 0.010 | 336 | 9.17 |
| 4.0 | 0.020 | 0.284 | 0.009 | 331 | 9.01 |
| 4.2 | 0.019 | 0.284 | 0.009 | 320 | 8.68 |
| 4.4 | 0.015 | 0.264 | 0.008 | 300 | 8.09 |
| 4.6 | 0.014 | 0.238 | 0.007 | 272 | 7.33 |
| 4.8 | 0.013 | 0.206 | 0.006 | 243 | 6.57 |
| 5.0 | 0.012 | 0.187 | 0.006 | 219 | 5.93 |
| 5.2 | 0.011 | 0.172 | 0.005 | 200 | 5.4 |
| 5.4 | 0.010 | 0.155 | 0.004 | 184 | 4.98 |
| 5.6 | 0.010 | 0.149 | 0.004 | 174 | 4.7 |
| 5.8 | 0.009 | 0.141 | 0.003 | 170 | 4.61 |
| 6.0 | 0.010 | 0.149 | 0.003 | 173 | 4.74 |
| 6.2 | 0.014 | 0.158 | 0.003 | 169 | 4.78 |
| 6.4 | 0.020 | 0.128 | 0.002 | 140 | 4.17 |
| 6.6 | 0.017 | 0.054 | 0.001 | 89.6 | 2.9 |
| 6.8 | 0.012 | 0.008 | 0.000 | 47.9 | 1.87 |
| 7.0 | 0.020 | 0.002 | 0.000 | 33.5 | 1.68 |
| 7.2 | 0.030 | 0.003 | 0.000 | 34.1 | 1.86 |
| 7.4 | 0.024 | 0.003 | 0.000 | 35.8 | 1.98 |
| 7.6 | 0.025 | 0.003 | 0.000 | 41.4 | 2.28 |
| 7.8 | 0.041 | 0.005 | 0.000 | 52.8 | 2.91 |
| 8.0 | 0.051 | 0.006 | 0.000 | 62.3 | 3.43 |
| 8.2 | 0.047 | 0.006 | 0.000 | 66.4 | 3.65 |
| 8.4 | 0.045 | 0.006 | 0.000 | 74 | 4.07 |
| 8.6 | 0.068 | 0.008 | 0.001 | 91 | 5 |
| 8.8 | 0.087 | 0.011 | 0.001 | 107 | 5.91 |
| 9.0 | 0.083 | 0.010 | 0.001 | 117 | 6.45 |
| 9.2 | 0.087 | 0.010 | 0.001 | 132 | 7.25 |
| 9.4 | 0.117 | 0.014 | 0.002 | 159 | 8.74 |
| 9.6 | 0.145 | 0.017 | 0.002 | 190 | 10.5 |
| 9.8 | 0.153 | 0.018 | 0.002 | 224 | 12.4 |
| 10.0 | 0.194 | 0.022 | 0.003 | 272 | 15.1 |
| 10.2 | 0.261 | 0.029 | 0.004 | 318 | 17.6 |
| 10.4 | 0.261 | 0.029 | 0.004 | 325 | 18 |
| 10.6 | 0.212 | 0.024 | 0.003 | 297 | 16.4 |
| 10.8 | 0.188 | 0.022 | 0.003 | 264 | 14.6 |
| 11.0 | 0.179 | 0.021 | 0.002 | 242 | 13.3 |
| 11.2 | 0.165 | 0.019 | 0.002 | 219 | 12.1 |
| 11.4 | 0.146 | 0.017 | 0.002 | 185 | 10.2 |
| 11.6 | 0.103 | 0.012 | 0.001 | 134 | 7.41 |
| 11.8 | 0.044 | 0.005 | 0.001 | 85.6 | 4.74 |
| 12.0 | 0.032 | 0.003 | 0.000 | 68.9 | 3.84 |
| 12.2 | 0.061 | 0.005 | 0.001 | 93.8 | 5.26 |
| 12.4 | 0.104 | 0.008 | 0.001 | 151 | 8.46 |
| 12.6 | 0.168 | 0.013 | 0.002 | 227 | 12.8 |
| 12.8 | 0.257 | 0.019 | 0.003 | 296 | 16.7 |
| 13.0 | 0.267 | 0.020 | 0.003 | 319 | 18 |
| 13.2 | 0.225 | 0.017 | 0.002 | 300 | 16.9 |
| 13.4 | 0.201 | 0.015 | 0.002 | 270 | 15.2 |
| 13.6 | 0.189 | 0.014 | 0.001 | 248 | 14 |
| 13.8 | 0.172 | 0.012 | 0.001 | 233 | 13.1 |
| 14.0 | 0.172 | 0.011 | 0.001 | 223 | 12.6 |
| 14.2 | 0.169 | 0.011 | 0.001 | 213 | 12 |
| 14.4 | 0.152 | 0.009 | 0.001 | 196 | 11.1 |
| 14.6 | 0.136 | 0.007 | 0.000 | 173 | 9.85 |
| 14.8 | 0.115 | 0.005 | 0.000 | 149 | 8.46 |
| 15.0 | 0.096 | 0.004 | 0.000 | 125 | 7.11 |
| 15.2 | 0.082 | 0.003 | 0.000 | 102 | 5.84 |
| 15.4 | 0.063 | 0.002 | 0.000 | 78.2 | 4.49 |
| 15.6 | 0.042 | 0.001 | 0.000 | 51.9 | 2.98 |
| 15.8 | 0.016 | 0.000 | 0.000 | 26.8 | 1.55 |
| 16.0 | 0.002 | 0.000 | 0.000 | 9.72 | 0.561 |

The peaks at 1.5 keV are below. A peak's place in LAK is the energy that has the same share of the electrons above it.

| Phase | Binding energy (eV) | In LAK (eV) | Height (b/eV per atom) | Made of |
| --- | --- | --- | --- | --- |
| As | 3.0 ± 0.2 | 3.2 | 367 | As p 90% |
| As | 10.3 ± 0.1 | 10.4 | 327 | As s 91% |
| As | 13.0 ± 0.2 | 13.2 | 319 | As s 94% |

### As2Se3, a competing phase

In r²SCAN, on a 6×3×3 mesh, the highest filled level is at 1.8557 eV. The settings and the last cycles are below, and then, as a sample of VASP's projections, those of the highest filled band at the first k-point. The atoms are 8 As, 12 Se, in that order.

```
ENCUT = 500
ISMEAR = 0
SIGMA = 0.03
METAGGA = R2SCAN
LORBIT = 1
RWIGS = 1.19 1.2

       N       E                     dE             d eps       ncg     rms          rms(c)
DAV:   6    -0.292406071357E+03    0.13764E-04   -0.25054E-04  6288   0.111E-01    0.215E-02
DAV:   7    -0.292406052520E+03    0.18836E-04   -0.28457E-05  3112   0.367E-02
   1 F= -.29240605E+03 E0= -.29240605E+03  d E =-.115547E-21

band    96 # energy    1.63151663 # occ.  2.00000000
ion      s     py     pz     px    dxy    dyz    dz2    dxz  x2-y2    tot
    1  0.000  0.005  0.000  0.000  0.000  0.000  0.000  0.000  0.000  0.006
    2  0.000  0.005  0.000  0.000  0.000  0.000  0.000  0.000  0.000  0.006
    3  0.000  0.005  0.000  0.000  0.000  0.000  0.000  0.000  0.000  0.006
    4  0.000  0.005  0.000  0.000  0.000  0.000  0.000  0.000  0.000  0.006
    5  0.004  0.014  0.007  0.002  0.000  0.000  0.000  0.000  0.000  0.028
    6  0.004  0.014  0.007  0.002  0.000  0.000  0.000  0.000  0.000  0.028
    7  0.004  0.014  0.007  0.002  0.000  0.000  0.000  0.000  0.000  0.028
    8  0.004  0.014  0.007  0.002  0.000  0.000  0.000  0.000  0.000  0.028
    9  0.002  0.023  0.000  0.000  0.000  0.000  0.000  0.000  0.000  0.026
   10  0.002  0.023  0.000  0.000  0.000  0.000  0.000  0.000  0.000  0.026
   11  0.002  0.023  0.000  0.000  0.000  0.000  0.000  0.000  0.000  0.026
   12  0.002  0.023  0.000  0.000  0.000  0.000  0.000  0.000  0.000  0.026
   13  0.000  0.006  0.000  0.000  0.000  0.000  0.000  0.000  0.000  0.007
   14  0.000  0.006  0.000  0.000  0.000  0.000  0.000  0.000  0.000  0.007
   15  0.000  0.006  0.000  0.000  0.000  0.000  0.000  0.000  0.000  0.007
   16  0.000  0.006  0.000  0.000  0.000  0.000  0.000  0.000  0.000  0.007
   17  0.000  0.064  0.001  0.012  0.000  0.000  0.000  0.000  0.000  0.077
   18  0.000  0.064  0.001  0.012  0.000  0.000  0.000  0.000  0.000  0.077
   19  0.000  0.064  0.001  0.012  0.000  0.000  0.000  0.000  0.000  0.077
   20  0.000  0.064  0.001  0.012  0.000  0.000  0.000  0.000  0.000  0.077
tot    0.026  0.449  0.031  0.060  0.002  0.002  0.002  0.002  0.001  0.575
```

In LAK, on a 6×3×3 mesh, the highest filled level is at 2.0412 eV. The settings and the last cycles are below, and then, as a sample of VASP's projections, those of the highest filled band at the first k-point. The atoms are 8 As, 12 Se, in that order.

```
ENCUT = 500
ISMEAR = 0
SIGMA = 0.03
METAGGA = LAK
LORBIT = 1
RWIGS = 1.19 1.2

       N       E                     dE             d eps       ncg     rms          rms(c)
DAV:   7     0.282177888761E+03    0.76887E-04   -0.12779E-04  4176   0.471E-02    0.795E-03
DAV:   8     0.282177898151E+03    0.93904E-05   -0.21203E-05  3128   0.242E-02
   1 F= 0.28217790E+03 E0= 0.28217790E+03  d E =-.228970E-25

band    96 # energy    1.81773173 # occ.  2.00000000
ion      s     py     pz     px    dxy    dyz    dz2    dxz  x2-y2    tot
    1  0.000  0.005  0.000  0.000  0.000  0.000  0.000  0.000  0.000  0.006
    2  0.000  0.005  0.000  0.000  0.000  0.000  0.000  0.000  0.000  0.006
    3  0.000  0.005  0.000  0.000  0.000  0.000  0.000  0.000  0.000  0.006
    4  0.000  0.005  0.000  0.000  0.000  0.000  0.000  0.000  0.000  0.006
    5  0.005  0.015  0.006  0.003  0.000  0.000  0.000  0.000  0.000  0.029
    6  0.005  0.015  0.006  0.003  0.000  0.000  0.000  0.000  0.000  0.029
    7  0.005  0.015  0.006  0.003  0.000  0.000  0.000  0.000  0.000  0.029
    8  0.005  0.015  0.006  0.003  0.000  0.000  0.000  0.000  0.000  0.029
    9  0.002  0.024  0.000  0.000  0.000  0.000  0.000  0.000  0.000  0.027
   10  0.002  0.024  0.000  0.000  0.000  0.000  0.000  0.000  0.000  0.027
   11  0.002  0.024  0.000  0.000  0.000  0.000  0.000  0.000  0.000  0.027
   12  0.002  0.024  0.000  0.000  0.000  0.000  0.000  0.000  0.000  0.027
   13  0.000  0.006  0.000  0.000  0.000  0.000  0.000  0.000  0.000  0.007
   14  0.000  0.006  0.000  0.000  0.000  0.000  0.000  0.000  0.000  0.007
   15  0.000  0.006  0.000  0.000  0.000  0.000  0.000  0.000  0.000  0.007
   16  0.000  0.006  0.000  0.000  0.000  0.000  0.000  0.000  0.000  0.007
   17  0.000  0.062  0.001  0.011  0.000  0.000  0.000  0.000  0.000  0.074
   18  0.000  0.062  0.001  0.011  0.000  0.000  0.000  0.000  0.000  0.074
   19  0.000  0.062  0.001  0.011  0.000  0.000  0.000  0.000  0.000  0.074
   20  0.000  0.062  0.001  0.011  0.000  0.000  0.000  0.000  0.000  0.074
tot    0.029  0.450  0.030  0.058  0.002  0.002  0.002  0.002  0.001  0.575
```

The filled states of r²SCAN, per eV and atom, summed from VASP's projections with a Gaussian of standard deviation 0.15 eV, and the two spectra in barns per eV and atom, are below. Rows with next to no filled states are left out.

| Binding energy (eV) | As s | As p | As d | Se s | Se p | Se d | At 1.5 keV | At 6 keV |
| --- | --- | --- | --- | --- | --- | --- | --- | --- |
| -0.2 | 0.000 | 0.001 | 0.000 | 0.000 | 0.005 | 0.000 | 37.7 | 1.05 |
| 0.0 | 0.003 | 0.006 | 0.001 | 0.001 | 0.047 | 0.000 | 127 | 3.53 |
| 0.2 | 0.011 | 0.027 | 0.003 | 0.002 | 0.194 | 0.001 | 293 | 8.08 |
| 0.4 | 0.019 | 0.053 | 0.006 | 0.004 | 0.386 | 0.002 | 482 | 13.3 |
| 0.6 | 0.021 | 0.061 | 0.008 | 0.005 | 0.493 | 0.003 | 612 | 16.8 |
| 0.8 | 0.022 | 0.064 | 0.010 | 0.006 | 0.523 | 0.004 | 638 | 17.5 |
| 1.0 | 0.021 | 0.057 | 0.008 | 0.006 | 0.420 | 0.003 | 575 | 15.9 |
| 1.2 | 0.018 | 0.054 | 0.006 | 0.006 | 0.326 | 0.003 | 481 | 13.4 |
| 1.4 | 0.017 | 0.057 | 0.005 | 0.006 | 0.252 | 0.002 | 410 | 11.5 |
| 1.6 | 0.018 | 0.076 | 0.004 | 0.006 | 0.210 | 0.002 | 384 | 10.9 |
| 1.8 | 0.020 | 0.101 | 0.004 | 0.008 | 0.229 | 0.003 | 387 | 11 |
| 2.0 | 0.018 | 0.102 | 0.004 | 0.008 | 0.213 | 0.003 | 386 | 11 |
| 2.2 | 0.017 | 0.100 | 0.004 | 0.008 | 0.201 | 0.003 | 375 | 10.6 |
| 2.4 | 0.015 | 0.100 | 0.004 | 0.008 | 0.200 | 0.003 | 362 | 10.2 |
| 2.6 | 0.013 | 0.097 | 0.004 | 0.008 | 0.189 | 0.003 | 343 | 9.64 |
| 2.8 | 0.010 | 0.086 | 0.004 | 0.008 | 0.166 | 0.003 | 323 | 9.04 |
| 3.0 | 0.007 | 0.088 | 0.004 | 0.009 | 0.174 | 0.003 | 314 | 8.71 |
| 3.2 | 0.005 | 0.087 | 0.004 | 0.009 | 0.165 | 0.003 | 317 | 8.75 |
| 3.4 | 0.005 | 0.097 | 0.004 | 0.011 | 0.173 | 0.004 | 335 | 9.27 |
| 3.6 | 0.006 | 0.111 | 0.004 | 0.014 | 0.197 | 0.004 | 365 | 10.1 |
| 3.8 | 0.005 | 0.115 | 0.004 | 0.016 | 0.202 | 0.004 | 396 | 11.1 |
| 4.0 | 0.007 | 0.135 | 0.005 | 0.019 | 0.232 | 0.005 | 419 | 11.7 |
| 4.2 | 0.008 | 0.131 | 0.004 | 0.017 | 0.222 | 0.005 | 416 | 11.6 |
| 4.4 | 0.007 | 0.122 | 0.004 | 0.013 | 0.205 | 0.004 | 386 | 10.7 |
| 4.6 | 0.005 | 0.103 | 0.003 | 0.009 | 0.173 | 0.003 | 350 | 9.61 |
| 4.8 | 0.005 | 0.101 | 0.003 | 0.007 | 0.165 | 0.003 | 328 | 8.93 |
| 5.0 | 0.004 | 0.115 | 0.003 | 0.008 | 0.183 | 0.003 | 299 | 8.1 |
| 5.2 | 0.003 | 0.083 | 0.002 | 0.006 | 0.130 | 0.002 | 220 | 5.94 |
| 5.4 | 0.001 | 0.022 | 0.000 | 0.002 | 0.035 | 0.001 | 111 | 3.01 |
| 5.6 | 0.000 | 0.002 | 0.000 | 0.000 | 0.004 | 0.000 | 35.9 | 0.972 |
| 8.0 | 0.002 | 0.000 | 0.000 | 0.002 | 0.000 | 0.000 | 27.6 | 1.56 |
| 8.2 | 0.022 | 0.000 | 0.000 | 0.018 | 0.003 | 0.000 | 84.4 | 4.75 |
| 8.4 | 0.072 | 0.002 | 0.000 | 0.057 | 0.010 | 0.000 | 170 | 9.57 |
| 8.6 | 0.119 | 0.003 | 0.000 | 0.091 | 0.017 | 0.001 | 240 | 13.5 |
| 8.8 | 0.113 | 0.003 | 0.000 | 0.083 | 0.017 | 0.001 | 260 | 14.6 |
| 9.0 | 0.098 | 0.003 | 0.000 | 0.070 | 0.015 | 0.001 | 251 | 14 |
| 9.2 | 0.109 | 0.004 | 0.000 | 0.075 | 0.017 | 0.001 | 236 | 13.1 |
| 9.4 | 0.088 | 0.003 | 0.000 | 0.059 | 0.013 | 0.001 | 216 | 12.1 |
| 9.6 | 0.075 | 0.003 | 0.000 | 0.049 | 0.011 | 0.001 | 219 | 12.2 |
| 9.8 | 0.114 | 0.004 | 0.001 | 0.067 | 0.017 | 0.002 | 266 | 14.8 |
| 10.0 | 0.176 | 0.006 | 0.001 | 0.094 | 0.026 | 0.003 | 311 | 17.3 |
| 10.2 | 0.156 | 0.005 | 0.001 | 0.079 | 0.023 | 0.003 | 294 | 16.3 |
| 10.4 | 0.099 | 0.003 | 0.000 | 0.041 | 0.014 | 0.002 | 236 | 13 |
| 10.6 | 0.103 | 0.003 | 0.000 | 0.032 | 0.015 | 0.002 | 191 | 10.5 |
| 10.8 | 0.098 | 0.002 | 0.000 | 0.025 | 0.014 | 0.002 | 154 | 8.47 |
| 11.0 | 0.062 | 0.001 | 0.000 | 0.010 | 0.009 | 0.001 | 107 | 5.89 |
| 11.2 | 0.036 | 0.001 | 0.000 | 0.002 | 0.005 | 0.001 | 60.5 | 3.3 |
| 11.4 | 0.011 | 0.000 | 0.000 | 0.000 | 0.002 | 0.000 | 26.3 | 1.43 |
| 11.6 | 0.001 | 0.000 | 0.000 | 0.000 | 0.000 | 0.000 | 8 | 0.435 |
| 12.4 | 0.000 | 0.000 | 0.000 | 0.006 | 0.000 | 0.000 | 90.7 | 5.25 |
| 12.6 | 0.001 | 0.005 | 0.001 | 0.118 | 0.001 | 0.000 | 292 | 16.9 |
| 12.8 | 0.005 | 0.023 | 0.005 | 0.516 | 0.005 | 0.000 | 548 | 31.7 |
| 13.0 | 0.011 | 0.026 | 0.005 | 0.590 | 0.005 | 0.000 | 623 | 36.1 |
| 13.2 | 0.019 | 0.012 | 0.002 | 0.276 | 0.004 | 0.000 | 481 | 27.8 |
| 13.4 | 0.027 | 0.007 | 0.001 | 0.159 | 0.004 | 0.000 | 334 | 19.3 |
| 13.6 | 0.036 | 0.006 | 0.001 | 0.139 | 0.004 | 0.000 | 298 | 17.1 |
| 13.8 | 0.065 | 0.009 | 0.001 | 0.209 | 0.008 | 0.001 | 322 | 18.5 |
| 14.0 | 0.065 | 0.008 | 0.001 | 0.195 | 0.007 | 0.001 | 313 | 18 |
| 14.2 | 0.044 | 0.004 | 0.000 | 0.113 | 0.005 | 0.000 | 270 | 15.5 |
| 14.4 | 0.053 | 0.004 | 0.000 | 0.122 | 0.005 | 0.000 | 259 | 14.9 |
| 14.6 | 0.066 | 0.005 | 0.000 | 0.147 | 0.006 | 0.000 | 286 | 16.5 |
| 14.8 | 0.078 | 0.006 | 0.000 | 0.168 | 0.007 | 0.000 | 310 | 17.9 |
| 15.0 | 0.079 | 0.005 | 0.000 | 0.165 | 0.007 | 0.000 | 296 | 17.1 |
| 15.2 | 0.062 | 0.004 | 0.000 | 0.124 | 0.005 | 0.000 | 232 | 13.4 |
| 15.4 | 0.033 | 0.002 | 0.000 | 0.065 | 0.002 | 0.000 | 141 | 8.13 |
| 15.6 | 0.008 | 0.000 | 0.000 | 0.015 | 0.001 | 0.000 | 61 | 3.53 |
| 15.8 | 0.001 | 0.000 | 0.000 | 0.001 | 0.000 | 0.000 | 17.5 | 1.01 |

The peaks at 1.5 keV are below. A peak's place in LAK is the energy that has the same share of the electrons above it.

| Phase | Binding energy (eV) | In LAK (eV) | Height (b/eV per atom) | Made of |
| --- | --- | --- | --- | --- |
| As2Se3 | 0.7 ± <0.1 | 0.7 | 638 | Se p 85%, As p 10% |
| As2Se3 | 4.1 ± 0.1 | 4.0 | 422 | Se p 60%, As p 33% |
| As2Se3 | 8.8 ± 0.2 | 8.6 | 260 | As s 51%, Se s 41% |
| As2Se3 | 10.1 ± 0.1 | 10.0 | 312 | As s 58%, Se s 32% |
| As2Se3 | 13.0 ± <0.1 | 13.0 | 623 | Se s 93% |
| As2Se3 | 14.8 ± <0.1 | 14.8 | 310 | Se s 67%, As s 29% |

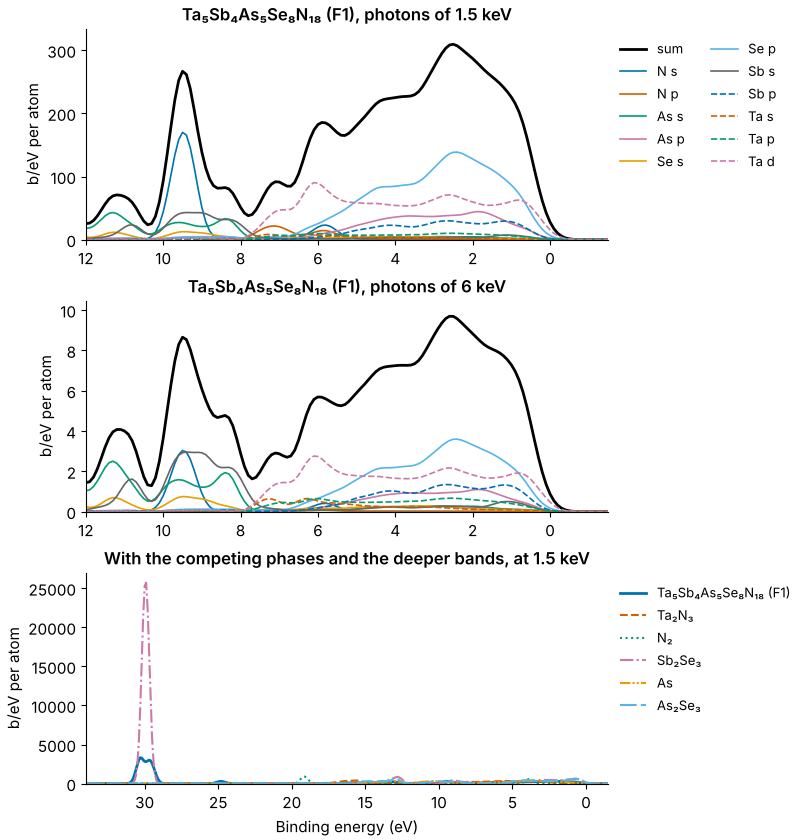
The valence photoemission of Ta5Sb4As5Se8N18 (F1) in r²SCAN without spin–orbit coupling, by orbital at two photon energies, and beside its competing phases. Each crystal's energies are counted from its own valence top, or Fermi level if it has no gap, and lines are drawn 0.6 eV wide. The first two panels are scaled to the upper band, so a deeper peak may run off them.

Each is the whole time from the start to the converged result. Like runs can differ several times over from one machine to another.

```
```

## Native point defects in polymorph F1 of Ta₅Sb₄As₅Se₈N₁₈

### The set-up

The host is state F1-1, which belongs to polymorph F1. Its space group is P1, with 40 atoms in its smallest cell.

Each defect is put in a supercell of 120 atoms, whose edges are 10.69, 11.62 and 21.60 Å and whose angles are 96.2°, 93.7° and 98.8°. A defect lies 10.69 Å from its nearest image. The supercell's vectors are the rows (3, 0, 0), (0, 1, 0) and (0, 0, 1) in the small cell's. The cell is held at the perfect crystal's size and shape, as suits a dilute defect, and all the atoms move, with no symmetry imposed.

The energies are from VASP in r²SCAN+rVV10, with plane waves to 420 eV and lighter PAW datasets than the crystal's own relaxation had, as is usual for supercells. The supercell's k-mesh is 2×2×1, with a Gaussian smearing of 0.1 eV. The atoms are relaxed on it. A mesh with one more point along each axis then gives the energies that are used, and the difference measures their error. VASP's output for the small cell, with these settings, ended as follows.

```
       N       E                     dE             d eps       ncg     rms          rms(c)
...
DAV:   3    -0.704789942731E+03   -0.10907E-01   -0.44807E-01 12690   0.150E+00    0.139E+00
DAV:   4    -0.704790125470E+03   -0.18274E-03   -0.79307E-02 12210   0.848E-01    0.101E+00
DAV:   5    -0.704811835592E+03   -0.21710E-01   -0.11978E-01 12950   0.937E-01    0.540E-01
DAV:   6    -0.704787724103E+03    0.24111E-01   -0.70908E-02 12780   0.598E-01    0.146E-01
DAV:   7    -0.704789125099E+03   -0.14010E-02   -0.56065E-03 12360   0.179E-01    0.105E-01
DAV:   8    -0.704789077821E+03    0.47277E-04   -0.13375E-03 12445   0.795E-02    0.646E-02
DAV:   9    -0.704789075955E+03    0.18661E-05   -0.28081E-04 11740   0.434E-02    0.456E-02
DAV:  10    -0.704789094838E+03   -0.18883E-04   -0.11975E-04 11375   0.262E-02
   1 F= -.70478909E+03 E0= -.70478006E+03  d E =-.180780E-01

  free  energy   TOTEN  =      -704.78909484 eV
  energy  without entropy=     -704.77101686  energy(sigma->0) =     -704.78005585
```

VASP's last iterations for it, and its energy in eV, were these.

```
       N       E                     dE             d eps       ncg     rms          rms(c)
...
DAV:   3    -0.211436824539E+04   -0.56405E-01   -0.85135E-01  4088   0.113E+00    0.216E+00
DAV:   4    -0.211435709501E+04    0.11150E-01   -0.26951E-01  4392   0.709E-01    0.125E+00
DAV:   5    -0.211435977325E+04   -0.26782E-02   -0.59814E-02  3688   0.361E-01    0.277E-01
DAV:   6    -0.211435827683E+04    0.14964E-02   -0.97940E-03  4200   0.157E-01    0.143E-01
DAV:   7    -0.211435848270E+04   -0.20587E-03   -0.35000E-03  3360   0.794E-02    0.981E-02
DAV:   8    -0.211435838951E+04    0.93190E-04   -0.30411E-04  2296   0.365E-02
   1 F= -.21143584E+04 E0= -.21143357E+04  d E =-.452860E-01

  free  energy   TOTEN  =     -2114.35838951 eV
  energy  without entropy=    -2114.31310350  energy(sigma->0) =    -2114.33574651
```

With the second sampling of k, which measures the error of the first, it gave this.

```
   1 F= -.21143099E+04 E0= -.21142715E+04  d E =-.767409E-01
```

With these settings the largest force in the small cell was 2.271 eV/Å, so its atoms were relaxed again, which left 0.471 eV/Å on a 10×3×2 mesh. The perfect supercell's energy is −2114.3358 eV, or −17.6195 eV per atom, against −704.7801/40 = −17.6195 from the small cell on that mesh. On the denser mesh the supercell's is −2114.2715 eV, which is the one that the defects are compared with. The runs have no spin.

A defect's formation energy is

E_f = E_defect − E_perfect − Σ n_i μ_i,

where n_i atoms of element i are added from a reservoir at the chemical potential μ_i. With no gap to speak of in these runs, the electrons screen any charge, so only neutral cells are needed.

### The chemical potentials

The potentials must add up to the crystal's energy, and mustn't be so high that another phase would grow instead. From the competing phases that the structure search had relaxed in its learned potential, those that bound this region were picked, with the pure elements, and calculated with the supercells' settings. Each takes the form that that potential puts lowest at 0 K, or a nearly equal one, so molecular elements are solids or lone molecules with no thermal energy. A phase whose cell had already been relaxed in DFT, for the crystal's stability, keeps that cell, and only its atoms move.

VASP's last line for each phase is this, with the cell that it's for.

```
As8Se12         1 F= -.28938231E+03 E0= -.28938231E+03  d E =-.224777E-14
Se12Sb8         1 F= -.38006494E+03 E0= -.38006494E+03  d E =-.117233E-22
Ta4Se12         1 F= -.37565544E+03 E0= -.37565095E+03  d E =-.898162E-02
Ta1             1 F= -.48417290E+02 E0= -.48415180E+02  d E =-.422018E-02
Se3             1 F= -.42476266E+02 E0= -.42476266E+02  d E =-.316101E-14
Sb2             1 F= -.51086616E+02 E0= -.51086277E+02  d E =-.677286E-03
As2             1 F= -.29191926E+02 E0= -.29191581E+02  d E =-.689278E-03
Sb4As2Se4       1 F= -.18999718E+03 E0= -.18999717E+03  d E =-.240309E-04
As1Sb1          1 F= -.40165098E+02 E0= -.40164615E+02  d E =-.965620E-03
N8              1 F= -.71353963E+02 E0= -.71353963E+02  d E =-.110970E-37
N12Ta8          1 F= -.52076044E+03 E0= -.52074817E+03  d E =-.245504E-01
```

A phase's energy is its E0 over its atoms, and its formation energy is that less the pure elements' in the same proportions. For the crystal that is −17.6195 − (0.1250 × (−48.4152) + 0.1000 × (−25.5431) + 0.1250 × (−14.5958) + 0.2000 × (−14.1588) + 0.4500 × (−8.9192)) = −0.343 eV per atom.

| Phase | Space group | Energy (eV/atom) | Formation energy (eV/atom) | In the learned potential | Source |
|---|---|---|---|---|---|
| As₂Se₃ | P2_1/c | −14.4691 | −0.136 | −0.142 | DFT |
| Sb₂Se₃ | Pnma | −19.0032 | −0.291 | −0.285 | DFT |
| TaSe₃ | P2_1/m | −23.4782 | −0.755 | −0.778 | DFT |
| Ta | Im-3m | −48.4152 | 0.000 | 0.000 | DFT |
| Se | P3_221 | −14.1588 | 0.000 | 0.000 | DFT |
| Sb | R-3m | −25.5431 | 0.000 | 0.000 | DFT |
| As | R-3m | −14.5958 | 0.000 | 0.000 | DFT |
| Sb₂AsSe₂ | C2/m | −18.9997 | −0.200 | −0.202 | DFT |
| SbAs | R3m | −20.0823 | −0.013 | −0.010 | DFT |
| N | P2_13 | −8.9192 | 0.000 | 0.000 | DFT |
| Ta₂N₃ | Pnma | −26.0374 | −1.320 | −1.111 | DFT |
| Ta₅Sb₄As₅Se₈N₁₈ | P1 | −17.6195 | −0.343 |  | DFT |

With these settings the crystal lies 153 meV per atom above a mixture of As₂Se₃, Sb₂Se₃, As, N and Ta₂N₃, so no chemical potentials make it stable. A choice has to be made, and the one made here is to raise every other phase by those 153 meV per atom. The crystal then just touches that mixture, and the potentials can move only as far as the mixture's own can. This describes a metastable crystal that is kept from splitting, and a potential can exceed its pure element's by that much.

Writing Δμ for a potential less the pure element's, the crystal requires 0.1250 Δμ(Ta) + 0.1000 Δμ(Sb) + 0.1250 Δμ(As) + 0.2000 Δμ(Se) + 0.4500 Δμ(N) = −0.343 eV. The region's corners are these, in eV.

| Δμ(Ta) | Δμ(Sb) | Δμ(As) | Δμ(Se) | Δμ(N) | Phases that it touches |
|---|---|---|---|---|---|
| −3.15 | −0.23 | 0.15 | −0.07 | 0.15 | As₂Se₃, Sb₂Se₃, As, N, Ta₂N₃ |

So the neighbouring phases leave the potentials no room, and there is only one condition, fixed by those rival phases.

### Choosing each defect's site

The small cell has 40 distinct sites, and the widest corners of the atoms' Voronoi cells give 8 distinct voids. Its vectors are (3.563, 0.000, −0.001), (−1.773, 11.486, −0.003) and (−1.386, −2.562, 21.406) Å.

| Site | Fractional coordinates | In the small cell | Nearest atom (Å) |
|---|---|---|---|
| Ta1 | 0.156 0.951 0.812 | 1 |  |
| Ta2 | 0.500 0.630 0.825 | 1 |  |
| Ta3 | 0.874 0.440 0.745 | 1 |  |
| Ta4 | 0.343 0.302 0.844 | 1 |  |
| Ta5 | 0.723 0.134 0.751 | 1 |  |
| Sb1 | 0.324 0.010 0.162 | 1 |  |
| Sb2 | 0.225 0.215 0.652 | 1 |  |
| Sb3 | 0.067 0.616 0.021 | 1 |  |
| Sb4 | 0.987 0.405 0.083 | 1 |  |
| As1 | 0.730 0.948 0.005 | 1 |  |
| As2 | 0.315 0.084 0.048 | 1 |  |
| As3 | 0.659 0.656 0.207 | 1 |  |
| As4 | 0.728 0.024 0.903 | 1 |  |
| As5 | 0.084 0.509 0.199 | 1 |  |
| Se1 | 0.343 0.452 0.652 | 1 |  |
| Se2 | 0.915 0.161 0.204 | 1 |  |
| Se3 | 0.476 0.506 0.925 | 1 |  |
| Se4 | 0.125 0.985 0.691 | 1 |  |
| Se5 | 0.102 0.780 0.893 | 1 |  |
| Se6 | 0.844 0.235 0.931 | 1 |  |
| Se7 | 0.561 0.803 0.759 | 1 |  |
| Se8 | 0.658 0.730 0.106 | 1 |  |
| N1 | 0.485 0.007 0.358 | 1 |  |
| N2 | 0.992 0.700 0.614 | 1 |  |
| N3 | 0.559 0.512 0.476 | 1 |  |
| N4 | 0.826 0.302 0.798 | 1 |  |
| N5 | 0.540 0.313 0.334 | 1 |  |
| N6 | 0.314 0.949 0.319 | 1 |  |
| N7 | 0.970 0.604 0.782 | 1 |  |
| N8 | 0.196 0.166 0.473 | 1 |  |
| N9 | 0.397 0.449 0.792 | 1 |  |
| N10 | 0.071 0.228 0.447 | 1 |  |
| N11 | 0.681 0.919 0.493 | 1 |  |
| N12 | 0.191 0.674 0.359 | 1 |  |
| N13 | 0.105 0.704 0.405 | 1 |  |
| N14 | 0.621 0.957 0.539 | 1 |  |
| N15 | 0.602 0.408 0.334 | 1 |  |
| N16 | 0.690 0.451 0.503 | 1 |  |
| N17 | 0.117 0.717 0.570 | 1 |  |
| N18 | 0.245 0.131 0.809 | 1 |  |
| void 1 | 0.480 0.326 0.168 | 1 | 2.78 |
| void 2 | 0.503 0.338 0.211 | 1 | 2.69 |
| void 3 | 0.717 0.266 0.566 | 1 | 2.68 |
| void 4 | 0.788 0.891 0.222 | 1 | 2.68 |
| void 5 | 0.243 0.819 0.213 | 1 | 2.58 |
| void 6 | 0.403 0.291 0.015 | 1 | 2.56 |
| void 7 | 0.674 0.178 0.567 | 1 | 2.54 |
| void 8 | 0.731 0.791 0.309 | 1 | 2.54 |

Every vacancy, interstitial and antisite was first relaxed, shaken and neutral, in the potential PET-MAD, with the far atoms held, and the lowest site of each kind went on to DFT. Cations and anions were put on one another's sites only where their electronegativities are close. The table gives the energy that it returned for each, in eV, with a star where the relaxation hadn't ended. The perfect supercell's was −908.027.

| Defect | Sites | Chosen |
|---|---|---|
| Ta vacancy | Ta1 −893.075; Ta2 −890.827; Ta3 −890.887; Ta4 −892.316; Ta5 −894.141* | Ta5 |
| Ta interstitial | void 1 −917.012; void 2 −916.905*; void 3 −916.790*; void 4 −916.511*; void 5 −916.236*; void 6 −917.941; void 7 −916.120*; void 8 −915.879* | void 6 |
| Ta-on-Sb antisite | Sb1 −913.671; Sb2 −913.115*; Sb3 −914.191; Sb4 −912.067* | Sb3 |
| Ta-on-As antisite | As1 −912.335; As2 −911.913; As3 −912.058*; As4 −911.896; As5 −911.105 | As1 |
| Sb vacancy | Sb1 −902.537; Sb2 −903.278; Sb3 −902.863; Sb4 −903.084 | Sb2 |
| Sb interstitial | void 1 −911.665; void 2 −911.608; void 3 −911.000*; void 4 −910.444; void 5 −910.449*; void 6 −911.465; void 7 −911.147*; void 8 −910.122* | void 1 |
| Sb-on-Ta antisite | Ta1 −898.107; Ta2 −897.511; Ta3 −897.087; Ta4 −897.835; Ta5 −898.585 | Ta5 |
| Sb-on-As antisite | As1 −907.298; As2 −907.153; As3 −907.356; As4 −907.036; As5 −907.167 | As3 |
| Sb-on-Se antisite | Se1 −906.874; Se2 −907.341; Se3 −907.064; Se4 −907.042; Se5 −906.810; Se6 −907.088; Se7 −906.637; Se8 −907.790 | Se8 |
| As vacancy | As1 −901.020; As2 −901.651; As3 −901.430; As4 −900.896; As5 −902.553 | As5 |
| As interstitial | void 1 −912.199; void 2 −912.177; void 3 −911.963*; void 4 −910.991; void 5 −911.016; void 6 −912.165; void 7 −911.988*; void 8 −910.771* | void 1 |
| As-on-Ta antisite | Ta1 −898.779; Ta2 −897.830; Ta3 −897.759; Ta4 −898.256; Ta5 −899.049 | Ta5 |
| As-on-Sb antisite | Sb1 −908.604; Sb2 −908.542; Sb3 −908.525; Sb4 −908.503 | Sb1 |
| As-on-Se antisite | Se1 −907.890; Se2 −908.096; Se3 −908.312; Se4 −907.954; Se5 −907.545; Se6 −908.156; Se7 −907.803; Se8 −908.788 | Se8 |
| Se vacancy | Se1 −902.665; Se2 −903.265; Se3 −902.650; Se4 −902.562; Se5 −902.717; Se6 −902.498; Se7 −902.267; Se8 −903.434* | Se8 |
| Se interstitial | void 1 −911.491; void 2 −911.376*; void 3 −910.716*; void 4 −911.160*; void 5 −910.809; void 6 −911.472; void 7 −910.736*; void 8 −911.174* | void 1 |
| Se-on-Sb antisite | Sb1 −906.335; Sb2 −907.905; Sb3 −906.881; Sb4 −908.112 | Sb4 |
| Se-on-As antisite | As1 −906.456; As2 −906.808; As3 −906.388; As4 −906.535; As5 −906.640 | As2 |
| Se-on-N antisite | N1 −899.411*; N2 −899.809; N3 −899.146*; N4 −899.365; N5 −899.502; N6 −899.398*; N7 −901.646*; N8 −899.407; N9 −899.371*; N10 −899.101; N11 −899.053; N12 −899.240*; N13 −899.257; N14 −899.322*; N15 −899.360; N16 −899.270*; N17 −899.363*; N18 −900.072 | N7 |
| N vacancy | N1 −894.049*; N2 −890.779*; N3 −890.696*; N4 −896.876; N5 −890.944*; N6 −890.626*; N7 −897.148; N8 −890.660*; N9 −897.577; N10 −891.079*; N11 −890.483; N12 −890.999*; N13 −890.959*; N14 −890.555*; N15 −890.679*; N16 −890.648*; N17 −896.256*; N18 −896.440 | N9 |
| N interstitial | void 1 −914.666; void 2 −913.848; void 3 −913.668*; void 4 −913.444; void 5 −913.770*; void 6 −914.665; void 7 −917.049*; void 8 −913.464* | void 7 |
| N-on-Se antisite | Se1 −912.124; Se2 −910.825; Se3 −911.472; Se4 −911.821; Se5 −910.895; Se6 −911.381; Se7 −912.441; Se8 −912.033 | Se7 |

Together these 159 relaxations took 8 min of wall time on 60 CPU cores.

As a check on that choice, the same relaxations were made in PET-OMat. The two potentials move the perfect crystal's atoms from DFT's places by 0.18 and 0.08 Å (root mean square). Where the second prefers another site, that one went to DFT too, and the lower energy counts.

| Defect | Sites |
|---|---|
| Ta vacancy | Ta1 −847.273; Ta2 −845.451; Ta3 −845.109; Ta4 −846.245; Ta5 −847.493 |
| Ta interstitial | void 1 −873.366*; void 2 −872.732; void 3 −872.581*; void 4 −872.706*; void 5 −872.302; void 6 −873.465; void 7 −872.120*; void 8 −871.475* |
| Ta-on-Sb antisite | Sb1 −869.840; Sb2 −868.945*; Sb3 −869.971; Sb4 −868.599* |
| Ta-on-As antisite | As1 −868.554; As2 −868.174*; As3 −869.177*; As4 −868.313; As5 −867.067* |
| Sb vacancy | Sb1 −857.719; Sb2 −858.257; Sb3 −857.911; Sb4 −858.298* |
| Sb interstitial | void 1 −866.141; void 2 −866.105; void 3 −864.770*; void 4 −864.822*; void 5 −864.832*; void 6 −865.816; void 7 −864.686*; void 8 −864.672* |
| Sb-on-Ta antisite | Ta1 −851.569; Ta2 −851.253; Ta3 −851.001; Ta4 −851.567; Ta5 −852.018 |
| Sb-on-As antisite | As1 −861.885; As2 −861.809; As3 −861.958; As4 −861.843; As5 −861.833 |
| Sb-on-Se antisite | Se1 −861.385; Se2 −861.987; Se3 −861.786; Se4 −861.576; Se5 −861.515; Se6 −861.912; Se7 −861.313; Se8 −862.382 |
| As vacancy | As1 −856.386; As2 −856.712; As3 −856.706; As4 −856.484; As5 −857.805 |
| As interstitial | void 1 −866.557; void 2 −866.540; void 3 −865.372*; void 4 −865.405*; void 5 −865.403; void 6 −866.428; void 7 −865.390*; void 8 −865.186* |
| As-on-Ta antisite | Ta1 −852.247; Ta2 −851.611; Ta3 −851.505; Ta4 −851.947; Ta5 −852.481 |
| As-on-Sb antisite | Sb1 −863.162; Sb2 −863.144; Sb3 −863.073; Sb4 −863.100 |
| As-on-Se antisite | Se1 −862.390; Se2 −862.689; Se3 −862.785; Se4 −862.558; Se5 −862.363; Se6 −862.718; Se7 −862.337; Se8 −863.327 |
| Se vacancy | Se1 −857.589; Se2 −858.340; Se3 −857.630; Se4 −857.338; Se5 −857.630; Se6 −857.405; Se7 −857.482; Se8 −858.526* |
| Se interstitial | void 1 −865.871; void 2 −865.830; void 3 −865.123*; void 4 −865.387; void 5 −865.118; void 6 −865.883; void 7 −865.131*; void 8 −865.375 |
| Se-on-Sb antisite | Sb1 −861.118; Sb2 −862.316; Sb3 −861.578*; Sb4 −862.732 |
| Se-on-As antisite | As1 −861.264; As2 −861.591; As3 −861.177; As4 −861.440; As5 −861.472 |
| Se-on-N antisite | N1 −854.810*; N2 −854.857; N3 −854.296; N4 −854.556*; N5 −854.741; N6 −854.556; N7 −856.893; N8 −854.515*; N9 −853.452*; N10 −854.735*; N11 −854.805*; N12 −854.456*; N13 −854.628*; N14 −854.596*; N15 −854.690; N16 −854.420; N17 −854.663*; N18 −855.256 |
| N vacancy | N1 −847.765*; N2 −849.154*; N3 −848.307*; N4 −853.055; N5 −850.967*; N6 −850.440*; N7 −852.821; N8 −847.678; N9 −853.641; N10 −847.534*; N11 −850.976*; N12 −847.631*; N13 −847.759*; N14 −847.999*; N15 −848.699*; N16 −848.065*; N17 −849.206*; N18 −852.172 |
| N interstitial | void 1 −868.700; void 2 −868.452; void 3 −867.909; void 4 −868.389*; void 5 −867.784*; void 6 −868.689; void 7 −867.922*; void 8 −867.537 |
| N-on-Se antisite | Se1 −866.067; Se2 −865.248; Se3 −865.910; Se4 −866.102; Se5 −865.365; Se6 −865.670; Se7 −866.716; Se8 −866.320 |

Together these 159 relaxations took 6 min of wall time on 60 CPU cores.

### The defects, one by one

Each energy's error bar adds these in quadrature, in this order: its change with the second sampling of k, and the energy that the optimiser still expected to gain, or that of the last three steps where a large force was left. The sum goes up to the next 0.01 eV, unless it's within 0.003 eV of the one below, and is never under 0.01 eV. In VASP's lines F is the free energy and E0 the energy without smearing, which is the one used, and the count of steps starts again whenever the program did.

#### The Ta vacancy, on site Ta5

##### Charge 0

VASP printed this energy after each step of the relaxation, in eV, and then these last iterations.

```
   1 F= -.20605479E+04 E0= -.20605185E+04  d E =-.587158E-01
   1 F= -.20614583E+04 E0= -.20614430E+04  d E =-.206146E+04
   2 F= -.20620855E+04 E0= -.20620799E+04  d E =-.206209E+04
   3 F= -.20621219E+04 E0= -.20621029E+04  d E =-.206212E+04
   4 F= -.20621938E+04 E0= -.20621726E+04  d E =-.206219E+04
   5 F= -.20620433E+04 E0= -.20620338E+04  d E =-.206204E+04
   6 F= -.20624478E+04 E0= -.20624369E+04  d E =-.206245E+04
   7 F= -.20623369E+04 E0= -.20623253E+04  d E =-.206234E+04
   8 F= -.20625005E+04 E0= -.20624916E+04  d E =-.206250E+04
   9 F= -.20624697E+04 E0= -.20624593E+04  d E =-.206247E+04
  10 F= -.20625262E+04 E0= -.20625181E+04  d E =-.206253E+04
  11 F= -.20625105E+04 E0= -.20624970E+04  d E =-.206251E+04
  12 F= -.20625304E+04 E0= -.20625194E+04  d E =-.206253E+04
  13 F= -.20624917E+04 E0= -.20624800E+04  d E =-.206249E+04
  14 F= -.20625587E+04 E0= -.20625456E+04  d E =-.206256E+04
  15 F= -.20625501E+04 E0= -.20625333E+04  d E =-.206255E+04
  16 F= -.20625759E+04 E0= -.20625583E+04  d E =-.206258E+04
  17 F= -.20625602E+04 E0= -.20625412E+04  d E =-.206256E+04
  18 F= -.20625800E+04 E0= -.20625612E+04  d E =-.206258E+04
  19 F= -.20625412E+04 E0= -.20625201E+04  d E =-.206254E+04
  20 F= -.20625938E+04 E0= -.20625732E+04  d E =-.206259E+04
  21 F= -.20625860E+04 E0= -.20625643E+04  d E =-.206259E+04
  22 F= -.20626007E+04 E0= -.20625795E+04  d E =-.206260E+04
  23 F= -.20625952E+04 E0= -.20625743E+04  d E =-.206260E+04
  24 F= -.20626065E+04 E0= -.20625852E+04  d E =-.206261E+04
  25 F= -.20626033E+04 E0= -.20625814E+04  d E =-.206260E+04
  26 F= -.20626114E+04 E0= -.20625895E+04  d E =-.206261E+04
  27 F= -.20626063E+04 E0= -.20625847E+04  d E =-.206261E+04
  28 F= -.20626165E+04 E0= -.20625945E+04  d E =-.206262E+04
  29 F= -.20626117E+04 E0= -.20625894E+04  d E =-.206261E+04
  30 F= -.20626207E+04 E0= -.20625986E+04  d E =-.206262E+04
  31 F= -.20625893E+04 E0= -.20625676E+04  d E =-.206259E+04
  32 F= -.20626264E+04 E0= -.20626043E+04  d E =-.206263E+04
  33 F= -.20626273E+04 E0= -.20626058E+04  d E =-.206263E+04
  34 F= -.20626361E+04 E0= -.20626146E+04  d E =-.206264E+04
  35 F= -.20626373E+04 E0= -.20626153E+04  d E =-.206264E+04
  36 F= -.20626497E+04 E0= -.20626279E+04  d E =-.206265E+04
  37 F= -.20626532E+04 E0= -.20626324E+04  d E =-.206265E+04
  38 F= -.20626738E+04 E0= -.20626533E+04  d E =-.206267E+04
  39 F= -.20626912E+04 E0= -.20626704E+04  d E =-.206269E+04
  40 F= -.20627115E+04 E0= -.20626903E+04  d E =-.206271E+04
  41 F= -.20627388E+04 E0= -.20627178E+04  d E =-.206274E+04
  42 F= -.20627905E+04 E0= -.20627684E+04  d E =-.206279E+04
  43 F= -.20628150E+04 E0= -.20627915E+04  d E =-.206281E+04
  44 F= -.20628216E+04 E0= -.20627981E+04  d E =-.206282E+04
  45 F= -.20627137E+04 E0= -.20626906E+04  d E =-.206271E+04
  46 F= -.20628043E+04 E0= -.20627823E+04  d E =-.206280E+04
  47 F= -.20628625E+04 E0= -.20628398E+04  d E =-.206286E+04
  48 F= -.20628473E+04 E0= -.20628237E+04  d E =-.206285E+04
  49 F= -.20628823E+04 E0= -.20628594E+04  d E =-.206288E+04
  50 F= -.20628640E+04 E0= -.20628419E+04  d E =-.206286E+04
  51 F= -.20628932E+04 E0= -.20628706E+04  d E =-.206289E+04
  52 F= -.20628814E+04 E0= -.20628582E+04  d E =-.206288E+04
  53 F= -.20629013E+04 E0= -.20628785E+04  d E =-.206290E+04
  54 F= -.20628940E+04 E0= -.20628714E+04  d E =-.206289E+04
  55 F= -.20629060E+04 E0= -.20628832E+04  d E =-.206291E+04
  56 F= -.20629031E+04 E0= -.20628804E+04  d E =-.206290E+04
  57 F= -.20629109E+04 E0= -.20628883E+04  d E =-.206291E+04
  58 F= -.20629081E+04 E0= -.20628859E+04  d E =-.206291E+04
  59 F= -.20629105E+04 E0= -.20628883E+04  d E =-.206291E+04
   1 F= -.20629105E+04 E0= -.20628883E+04  d E =-.445030E-01

       N       E                     dE             d eps       ncg     rms          rms(c)
DAV:   1    -0.206291067691E+04   -0.20629E+04   -0.12964E-03  3255   0.639E-02    0.640E-02
DAV:   2    -0.206291054110E+04    0.13581E-03   -0.10121E-03  2970   0.618E-02    0.270E-02
DAV:   3    -0.206291053122E+04    0.98787E-05   -0.11065E-04  1965   0.265E-02    0.124E-02
DAV:   4    -0.206291052521E+04    0.60141E-05   -0.46086E-05  1800   0.112E-02
   1 F= -.20629105E+04 E0= -.20628883E+04  d E =-.445030E-01

  free  energy   TOTEN  =     -2062.91052521 eV
  energy  without entropy=    -2062.86602221  energy(sigma->0) =    -2062.88827371
```

It started from PET-MAD's structure, slightly shaken. In 61 steps F fell by 2.36 eV, E0 ended at −2062.8883 eV, and the largest force ended at 0.089 eV/Å. The relaxation hadn't ended, with about 0.13 eV still to gain, so the energy is an upper bound.

Its atoms are N 1 to 54, As 55 to 69, Se 70 to 93, Sb 94 to 105 and Ta 106 to 119. These are the relaxed atoms nearest to the defect, and any others that moved far.

| Atom | From the defect (Å) | Offset x, y, z (Å) | Moved (Å) |
|---|---|---|---|
| N4 | 1.95 | −0.01 1.66 1.02 | 0.11 |
| Se81 | 2.42 | 1.73 −0.16 −1.69 | 1.50 |
| N36 | 2.46 | 2.04 −0.40 1.33 | 0.30 |
| N18 | 2.49 | −2.00 −0.30 1.45 | 0.31 |
| Se73 | 2.66 | −1.84 −1.19 −1.51 | 0.47 |
| Ta113 | 3.06 | 1.71 1.58 1.98 | 0.12 |
| Ta109 | 3.09 | −1.71 1.58 2.03 | 0.09 |
| Ta106 | 3.40 | −2.00 −2.28 1.53 | 0.31 |
| Se76 | 3.41 | 0.07 −3.40 0.34 | 0.49 |
| Ta108 | 3.44 | −0.02 3.44 0.00 | 0.12 |
| Ta110 | 3.54 | 2.09 −2.32 1.66 | 0.44 |
| Ta119 | 3.55 | −3.55 −0.10 0.17 | 0.17 |
| Ta114 | 3.61 | 3.61 −0.05 0.13 | 0.12 |
| As58 | 3.73 | 0.00 −1.71 3.31 | 0.04 |
| Sb95 | 3.96 | −2.93 0.90 −2.52 | 1.25 |
| Se70 | 4.29 | −1.70 3.35 −2.07 | 0.52 |
| Sb99 | 4.29 | 1.95 1.74 −3.40 | 1.43 |
| Sb103 | 5.47 | 4.67 1.49 −2.42 | 0.83 |
| N38 | 5.64 | −1.38 −4.77 −2.66 | 0.31 |
| N35 | 5.70 | 2.20 −3.88 −3.54 | 0.63 |
| N17 | 5.71 | −1.30 −4.22 −3.62 | 0.36 |
| N50 | 6.06 | −3.30 −1.66 −4.80 | 0.32 |
| N26 | 7.07 | 2.03 1.01 −6.70 | 0.80 |
| N28 | 7.52 | 1.52 1.90 −7.12 | 0.63 |

E_defect − E_perfect = −2062.8883 − (−2114.3358) = 51.447 eV.

With the second sampling of k the same atoms gave this.

```
   1 F= -.20629458E+04 E0= -.20629217E+04  d E =-.480371E-01
```

There the difference is −2062.9217 − (−2114.2715) = 51.350 eV, which is the one used, as that mesh is denser. The error bar is √(0.098² + 0.127²), which is rounded to 0.16 eV.

Against the pure elements, E_f = 51.350 + (−48.415) = 2.93 ± 0.16 eV. It becomes 2.93 + (−3.15) = −0.21 eV when fixed by the rival phases.

#### The Ta interstitial, from void 6

##### Charge 0

VASP printed this energy after each step of the relaxation, in eV, and then these last iterations.

```
   1 F= -.21611825E+04 E0= -.21611241E+04  d E =-.116809E+00
   1 F= -.21615731E+04 E0= -.21615359E+04  d E =-.216157E+04
   2 F= -.21614565E+04 E0= -.21614211E+04  d E =-.216146E+04
   3 F= -.21616694E+04 E0= -.21616322E+04  d E =-.216167E+04
   4 F= -.21616426E+04 E0= -.21616036E+04  d E =-.216164E+04
   5 F= -.21617084E+04 E0= -.21616696E+04  d E =-.216171E+04
   6 F= -.21616597E+04 E0= -.21616209E+04  d E =-.216166E+04
   7 F= -.21617179E+04 E0= -.21616794E+04  d E =-.216172E+04
   8 F= -.21617186E+04 E0= -.21616792E+04  d E =-.216172E+04
   9 F= -.21617262E+04 E0= -.21616864E+04  d E =-.216173E+04
  10 F= -.21617261E+04 E0= -.21616860E+04  d E =-.216173E+04
  11 F= -.21617319E+04 E0= -.21616917E+04  d E =-.216173E+04
  12 F= -.21617303E+04 E0= -.21616901E+04  d E =-.216173E+04
  13 F= -.21617369E+04 E0= -.21616964E+04  d E =-.216174E+04
  14 F= -.21617356E+04 E0= -.21616954E+04  d E =-.216174E+04
  15 F= -.21617449E+04 E0= -.21617057E+04  d E =-.216174E+04
  16 F= -.21617494E+04 E0= -.21617157E+04  d E =-.216175E+04
  17 F= -.21617691E+04 E0= -.21617441E+04  d E =-.216177E+04
  18 F= -.21617667E+04 E0= -.21617504E+04  d E =-.216177E+04
  19 F= -.21617845E+04 E0= -.21617620E+04  d E =-.216178E+04
  20 F= -.21617773E+04 E0= -.21617579E+04  d E =-.216178E+04
  21 F= -.21618182E+04 E0= -.21617996E+04  d E =-.216182E+04
  22 F= -.21618124E+04 E0= -.21617943E+04  d E =-.216181E+04
  23 F= -.21618360E+04 E0= -.21618172E+04  d E =-.216184E+04
  24 F= -.21618264E+04 E0= -.21618078E+04  d E =-.216183E+04
  25 F= -.21618451E+04 E0= -.21618275E+04  d E =-.216185E+04
  26 F= -.21618337E+04 E0= -.21618146E+04  d E =-.216183E+04
  27 F= -.21618505E+04 E0= -.21618323E+04  d E =-.216185E+04
  28 F= -.21618399E+04 E0= -.21618221E+04  d E =-.216184E+04
  29 F= -.21618556E+04 E0= -.21618376E+04  d E =-.216186E+04
  30 F= -.21618487E+04 E0= -.21618300E+04  d E =-.216185E+04
  31 F= -.21618591E+04 E0= -.21618409E+04  d E =-.216186E+04
  32 F= -.21618552E+04 E0= -.21618371E+04  d E =-.216186E+04
  33 F= -.21618619E+04 E0= -.21618438E+04  d E =-.216186E+04
  34 F= -.21618602E+04 E0= -.21618417E+04  d E =-.216186E+04
  35 F= -.21618644E+04 E0= -.21618461E+04  d E =-.216186E+04
  36 F= -.21618629E+04 E0= -.21618437E+04  d E =-.216186E+04
  37 F= -.21618677E+04 E0= -.21618481E+04  d E =-.216187E+04
  38 F= -.21618674E+04 E0= -.21618468E+04  d E =-.216187E+04
  39 F= -.21618710E+04 E0= -.21618488E+04  d E =-.216187E+04
  40 F= -.21618712E+04 E0= -.21618457E+04  d E =-.216187E+04
  41 F= -.21618796E+04 E0= -.21618525E+04  d E =-.216188E+04
  42 F= -.21618753E+04 E0= -.21618388E+04  d E =-.216188E+04
  43 F= -.21618476E+04 E0= -.21618104E+04  d E =-.216185E+04
  44 F= -.21618944E+04 E0= -.21618568E+04  d E =-.216189E+04
  45 F= -.21619124E+04 E0= -.21618729E+04  d E =-.216191E+04
  46 F= -.21619433E+04 E0= -.21619005E+04  d E =-.216194E+04
  47 F= -.21619538E+04 E0= -.21619104E+04  d E =-.216195E+04
  48 F= -.21619430E+04 E0= -.21619024E+04  d E =-.216194E+04
  49 F= -.21619383E+04 E0= -.21618957E+04  d E =-.216194E+04
  50 F= -.21619698E+04 E0= -.21619276E+04  d E =-.216197E+04
  51 F= -.21619628E+04 E0= -.21619217E+04  d E =-.216196E+04
  52 F= -.21619969E+04 E0= -.21619550E+04  d E =-.216200E+04
  53 F= -.21619882E+04 E0= -.21619469E+04  d E =-.216199E+04
  54 F= -.21620121E+04 E0= -.21619704E+04  d E =-.216201E+04
  55 F= -.21619939E+04 E0= -.21619522E+04  d E =-.216199E+04
  56 F= -.21620193E+04 E0= -.21619778E+04  d E =-.216202E+04
  57 F= -.21620122E+04 E0= -.21619707E+04  d E =-.216201E+04
  58 F= -.21620220E+04 E0= -.21619803E+04  d E =-.216202E+04
  59 F= -.21620187E+04 E0= -.21619770E+04  d E =-.216202E+04
   1 F= -.21620187E+04 E0= -.21619769E+04  d E =-.834405E-01

       N       E                     dE             d eps       ncg     rms          rms(c)
DAV:   1    -0.216201867219E+04   -0.21620E+04   -0.11090E-04  2040   0.251E-02    0.209E-02
DAV:   2    -0.216201869984E+04   -0.27650E-04   -0.32521E-04  2325   0.287E-02    0.429E-02
DAV:   3    -0.216201865000E+04    0.49838E-04   -0.17828E-04  2145   0.163E-02    0.755E-03
DAV:   4    -0.216201865258E+04   -0.25780E-05   -0.10770E-05  1860   0.527E-03
   1 F= -.21620187E+04 E0= -.21619769E+04  d E =-.834405E-01

  free  energy   TOTEN  =     -2162.01865258 eV
  energy  without entropy=    -2161.93521210  energy(sigma->0) =    -2161.97693234
```

It started from PET-MAD's structure, slightly shaken. In 61 steps F fell by 0.84 eV, E0 ended at −2161.9769 eV, and the largest force ended at 0.118 eV/Å.

Its atoms are N 1 to 54, As 55 to 69, Se 70 to 93, Sb 94 to 105 and Ta 106 to 121. These are the relaxed atoms nearest to the defect, and any others that moved far.

| Atom | From the defect (Å) | Offset x, y, z (Å) | Moved (Å) |
|---|---|---|---|
| Ta121 (the defect's) | 0.00 | 0.00 0.00 0.00 |  |
| Se72 | 2.41 | 0.10 2.01 −1.33 | 0.43 |
| Se91 | 2.56 | −1.83 −0.91 −1.55 | 0.09 |
| Se75 | 2.58 | 1.86 −0.93 −1.52 | 0.15 |
| As56 | 2.80 | −0.01 −2.66 0.89 | 0.29 |
| Sb97 | 2.90 | 1.92 1.28 1.76 | 0.57 |
| Sb105 | 2.92 | −2.17 0.80 1.77 | 0.35 |
| Ta109 | 3.41 | −0.01 0.20 −3.40 | 0.07 |
| Sb96 | 4.08 | −1.93 3.49 0.83 | 0.47 |
| As58 | 4.34 | 1.79 −3.32 −2.14 | 0.13 |
| As68 | 4.36 | −1.78 −3.33 −2.17 | 0.15 |
| Se88 | 4.38 | −3.32 2.22 −1.80 | 0.34 |
| N18 | 4.44 | 0.01 −1.70 −4.11 | 0.06 |
| Se80 | 4.45 | 3.42 2.24 −1.76 | 0.17 |
| Sb100 | 4.81 | 2.45 4.03 0.94 | 1.14 |
| Se71 | 4.82 | 1.82 −1.80 4.09 | 0.63 |
| Sb94 | 4.89 | −0.03 −3.44 3.48 | 0.59 |
| Se87 | 4.97 | −1.95 −1.89 4.16 | 0.52 |
| Sb101 | 5.18 | 4.84 0.71 1.73 | 0.46 |
| Se77 | 5.24 | −0.28 4.56 2.56 | 0.43 |
| Se93 | 6.33 | −3.95 4.38 2.29 | 0.35 |
| As62 | 6.74 | 3.39 3.15 4.90 | 0.55 |
| Se85 | 6.76 | 3.33 4.91 3.24 | 1.14 |
| N30 | 8.55 | 1.51 3.03 7.85 | 0.30 |

E_defect − E_perfect = −2161.9769 − (−2114.3358) = −47.641 eV.

With the second sampling of k the same atoms gave this.

```
   1 F= -.21620388E+04 E0= -.21619853E+04  d E =-.106889E+00
```

There the difference is −2161.9853 − (−2114.2715) = −47.714 eV, which is the one used, as that mesh is denser. The error bar is √(0.073² + 0.026²), which is rounded to 0.08 eV.

Against the pure elements, E_f = −47.714 − (−48.415) = 0.70 ± 0.08 eV. It becomes 0.70 − (−3.15) = 3.85 eV when fixed by the rival phases.

#### The Ta-on-Sb antisite, on site Sb3

##### Charge 0

VASP printed this energy after each step of the relaxation, in eV, and then these last iterations.

```
   1 F= -.21366646E+04 E0= -.21366285E+04  d E =-.722465E-01
   1 F= -.21362865E+04 E0= -.21362473E+04  d E =-.213629E+04
   2 F= -.21368093E+04 E0= -.21367705E+04  d E =-.213681E+04
   3 F= -.21366853E+04 E0= -.21366501E+04  d E =-.213669E+04
   4 F= -.21368502E+04 E0= -.21368138E+04  d E =-.213685E+04
   5 F= -.21368001E+04 E0= -.21367689E+04  d E =-.213680E+04
   6 F= -.21368681E+04 E0= -.21368343E+04  d E =-.213687E+04
   7 F= -.21368494E+04 E0= -.21368192E+04  d E =-.213685E+04
   8 F= -.21368755E+04 E0= -.21368443E+04  d E =-.213688E+04
   9 F= -.21368482E+04 E0= -.21368157E+04  d E =-.213685E+04
  10 F= -.21368828E+04 E0= -.21368517E+04  d E =-.213688E+04
  11 F= -.21368832E+04 E0= -.21368527E+04  d E =-.213688E+04
  12 F= -.21368849E+04 E0= -.21368544E+04  d E =-.213688E+04
  13 F= -.21368847E+04 E0= -.21368539E+04  d E =-.213688E+04
  14 F= -.21368860E+04 E0= -.21368555E+04  d E =-.213689E+04
  15 F= -.21368850E+04 E0= -.21368547E+04  d E =-.213689E+04
  16 F= -.21368876E+04 E0= -.21368572E+04  d E =-.213689E+04
  17 F= -.21368864E+04 E0= -.21368560E+04  d E =-.213689E+04
   1 F= -.21368885E+04 E0= -.21368580E+04  d E =-.610156E-01

       N       E                     dE             d eps       ncg     rms          rms(c)
...
DAV:   2    -0.213690598622E+04    0.87709E-01   -0.28294E-01  3690   0.108E+00    0.772E-01
DAV:   3    -0.213689348979E+04    0.12496E-01   -0.10473E-01  3930   0.448E-01    0.543E-01
DAV:   4    -0.213689381166E+04   -0.32187E-03   -0.39808E-02  4290   0.321E-01    0.490E-01
DAV:   5    -0.213688823547E+04    0.55762E-02   -0.16250E-02  4200   0.208E-01    0.191E-01
DAV:   6    -0.213688853185E+04   -0.29638E-03   -0.49332E-03  3945   0.104E-01    0.888E-02
DAV:   7    -0.213688849537E+04    0.36480E-04   -0.60971E-04  3030   0.402E-02
   1 F= -.21368885E+04 E0= -.21368580E+04  d E =-.610156E-01

  free  energy   TOTEN  =     -2136.88849537 eV
  energy  without entropy=    -2136.82747976  energy(sigma->0) =    -2136.85798756
```

It started from PET-MAD's structure, slightly shaken. In 19 steps F fell by 0.22 eV, E0 ended at −2136.8580 eV, and the largest force ended at 0.042 eV/Å.

Its atoms are N 1 to 54, As 55 to 69, Se 70 to 93, Sb 94 to 104 and Ta 105 to 120. These are the relaxed atoms nearest to the defect, and any others that moved far.

| Atom | From the defect (Å) | Offset x, y, z (Å) | Moved (Å) |
|---|---|---|---|
| Ta105 (the defect's) | 0.00 | 0.00 0.00 0.00 | 0.48 |
| Se72 | 2.57 | 1.75 −0.52 −1.81 | 0.14 |
| Se88 | 2.58 | −1.77 −0.52 −1.79 | 0.15 |
| Se77 | 2.61 | 1.59 1.36 1.56 | 0.45 |
| Se93 | 2.62 | −1.63 1.35 1.54 | 0.47 |
| Sb104 | 2.62 | 0.00 −2.25 1.35 | 0.15 |
| Se74 | 3.68 | 0.01 2.64 −2.57 | 0.06 |
| Sb99 | 3.69 | 3.65 0.52 0.14 | 0.12 |
| Sb103 | 3.71 | −3.68 0.49 0.10 | 0.10 |
| As59 | 4.11 | −0.02 −1.30 3.90 | 0.07 |
| Se91 | 4.12 | 0.00 −3.71 −1.80 | 0.01 |
| As67 | 4.31 | −1.74 0.42 3.92 | 0.18 |
| As57 | 4.31 | 1.70 0.43 3.94 | 0.16 |
| Sb96 | 4.57 | 3.81 −2.08 1.44 | 0.27 |
| Se79 | 7.77 | −3.56 −5.53 4.13 | 0.32 |

E_defect − E_perfect = −2136.8580 − (−2114.3358) = −22.522 eV.

With the second sampling of k the same atoms gave this.

```
   1 F= -.21368678E+04 E0= -.21368184E+04  d E =-.987926E-01
```

There the difference is −2136.8184 − (−2114.2715) = −22.547 eV, which is the one used, as that mesh is denser. The error bar is √(0.025² + 0.003²), which is rounded to 0.03 eV.

Against the pure elements, E_f = −22.547 − (−48.415) + (−25.543) = 0.33 ± 0.03 eV. It becomes 0.33 − (−3.15) + (−0.23) = 3.24 eV when fixed by the rival phases.

#### The Ta-on-As antisite, on site As1

##### Charge 0, from As3

VASP printed this energy after each step of the relaxation, in eV, and then these last iterations.

```
   1 F= -.21475771E+04 E0= -.21475425E+04  d E =-.691601E-01
   1 F= -.21472508E+04 E0= -.21472318E+04  d E =-.214725E+04
   2 F= -.21478003E+04 E0= -.21477717E+04  d E =-.214780E+04
   3 F= -.21479289E+04 E0= -.21479134E+04  d E =-.214793E+04
   4 F= -.21479021E+04 E0= -.21478861E+04  d E =-.214790E+04
   5 F= -.21480218E+04 E0= -.21480046E+04  d E =-.214802E+04
   6 F= -.21479585E+04 E0= -.21479405E+04  d E =-.214796E+04
   7 F= -.21480511E+04 E0= -.21480340E+04  d E =-.214805E+04
   8 F= -.21480065E+04 E0= -.21479904E+04  d E =-.214801E+04
   9 F= -.21480608E+04 E0= -.21480444E+04  d E =-.214806E+04
  10 F= -.21480560E+04 E0= -.21480396E+04  d E =-.214806E+04
  11 F= -.21480663E+04 E0= -.21480502E+04  d E =-.214807E+04
  12 F= -.21480584E+04 E0= -.21480422E+04  d E =-.214806E+04
  13 F= -.21480697E+04 E0= -.21480536E+04  d E =-.214807E+04
  14 F= -.21480599E+04 E0= -.21480442E+04  d E =-.214806E+04
  15 F= -.21480726E+04 E0= -.21480569E+04  d E =-.214807E+04
  16 F= -.21480580E+04 E0= -.21480423E+04  d E =-.214806E+04
  17 F= -.21480779E+04 E0= -.21480626E+04  d E =-.214808E+04
  18 F= -.21480721E+04 E0= -.21480571E+04  d E =-.214807E+04
  19 F= -.21480823E+04 E0= -.21480676E+04  d E =-.214808E+04
  20 F= -.21480783E+04 E0= -.21480632E+04  d E =-.214808E+04
  21 F= -.21480868E+04 E0= -.21480724E+04  d E =-.214809E+04
  22 F= -.21480855E+04 E0= -.21480717E+04  d E =-.214809E+04
  23 F= -.21480911E+04 E0= -.21480776E+04  d E =-.214809E+04
  24 F= -.21480892E+04 E0= -.21480758E+04  d E =-.214809E+04
  25 F= -.21480943E+04 E0= -.21480808E+04  d E =-.214809E+04
  26 F= -.21480894E+04 E0= -.21480759E+04  d E =-.214809E+04
  27 F= -.21480963E+04 E0= -.21480829E+04  d E =-.214810E+04
  28 F= -.21480888E+04 E0= -.21480747E+04  d E =-.214809E+04
  29 F= -.21480975E+04 E0= -.21480836E+04  d E =-.214810E+04
  30 F= -.21480937E+04 E0= -.21480804E+04  d E =-.214809E+04
  31 F= -.21480986E+04 E0= -.21480851E+04  d E =-.214810E+04
  32 F= -.21480957E+04 E0= -.21480816E+04  d E =-.214810E+04
   1 F= -.21480996E+04 E0= -.21480856E+04  d E =-.280825E-01

       N       E                     dE             d eps       ncg     rms          rms(c)
DAV:   1    -0.214827769421E+04   -0.21483E+04   -0.22765E+00  3795   0.240E+00    0.192E+00
DAV:   2    -0.214812806255E+04    0.14963E+00   -0.72078E-01  3915   0.170E+00    0.992E-01
DAV:   3    -0.214810255834E+04    0.25504E-01   -0.13754E-01  3855   0.623E-01    0.490E-01
DAV:   4    -0.214809972695E+04    0.28314E-02   -0.45515E-02  3885   0.294E-01    0.265E-01
DAV:   5    -0.214809969271E+04    0.34247E-04   -0.72906E-03  3840   0.136E-01    0.177E-01
DAV:   6    -0.214809961835E+04    0.74353E-04   -0.16866E-03  3585   0.667E-02
   1 F= -.21480996E+04 E0= -.21480856E+04  d E =-.280825E-01

  free  energy   TOTEN  =     -2148.09961835 eV
  energy  without entropy=    -2148.07153583  energy(sigma->0) =    -2148.08557709
```

It started from PET-OMat's structure, slightly shaken. In 34 steps F fell by 0.52 eV, E0 ended at −2148.0856 eV, and the largest force ended at 0.048 eV/Å.

Its atoms are N 1 to 54, As 55 to 68, Se 69 to 92, Sb 93 to 104 and Ta 105 to 120. These are the relaxed atoms nearest to the defect, and any others that moved far.

| Atom | From the defect (Å) | Offset x, y, z (Å) | Moved (Å) |
|---|---|---|---|
| Ta105 (the defect's) | 0.00 | 0.00 0.00 0.00 | 1.48 |
| Se76 | 2.31 | −0.15 2.10 0.97 | 1.82 |
| As63 | 2.54 | 1.82 −1.25 1.25 | 0.28 |
| As58 | 2.56 | −2.02 −1.12 1.09 | 0.19 |
| Sb99 | 2.90 | 1.50 0.64 −2.39 | 0.32 |
| Sb104 | 3.05 | −1.89 −1.96 −1.36 | 0.06 |
| Sb96 | 3.22 | 2.14 −2.02 −1.30 | 0.48 |
| Sb95 | 3.28 | −1.74 0.54 −2.72 | 0.21 |
| As61 | 3.73 | 3.35 0.66 1.52 | 0.22 |
| Se84 | 3.86 | 3.32 1.86 −0.62 | 0.27 |
| As66 | 3.92 | −3.61 0.74 1.32 | 0.10 |
| Se92 | 4.13 | −3.61 1.82 −0.87 | 0.08 |
| N15 | 4.69 | −0.08 −2.45 4.00 | 0.04 |
| Se71 | 4.70 | −0.01 −0.45 −4.68 | 0.12 |
| Sb103 | 5.70 | 5.09 0.87 −2.41 | 0.35 |
| Se78 | 7.13 | 5.20 −4.73 1.16 | 0.31 |

E_defect − E_perfect = −2148.0856 − (−2114.3358) = −33.750 eV.

With the second sampling of k the same atoms gave this.

```
   1 F= -.21481614E+04 E0= -.21481482E+04  d E =-.263342E-01
```

There the difference is −2148.1482 − (−2114.2715) = −33.877 eV, which is the one used, as that mesh is denser. The error bar is √(0.127² + 0.001²), which is rounded to 0.13 eV.

Against the pure elements, E_f = −33.877 − (−48.415) + (−14.596) = −0.06 ± 0.13 eV. It becomes −0.06 − (−3.15) + (0.15) = 3.24 eV when fixed by the rival phases.

##### Charge 0, another start

VASP printed this energy after each step of the relaxation, in eV, and then these last iterations.

```
   1 F= -.21463525E+04 E0= -.21463192E+04  d E =-.665926E-01
   1 F= -.21455912E+04 E0= -.21455735E+04  d E =-.214559E+04
   2 F= -.21465564E+04 E0= -.21465319E+04  d E =-.214656E+04
   3 F= -.21466435E+04 E0= -.21466237E+04  d E =-.214664E+04
   4 F= -.21467222E+04 E0= -.21466994E+04  d E =-.214672E+04
   5 F= -.21466803E+04 E0= -.21466555E+04  d E =-.214668E+04
   6 F= -.21467751E+04 E0= -.21467524E+04  d E =-.214678E+04
   7 F= -.21467863E+04 E0= -.21467622E+04  d E =-.214679E+04
   8 F= -.21467999E+04 E0= -.21467747E+04  d E =-.214680E+04
   9 F= -.21468057E+04 E0= -.21467796E+04  d E =-.214681E+04
  10 F= -.21468119E+04 E0= -.21467861E+04  d E =-.214681E+04
  11 F= -.21468186E+04 E0= -.21467919E+04  d E =-.214682E+04
  12 F= -.21468150E+04 E0= -.21467892E+04  d E =-.214682E+04
  13 F= -.21468277E+04 E0= -.21468006E+04  d E =-.214683E+04
  14 F= -.21468255E+04 E0= -.21467990E+04  d E =-.214683E+04
  15 F= -.21468334E+04 E0= -.21468068E+04  d E =-.214683E+04
  16 F= -.21468255E+04 E0= -.21467985E+04  d E =-.214683E+04
  17 F= -.21468364E+04 E0= -.21468096E+04  d E =-.214684E+04
  18 F= -.21468278E+04 E0= -.21468008E+04  d E =-.214683E+04
  19 F= -.21468392E+04 E0= -.21468123E+04  d E =-.214684E+04
  20 F= -.21468329E+04 E0= -.21468060E+04  d E =-.214683E+04
  21 F= -.21468409E+04 E0= -.21468139E+04  d E =-.214684E+04
  22 F= -.21468369E+04 E0= -.21468099E+04  d E =-.214684E+04
  23 F= -.21468421E+04 E0= -.21468150E+04  d E =-.214684E+04
  24 F= -.21468402E+04 E0= -.21468133E+04  d E =-.214684E+04
   1 F= -.21468439E+04 E0= -.21468167E+04  d E =-.542129E-01
   1 F= -.21468247E+04 E0= -.21467974E+04  d E =-.545355E-01
   1 F= -.21468436E+04 E0= -.21468163E+04  d E =-.545259E-01

       N       E                     dE             d eps       ncg     rms          rms(c)
...
DAV:   8    -0.214684698081E+04    0.16990E-02   -0.22362E-02  4170   0.286E-01    0.255E-01
DAV:   9    -0.214684463113E+04    0.23497E-02   -0.57872E-03  4080   0.177E-01    0.130E-01
DAV:  10    -0.214684423758E+04    0.39355E-03   -0.25007E-03  3885   0.928E-02    0.749E-02
DAV:  11    -0.214684388874E+04    0.34884E-03   -0.74731E-04  3180   0.683E-02    0.450E-02
DAV:  12    -0.214684364840E+04    0.24034E-03   -0.86889E-04  3345   0.704E-02    0.332E-02
DAV:  13    -0.214684357864E+04    0.69756E-04   -0.73012E-04  3075   0.554E-02
   1 F= -.21468436E+04 E0= -.21468163E+04  d E =-.545259E-01

  free  energy   TOTEN  =     -2146.84357864 eV
  energy  without entropy=    -2146.78905272  energy(sigma->0) =    -2146.81631568
```

It started from PET-MAD's structure, slightly shaken. In 28 steps F fell by 0.49 eV, E0 ended at −2146.8163 eV, and the largest force ended at 0.042 eV/Å.

Its atoms are N 1 to 54, As 55 to 68, Se 69 to 92, Sb 93 to 104 and Ta 105 to 120. These are the relaxed atoms nearest to the defect, and any others that moved far.

| Atom | From the defect (Å) | Offset x, y, z (Å) | Moved (Å) |
|---|---|---|---|
| Ta105 (the defect's) | 0.00 | 0.00 0.00 0.00 | 0.91 |
| As57 | 2.40 | −0.02 1.88 −1.49 | 0.31 |
| Se81 | 2.55 | 1.77 −1.13 −1.44 | 0.17 |
| Se73 | 2.56 | −1.79 −1.11 −1.45 | 0.16 |
| As60 | 2.59 | 1.60 1.29 1.59 | 0.65 |
| As55 | 2.61 | −1.59 1.31 1.59 | 0.63 |
| As64 | 3.77 | −3.68 0.42 0.70 | 0.15 |
| As59 | 3.78 | 3.69 0.42 0.70 | 0.16 |
| Ta111 | 3.92 | 1.72 1.12 −3.34 | 0.13 |
| Se76 | 3.93 | −0.01 −2.33 3.16 | 0.22 |
| Ta106 | 3.94 | −1.74 1.13 −3.35 | 0.14 |
| Ta107 | 4.02 | −0.01 −2.72 −2.96 | 0.10 |
| Sb95 | 4.02 | −1.80 −3.33 1.37 | 0.25 |
| Sb99 | 4.10 | 1.70 −3.50 1.29 | 0.22 |
| Se70 | 5.46 | 0.00 2.09 5.04 | 0.33 |
| Sb96 | 5.95 | −0.29 5.38 2.51 | 0.32 |

E_defect − E_perfect = −2146.8163 − (−2114.3358) = −32.481 eV.

With the second sampling of k the same atoms gave this.

```
   1 F= -.21469282E+04 E0= -.21469019E+04  d E =-.525493E-01
```

There the difference is −2146.9019 − (−2114.2715) = −32.630 eV, which is the one used, as that mesh is denser. The error bar is √(0.150² + 0.003²), which is rounded to 0.15 eV.

Against the pure elements, E_f = −32.630 − (−48.415) + (−14.596) = 1.19 ± 0.15 eV. It becomes 1.19 − (−3.15) + (0.15) = 4.49 eV when fixed by the rival phases. The first start shown for this charge has a formation energy lower by 1.246 eV, and that one counts.

#### The Sb vacancy, on site Sb2

##### Charge 0

VASP printed this energy after each step of the relaxation, in eV, and then these last iterations.

```
   1 F= -.20877894E+04 E0= -.20877593E+04  d E =-.601617E-01
   1 F= -.20879217E+04 E0= -.20878942E+04  d E =-.208792E+04
   2 F= -.20881357E+04 E0= -.20881046E+04  d E =-.208814E+04
   3 F= -.20880998E+04 E0= -.20880704E+04  d E =-.208810E+04
   4 F= -.20882801E+04 E0= -.20882493E+04  d E =-.208828E+04
   5 F= -.20883678E+04 E0= -.20883469E+04  d E =-.208837E+04
   6 F= -.20883695E+04 E0= -.20883672E+04  d E =-.208837E+04
   7 F= -.20884702E+04 E0= -.20884666E+04  d E =-.208847E+04
   8 F= -.20883656E+04 E0= -.20883545E+04  d E =-.208837E+04
   9 F= -.20885094E+04 E0= -.20885054E+04  d E =-.208851E+04
  10 F= -.20885503E+04 E0= -.20885463E+04  d E =-.208855E+04
  11 F= -.20885760E+04 E0= -.20885709E+04  d E =-.208858E+04
  12 F= -.20885661E+04 E0= -.20885588E+04  d E =-.208857E+04
  13 F= -.20885741E+04 E0= -.20885686E+04  d E =-.208857E+04
  14 F= -.20885543E+04 E0= -.20885504E+04  d E =-.208855E+04
  15 F= -.20885832E+04 E0= -.20885771E+04  d E =-.208858E+04
  16 F= -.20885654E+04 E0= -.20885589E+04  d E =-.208857E+04
  17 F= -.20885876E+04 E0= -.20885820E+04  d E =-.208859E+04
  18 F= -.20885749E+04 E0= -.20885690E+04  d E =-.208857E+04
  19 F= -.20885894E+04 E0= -.20885835E+04  d E =-.208859E+04
  20 F= -.20885585E+04 E0= -.20885527E+04  d E =-.208856E+04
  21 F= -.20885922E+04 E0= -.20885860E+04  d E =-.208859E+04
  22 F= -.20885883E+04 E0= -.20885825E+04  d E =-.208859E+04
  23 F= -.20885940E+04 E0= -.20885879E+04  d E =-.208859E+04
  24 F= -.20885872E+04 E0= -.20885811E+04  d E =-.208859E+04
  25 F= -.20885946E+04 E0= -.20885886E+04  d E =-.208859E+04
  26 F= -.20885841E+04 E0= -.20885780E+04  d E =-.208858E+04
   1 F= -.20885840E+04 E0= -.20885780E+04  d E =-.120800E-01

       N       E                     dE             d eps       ncg     rms          rms(c)
DAV:   1    -0.208858406833E+04   -0.20886E+04   -0.26689E-04  2190   0.336E-02    0.220E-02
DAV:   2    -0.208858404278E+04    0.25548E-04   -0.16351E-04  1980   0.285E-02    0.108E-02
DAV:   3    -0.208858404254E+04    0.24171E-06   -0.32309E-05  1800   0.979E-03    0.731E-03
DAV:   4    -0.208858404239E+04    0.15483E-06   -0.10218E-05  1800   0.526E-03
   1 F= -.20885840E+04 E0= -.20885780E+04  d E =-.120800E-01

  free  energy   TOTEN  =     -2088.58404239 eV
  energy  without entropy=    -2088.57196239  energy(sigma->0) =    -2088.57800239
```

It started from PET-MAD's structure, slightly shaken. In 28 steps F fell by 0.79 eV, E0 ended at −2088.5780 eV, and the largest force ended at 0.258 eV/Å.

Its atoms are N 1 to 54, As 55 to 69, Se 70 to 93, Sb 94 to 104 and Ta 105 to 119. These are the relaxed atoms nearest to the defect, and any others that moved far.

| Atom | From the defect (Å) | Offset x, y, z (Å) | Moved (Å) |
|---|---|---|---|
| Se70 | 1.86 | 0.02 1.86 0.14 | 0.87 |
| Se73 | 2.60 | 0.02 −2.47 0.79 | 0.28 |
| Ta119 | 3.14 | −1.83 −1.24 2.22 | 0.11 |
| Ta109 | 3.15 | 1.86 −1.24 2.22 | 0.13 |
| Sb102 | 3.42 | −3.42 −0.03 0.04 | 0.15 |
| Sb98 | 3.44 | 3.44 −0.03 0.04 | 0.13 |
| N8 | 3.47 | 0.21 −0.01 −3.47 | 0.32 |
| Ta117 | 3.50 | −1.72 2.30 2.00 | 0.07 |
| Ta107 | 3.51 | 1.75 2.30 2.00 | 0.05 |
| N18 | 3.64 | 0.02 −1.35 3.38 | 0.03 |
| N40 | 3.65 | −1.74 0.59 3.15 | 0.05 |
| N4 | 3.65 | 1.77 0.59 3.14 | 0.03 |
| N50 | 3.85 | −1.43 −2.63 −2.42 | 0.08 |
| N9 | 3.92 | 0.02 2.35 3.13 | 0.12 |

E_defect − E_perfect = −2088.5780 − (−2114.3358) = 25.758 eV.

With the second sampling of k the same atoms gave this.

```
   1 F= -.20884833E+04 E0= -.20884542E+04  d E =-.581049E-01
```

There the difference is −2088.4542 − (−2114.2715) = 25.817 eV, which is the one used, as that mesh is denser. The error bar is √(0.060² + 0.017²), which is rounded to 0.06 eV.

Against the pure elements, E_f = 25.817 + (−25.543) = 0.27 ± 0.06 eV. It becomes 0.27 + (−0.23) = 0.04 eV when fixed by the rival phases.

##### Charge 0, another start, from Sb4

VASP printed this energy after each step of the relaxation, in eV, and then these last iterations.

```
   1 F= -.20880634E+04 E0= -.20880409E+04  d E =-.449481E-01
   1 F= -.20875074E+04 E0= -.20874852E+04  d E =-.208751E+04
   2 F= -.20881164E+04 E0= -.20880942E+04  d E =-.208812E+04
   3 F= -.20881393E+04 E0= -.20881204E+04  d E =-.208814E+04
   4 F= -.20881663E+04 E0= -.20881513E+04  d E =-.208817E+04
   5 F= -.20881640E+04 E0= -.20881544E+04  d E =-.208816E+04
   6 F= -.20881560E+04 E0= -.20881509E+04  d E =-.208816E+04
   7 F= -.20881704E+04 E0= -.20881654E+04  d E =-.208817E+04
   8 F= -.20881755E+04 E0= -.20881683E+04  d E =-.208818E+04
   9 F= -.20881856E+04 E0= -.20881790E+04  d E =-.208819E+04
  10 F= -.20881732E+04 E0= -.20881682E+04  d E =-.208817E+04
  11 F= -.20881834E+04 E0= -.20881781E+04  d E =-.208818E+04
  12 F= -.20881773E+04 E0= -.20881705E+04  d E =-.208818E+04
  13 F= -.20881997E+04 E0= -.20881934E+04  d E =-.208820E+04
  14 F= -.20882014E+04 E0= -.20881960E+04  d E =-.208820E+04
  15 F= -.20882137E+04 E0= -.20882080E+04  d E =-.208821E+04
  16 F= -.20882074E+04 E0= -.20882008E+04  d E =-.208821E+04
  17 F= -.20882168E+04 E0= -.20882106E+04  d E =-.208822E+04
  18 F= -.20882009E+04 E0= -.20881955E+04  d E =-.208820E+04
  19 F= -.20882194E+04 E0= -.20882135E+04  d E =-.208822E+04
  20 F= -.20882031E+04 E0= -.20881962E+04  d E =-.208820E+04
  21 F= -.20882240E+04 E0= -.20882180E+04  d E =-.208822E+04
  22 F= -.20882162E+04 E0= -.20882105E+04  d E =-.208822E+04
  23 F= -.20882253E+04 E0= -.20882193E+04  d E =-.208823E+04
  24 F= -.20882211E+04 E0= -.20882152E+04  d E =-.208822E+04
  25 F= -.20882261E+04 E0= -.20882202E+04  d E =-.208823E+04
   1 F= -.20882247E+04 E0= -.20882186E+04  d E =-.122334E-01

       N       E                     dE             d eps       ncg     rms          rms(c)
DAV:   1    -0.208834661304E+04   -0.20883E+04   -0.25528E+00  3630   0.263E+00    0.211E+00
DAV:   2    -0.208824599461E+04    0.10062E+00   -0.34442E-01  3705   0.125E+00    0.888E-01
DAV:   3    -0.208822529404E+04    0.20701E-01   -0.13989E-01  3885   0.562E-01    0.415E-01
DAV:   4    -0.208822535152E+04   -0.57483E-04   -0.30964E-02  3690   0.304E-01    0.270E-01
DAV:   5    -0.208822480525E+04    0.54627E-03   -0.74249E-03  4005   0.137E-01    0.127E-01
DAV:   6    -0.208822473506E+04    0.70188E-04   -0.10551E-03  3255   0.582E-02
   1 F= -.20882247E+04 E0= -.20882186E+04  d E =-.122334E-01

  free  energy   TOTEN  =     -2088.22473506 eV
  energy  without entropy=    -2088.21250168  energy(sigma->0) =    -2088.21861837
```

It started from PET-OMat's structure, slightly shaken. In 27 steps F fell by 0.16 eV, E0 ended at −2088.2186 eV, and the largest force ended at 0.058 eV/Å.

Its atoms are N 1 to 54, As 55 to 69, Se 70 to 93, Sb 94 to 104 and Ta 105 to 119. These are the relaxed atoms nearest to the defect, and any others that moved far.

| Atom | From the defect (Å) | Offset x, y, z (Å) | Moved (Å) |
|---|---|---|---|
| As64 | 1.41 | 0.02 0.82 1.15 | 1.35 |
| Sb99 | 2.85 | 0.02 2.70 −0.92 | 0.42 |
| Se75 | 3.55 | 0.00 −1.57 −3.18 | 0.05 |
| As57 | 3.67 | −1.62 2.24 2.41 | 0.43 |
| As62 | 3.69 | 1.65 2.24 2.42 | 0.42 |
| Sb104 | 3.86 | −3.86 −0.02 −0.11 | 0.31 |
| Sb100 | 3.89 | 3.88 −0.01 −0.11 | 0.34 |
| Se71 | 4.00 | 0.02 −3.04 2.60 | 0.08 |
| Se72 | 4.03 | −1.71 1.50 −3.32 | 0.09 |
| Se80 | 4.05 | 1.75 1.50 −3.33 | 0.07 |
| As56 | 4.07 | −1.78 −3.59 −0.68 | 0.06 |
| As61 | 4.09 | 1.80 −3.61 −0.69 | 0.05 |
| Se77 | 4.30 | −1.93 3.80 0.54 | 0.20 |
| Se85 | 4.32 | 1.95 3.82 0.56 | 0.23 |
| N15 | 5.27 | −1.57 −0.46 5.01 | 0.42 |

E_defect − E_perfect = −2088.2186 − (−2114.3358) = 26.117 eV.

With the second sampling of k the same atoms gave this.

```
   1 F= -.20882214E+04 E0= -.20882001E+04  d E =-.425428E-01
```

There the difference is −2088.2001 − (−2114.2715) = 26.071 eV, which is the one used, as that mesh is denser. The error bar is √(0.046² + 0.003²), which is rounded to 0.05 eV.

Against the pure elements, E_f = 26.071 + (−25.543) = 0.53 ± 0.05 eV. It becomes 0.53 + (−0.23) = 0.29 eV when fixed by the rival phases. The first start shown for this charge has a formation energy lower by 0.254 eV, and that one counts.

#### The Sb interstitial, from void 1

##### Charge 0

VASP printed this energy after each step of the relaxation, in eV, and then these last iterations.

```
   1 F= -.21387413E+04 E0= -.21387085E+04  d E =-.655986E-01
   1 F= -.21384601E+04 E0= -.21384336E+04  d E =-.213846E+04
   2 F= -.21388687E+04 E0= -.21388427E+04  d E =-.213887E+04
   3 F= -.21388987E+04 E0= -.21388811E+04  d E =-.213890E+04
   4 F= -.21389277E+04 E0= -.21389106E+04  d E =-.213893E+04
   5 F= -.21389183E+04 E0= -.21389005E+04  d E =-.213892E+04
   6 F= -.21389483E+04 E0= -.21389304E+04  d E =-.213895E+04
   7 F= -.21389396E+04 E0= -.21389238E+04  d E =-.213894E+04
   8 F= -.21389688E+04 E0= -.21389526E+04  d E =-.213897E+04
   9 F= -.21389459E+04 E0= -.21389284E+04  d E =-.213895E+04
  10 F= -.21389871E+04 E0= -.21389707E+04  d E =-.213899E+04
  11 F= -.21389753E+04 E0= -.21389596E+04  d E =-.213898E+04
  12 F= -.21389941E+04 E0= -.21389782E+04  d E =-.213899E+04
  13 F= -.21389827E+04 E0= -.21389661E+04  d E =-.213898E+04
  14 F= -.21389968E+04 E0= -.21389810E+04  d E =-.213900E+04
  15 F= -.21389797E+04 E0= -.21389646E+04  d E =-.213898E+04
  16 F= -.21390020E+04 E0= -.21389862E+04  d E =-.213900E+04
  17 F= -.21389946E+04 E0= -.21389788E+04  d E =-.213899E+04
  18 F= -.21390054E+04 E0= -.21389897E+04  d E =-.213901E+04
  19 F= -.21390012E+04 E0= -.21389855E+04  d E =-.213900E+04
  20 F= -.21390076E+04 E0= -.21389919E+04  d E =-.213901E+04
  21 F= -.21390046E+04 E0= -.21389890E+04  d E =-.213900E+04
  22 F= -.21390090E+04 E0= -.21389933E+04  d E =-.213901E+04
  23 F= -.21390059E+04 E0= -.21389903E+04  d E =-.213901E+04
  24 F= -.21390099E+04 E0= -.21389943E+04  d E =-.213901E+04
   1 F= -.21390092E+04 E0= -.21389934E+04  d E =-.315962E-01

       N       E                     dE             d eps       ncg     rms          rms(c)
...
DAV:   2    -0.213904322282E+04    0.22532E+00   -0.75506E-01  3900   0.183E+00    0.125E+00
DAV:   3    -0.213901084986E+04    0.32373E-01   -0.24386E-01  4020   0.722E-01    0.614E-01
DAV:   4    -0.213901009782E+04    0.75204E-03   -0.56459E-02  3930   0.388E-01    0.371E-01
DAV:   5    -0.213900931278E+04    0.78504E-03   -0.12072E-02  4065   0.179E-01    0.184E-01
DAV:   6    -0.213900933977E+04   -0.26988E-04   -0.25335E-03  3975   0.834E-02    0.113E-01
DAV:   7    -0.213900921578E+04    0.12399E-03   -0.58369E-04  2700   0.451E-02
   1 F= -.21390092E+04 E0= -.21389934E+04  d E =-.315962E-01

  free  energy   TOTEN  =     -2139.00921578 eV
  energy  without entropy=    -2138.97761961  energy(sigma->0) =    -2138.99341770
```

It started from PET-MAD's structure, slightly shaken. In 26 steps F fell by 0.27 eV, E0 ended at −2138.9934 eV, and the largest force ended at 0.063 eV/Å.

Its atoms are N 1 to 54, As 55 to 69, Se 70 to 93, Sb 94 to 106 and Ta 107 to 121. These are the relaxed atoms nearest to the defect, and any others that moved far.

| Atom | From the defect (Å) | Offset x, y, z (Å) | Moved (Å) |
|---|---|---|---|
| Sb106 (the defect's) | 0.00 | 0.00 0.00 0.00 |  |
| Sb97 | 2.89 | 2.27 1.55 −0.90 | 0.43 |
| Sb105 | 2.93 | −2.19 1.72 −0.91 | 0.55 |
| As56 | 2.97 | 0.08 −2.54 −1.53 | 0.36 |
| Se71 | 3.03 | 1.76 −1.79 1.68 | 0.17 |
| Se87 | 3.27 | −1.69 −2.11 1.83 | 0.48 |
| As64 | 3.41 | 1.89 2.36 1.58 | 0.05 |
| As59 | 3.41 | −1.81 2.41 1.60 | 0.12 |
| Sb94 | 3.85 | 0.13 −3.74 0.91 | 0.44 |
| As57 | 4.32 | 0.06 3.98 1.69 | 0.09 |
| As66 | 4.43 | −3.46 −2.26 −1.59 | 0.08 |
| Se91 | 4.46 | −1.71 −0.16 −4.11 | 0.04 |
| N5 | 4.48 | 0.04 −0.18 4.47 | 0.02 |
| Se75 | 4.51 | 1.86 −0.15 −4.10 | 0.03 |

E_defect − E_perfect = −2138.9934 − (−2114.3358) = −24.658 eV.

With the second sampling of k the same atoms gave this.

```
   1 F= -.21389364E+04 E0= -.21388941E+04  d E =-.844945E-01
```

There the difference is −2138.8941 − (−2114.2715) = −24.623 eV, which is the one used, as that mesh is denser. The error bar is √(0.035² + 0.003²), which is rounded to 0.04 eV.

Against the pure elements, E_f = −24.623 − (−25.543) = 0.92 ± 0.04 eV. It becomes 0.92 − (−0.23) = 1.16 eV when fixed by the rival phases.

#### The Sb-on-Ta antisite, on site Ta5

##### Charge 0

VASP printed this energy after each step of the relaxation, in eV, and then these last iterations.

```
   1 F= -.20875738E+04 E0= -.20875489E+04  d E =-.496532E-01
   1 F= -.20878852E+04 E0= -.20878739E+04  d E =-.208789E+04
   2 F= -.20879707E+04 E0= -.20879686E+04  d E =-.208797E+04
   3 F= -.20880381E+04 E0= -.20880370E+04  d E =-.208804E+04
   4 F= -.20879946E+04 E0= -.20879940E+04  d E =-.208799E+04
   5 F= -.20881230E+04 E0= -.20881223E+04  d E =-.208812E+04
   6 F= -.20881388E+04 E0= -.20881379E+04  d E =-.208814E+04
   7 F= -.20881411E+04 E0= -.20881404E+04  d E =-.208814E+04
   8 F= -.20881312E+04 E0= -.20881308E+04  d E =-.208813E+04
   9 F= -.20881488E+04 E0= -.20881480E+04  d E =-.208815E+04
  10 F= -.20881288E+04 E0= -.20881278E+04  d E =-.208813E+04
  11 F= -.20881603E+04 E0= -.20881598E+04  d E =-.208816E+04
  12 F= -.20881531E+04 E0= -.20881526E+04  d E =-.208815E+04
  13 F= -.20881763E+04 E0= -.20881757E+04  d E =-.208818E+04
  14 F= -.20881594E+04 E0= -.20881587E+04  d E =-.208816E+04
  15 F= -.20881750E+04 E0= -.20881744E+04  d E =-.208817E+04
  16 F= -.20881413E+04 E0= -.20881407E+04  d E =-.208814E+04
  17 F= -.20881876E+04 E0= -.20881869E+04  d E =-.208819E+04
  18 F= -.20881814E+04 E0= -.20881807E+04  d E =-.208818E+04
  19 F= -.20881904E+04 E0= -.20881898E+04  d E =-.208819E+04
  20 F= -.20881747E+04 E0= -.20881740E+04  d E =-.208817E+04
  21 F= -.20881916E+04 E0= -.20881910E+04  d E =-.208819E+04
  22 F= -.20881818E+04 E0= -.20881812E+04  d E =-.208818E+04
  23 F= -.20881928E+04 E0= -.20881921E+04  d E =-.208819E+04
  24 F= -.20881884E+04 E0= -.20881876E+04  d E =-.208819E+04
   1 F= -.20881884E+04 E0= -.20881877E+04  d E =-.140458E-02

       N       E                     dE             d eps       ncg     rms          rms(c)
DAV:   1    -0.208818842951E+04   -0.20882E+04   -0.31959E-04  2520   0.398E-02    0.233E-02
DAV:   2    -0.208818839765E+04    0.31867E-04   -0.20034E-04  2295   0.315E-02    0.146E-02
DAV:   3    -0.208818838757E+04    0.10079E-04   -0.49062E-05  1905   0.117E-02    0.833E-03
DAV:   4    -0.208818838977E+04   -0.22018E-05   -0.19211E-05  1860   0.667E-03
   1 F= -.20881884E+04 E0= -.20881877E+04  d E =-.140458E-02

  free  energy   TOTEN  =     -2088.18838977 eV
  energy  without entropy=    -2088.18698519  energy(sigma->0) =    -2088.18768748
```

It started from PET-MAD's structure, slightly shaken. In 26 steps F fell by 0.61 eV, E0 ended at −2088.1877 eV, and the largest force ended at 0.124 eV/Å.

Its atoms are N 1 to 54, As 55 to 69, Se 70 to 93, Sb 94 to 106 and Ta 107 to 120. These are the relaxed atoms nearest to the defect, and any others that moved far.

| Atom | From the defect (Å) | Offset x, y, z (Å) | Moved (Å) |
|---|---|---|---|
| Sb98 (the defect's) | 0.00 | 0.00 0.00 0.00 | 0.69 |
| N4 | 2.56 | −0.10 2.01 1.58 | 0.13 |
| Se81 | 2.65 | 2.04 −1.47 −0.83 | 0.46 |
| Se73 | 2.66 | −2.16 −1.30 −0.85 | 0.32 |
| N36 | 2.72 | 1.98 0.13 1.86 | 0.30 |
| N18 | 2.88 | −2.15 0.12 1.90 | 0.27 |
| Sb100 | 2.92 | 1.99 1.28 −1.71 | 0.44 |
| Ta111 | 3.22 | 1.80 −1.90 1.87 | 0.14 |
| Sb95 | 3.35 | −2.36 1.67 −1.69 | 0.52 |
| Ta107 | 3.39 | −2.05 −1.91 1.91 | 0.16 |
| Se76 | 3.48 | −0.14 −3.38 0.81 | 0.11 |
| Ta115 | 3.61 | 3.54 0.32 0.62 | 0.10 |
| Ta114 | 3.64 | 1.66 1.98 2.57 | 0.06 |
| Ta110 | 3.73 | −1.84 1.97 2.58 | 0.07 |

E_defect − E_perfect = −2088.1877 − (−2114.3358) = 26.148 eV.

With the second sampling of k the same atoms gave this.

```
   1 F= -.20881231E+04 E0= -.20880872E+04  d E =-.717898E-01
```

There the difference is −2088.0872 − (−2114.2715) = 26.184 eV, which is the one used, as that mesh is denser. The error bar is √(0.036² + 0.010²), which is rounded to 0.04 eV.

Against the pure elements, E_f = 26.184 + (−48.415) − (−25.543) = 3.31 ± 0.04 eV. It becomes 3.31 + (−3.15) − (−0.23) = 0.40 eV when fixed by the rival phases.

#### The Sb-on-As antisite, on site As3

##### Charge 0

VASP printed this energy after each step of the relaxation, in eV, and then these last iterations.

```
   1 F= -.21252233E+04 E0= -.21252007E+04  d E =-.452134E-01
   1 F= -.21251676E+04 E0= -.21251452E+04  d E =-.212517E+04
   2 F= -.21252816E+04 E0= -.21252590E+04  d E =-.212528E+04
   3 F= -.21252377E+04 E0= -.21252154E+04  d E =-.212524E+04
   4 F= -.21253042E+04 E0= -.21252818E+04  d E =-.212530E+04
   5 F= -.21252790E+04 E0= -.21252566E+04  d E =-.212528E+04
   6 F= -.21253094E+04 E0= -.21252871E+04  d E =-.212531E+04
   7 F= -.21253037E+04 E0= -.21252819E+04  d E =-.212530E+04
   8 F= -.21253105E+04 E0= -.21252893E+04  d E =-.212531E+04
   9 F= -.21253058E+04 E0= -.21252863E+04  d E =-.212531E+04
  10 F= -.21253176E+04 E0= -.21253014E+04  d E =-.212532E+04
  11 F= -.21253095E+04 E0= -.21253033E+04  d E =-.212531E+04
  12 F= -.21253214E+04 E0= -.21253141E+04  d E =-.212532E+04
  13 F= -.21253032E+04 E0= -.21252904E+04  d E =-.212530E+04
  14 F= -.21253245E+04 E0= -.21253161E+04  d E =-.212532E+04
  15 F= -.21253134E+04 E0= -.21253085E+04  d E =-.212531E+04
  16 F= -.21253258E+04 E0= -.21253181E+04  d E =-.212533E+04
  17 F= -.21253217E+04 E0= -.21253138E+04  d E =-.212532E+04
  18 F= -.21253265E+04 E0= -.21253193E+04  d E =-.212533E+04
  19 F= -.21253224E+04 E0= -.21253150E+04  d E =-.212532E+04
   1 F= -.21253225E+04 E0= -.21253150E+04  d E =-.149717E-01

       N       E                     dE             d eps       ncg     rms          rms(c)
DAV:   1    -0.212532248220E+04   -0.21253E+04   -0.17142E-04  2340   0.343E-02    0.170E-02
DAV:   2    -0.212532247220E+04    0.99981E-05   -0.98637E-05  1995   0.244E-02    0.107E-02
DAV:   3    -0.212532246045E+04    0.11758E-04   -0.20370E-05  1860   0.907E-03    0.674E-03
DAV:   4    -0.212532245868E+04    0.17691E-05   -0.99402E-06  1860   0.517E-03
   1 F= -.21253225E+04 E0= -.21253150E+04  d E =-.149717E-01

  free  energy   TOTEN  =     -2125.32245868 eV
  energy  without entropy=    -2125.30748699  energy(sigma->0) =    -2125.31497283
```

It started from PET-MAD's structure, slightly shaken. In 21 steps F fell by 0.10 eV, E0 ended at −2125.3150 eV, and the largest force ended at 0.125 eV/Å.

Its atoms are N 1 to 54, As 55 to 68, Se 69 to 92, Sb 93 to 105 and Ta 106 to 120. These are the relaxed atoms nearest to the defect, and any others that moved far.

| Atom | From the defect (Å) | Offset x, y, z (Å) | Moved (Å) |
|---|---|---|---|
| Sb93 (the defect's) | 0.00 | 0.00 0.00 0.00 | 0.20 |
| As58 | 2.61 | −1.83 −1.84 −0.29 | 0.07 |
| As63 | 2.61 | 1.84 −1.83 −0.29 | 0.07 |
| Se76 | 2.62 | 0.00 1.09 −2.38 | 0.13 |
| As61 | 3.60 | 3.59 −0.17 −0.15 | 0.04 |
| As66 | 3.60 | −3.59 −0.18 −0.14 | 0.06 |
| N30 | 3.63 | 1.72 −0.32 3.19 | 0.11 |
| N12 | 3.69 | −1.85 −0.33 3.17 | 0.10 |
| N15 | 4.11 | 0.02 −3.21 2.56 | 0.01 |
| N24 | 4.16 | 1.60 3.04 2.35 | 0.02 |
| Sb97 | 4.24 | 1.73 −2.67 −2.80 | 0.06 |
| Sb105 | 4.24 | −1.72 −2.68 −2.80 | 0.06 |
| N6 | 4.29 | −1.96 3.02 2.34 | 0.02 |
| Se92 | 4.34 | −3.56 0.97 −2.29 | 0.03 |

E_defect − E_perfect = −2125.3150 − (−2114.3358) = −10.979 eV.

With the second sampling of k the same atoms gave this.

```
   1 F= -.21252410E+04 E0= -.21252041E+04  d E =-.738730E-01
```

There the difference is −2125.2041 − (−2114.2715) = −10.933 eV, which is the one used, as that mesh is denser. The error bar is √(0.047² + 0.010²), which is rounded to 0.05 eV.

Against the pure elements, E_f = −10.933 − (−25.543) + (−14.596) = 0.01 ± 0.05 eV. It becomes 0.01 − (−0.23) + (0.15) = 0.40 eV when fixed by the rival phases.

#### The Sb-on-Se antisite, on site Se8

##### Charge 0

VASP printed this energy after each step of the relaxation, in eV, and then these last iterations.

```
   1 F= -.21246344E+04 E0= -.21245999E+04  d E =-.690841E-01
   1 F= -.21245382E+04 E0= -.21245284E+04  d E =-.212454E+04
   2 F= -.21247698E+04 E0= -.21247490E+04  d E =-.212477E+04
   3 F= -.21248337E+04 E0= -.21248224E+04  d E =-.212483E+04
   4 F= -.21248267E+04 E0= -.21248130E+04  d E =-.212483E+04
   5 F= -.21248534E+04 E0= -.21248377E+04  d E =-.212485E+04
   6 F= -.21248418E+04 E0= -.21248280E+04  d E =-.212484E+04
   7 F= -.21248678E+04 E0= -.21248540E+04  d E =-.212487E+04
   8 F= -.21248512E+04 E0= -.21248351E+04  d E =-.212485E+04
   9 F= -.21248799E+04 E0= -.21248644E+04  d E =-.212488E+04
  10 F= -.21248530E+04 E0= -.21248389E+04  d E =-.212485E+04
  11 F= -.21248961E+04 E0= -.21248812E+04  d E =-.212490E+04
  12 F= -.21248882E+04 E0= -.21248734E+04  d E =-.212489E+04
  13 F= -.21248999E+04 E0= -.21248843E+04  d E =-.212490E+04
  14 F= -.21248856E+04 E0= -.21248705E+04  d E =-.212489E+04
  15 F= -.21249036E+04 E0= -.21248889E+04  d E =-.212490E+04
  16 F= -.21248884E+04 E0= -.21248723E+04  d E =-.212489E+04
  17 F= -.21249088E+04 E0= -.21248935E+04  d E =-.212491E+04
  18 F= -.21248899E+04 E0= -.21248754E+04  d E =-.212489E+04
  19 F= -.21249126E+04 E0= -.21248975E+04  d E =-.212491E+04
  20 F= -.21249023E+04 E0= -.21248871E+04  d E =-.212490E+04
  21 F= -.21249157E+04 E0= -.21249006E+04  d E =-.212492E+04
  22 F= -.21249105E+04 E0= -.21248955E+04  d E =-.212491E+04
  23 F= -.21249208E+04 E0= -.21249058E+04  d E =-.212492E+04
  24 F= -.21249129E+04 E0= -.21248977E+04  d E =-.212491E+04
  25 F= -.21249263E+04 E0= -.21249112E+04  d E =-.212493E+04
  26 F= -.21249228E+04 E0= -.21249080E+04  d E =-.212492E+04
  27 F= -.21249320E+04 E0= -.21249168E+04  d E =-.212493E+04
  28 F= -.21249300E+04 E0= -.21249152E+04  d E =-.212493E+04
  29 F= -.21249360E+04 E0= -.21249214E+04  d E =-.212494E+04
  30 F= -.21249336E+04 E0= -.21249186E+04  d E =-.212493E+04
  31 F= -.21249394E+04 E0= -.21249249E+04  d E =-.212494E+04
  32 F= -.21249375E+04 E0= -.21249236E+04  d E =-.212494E+04
  33 F= -.21249418E+04 E0= -.21249275E+04  d E =-.212494E+04
  34 F= -.21249408E+04 E0= -.21249272E+04  d E =-.212494E+04
  35 F= -.21249440E+04 E0= -.21249300E+04  d E =-.212494E+04
   1 F= -.21249439E+04 E0= -.21249296E+04  d E =-.284916E-01

       N       E                     dE             d eps       ncg     rms          rms(c)
DAV:   1    -0.212515477188E+04   -0.21252E+04   -0.47415E+00  3825   0.381E+00    0.263E+00
DAV:   2    -0.212497969222E+04    0.17508E+00   -0.69992E-01  3810   0.179E+00    0.129E+00
DAV:   3    -0.212494652628E+04    0.33166E-01   -0.21426E-01  3975   0.759E-01    0.627E-01
DAV:   4    -0.212494471391E+04    0.18124E-02   -0.46691E-02  4320   0.357E-01    0.375E-01
DAV:   5    -0.212494394216E+04    0.77175E-03   -0.82685E-03  4125   0.164E-01    0.204E-01
DAV:   6    -0.212494388924E+04    0.52919E-04   -0.22811E-03  3945   0.891E-02
   1 F= -.21249439E+04 E0= -.21249296E+04  d E =-.284916E-01

  free  energy   TOTEN  =     -2124.94388924 eV
  energy  without entropy=    -2124.91539762  energy(sigma->0) =    -2124.92964343
```

It started from PET-MAD's structure, slightly shaken. In 37 steps F fell by 0.31 eV, E0 ended at −2124.9296 eV, and the largest force ended at 0.037 eV/Å.

Its atoms are N 1 to 54, As 55 to 69, Se 70 to 92, Sb 93 to 105 and Ta 106 to 120. These are the relaxed atoms nearest to the defect, and any others that moved far.

| Atom | From the defect (Å) | Offset x, y, z (Å) | Moved (Å) |
|---|---|---|---|
| Sb93 (the defect's) | 0.00 | 0.00 0.00 0.00 | 0.56 |
| As57 | 2.67 | −0.09 −1.51 2.20 | 0.38 |
| Sb96 | 2.81 | −2.08 −0.97 −1.63 | 0.83 |
| Sb100 | 2.88 | 1.52 −1.40 −2.00 | 0.31 |
| Sb94 | 3.36 | −1.86 2.64 0.92 | 0.09 |
| As55 | 3.37 | 0.01 2.31 −2.45 | 0.06 |
| Sb98 | 3.41 | 1.90 2.68 0.91 | 0.16 |
| Se84 | 3.63 | 3.55 −0.58 −0.51 | 0.22 |
| Se92 | 3.89 | −3.88 −0.22 0.09 | 0.56 |
| As64 | 3.99 | 1.64 −3.20 1.74 | 0.14 |
| As59 | 4.09 | −1.89 −3.12 1.85 | 0.24 |
| As62 | 4.17 | 3.46 −1.57 1.73 | 0.12 |
| Sb105 | 4.23 | −1.90 −3.71 −0.73 | 0.44 |
| Sb97 | 4.27 | 1.31 −3.99 −0.77 | 0.47 |
| As67 | 4.56 | −3.73 −1.54 2.14 | 0.33 |
| Se86 | 5.98 | −3.51 4.54 1.65 | 0.33 |
| Se78 | 6.02 | 3.52 4.58 1.70 | 0.35 |
| Sb102 | 6.14 | 5.32 2.91 0.98 | 0.33 |

E_defect − E_perfect = −2124.9296 − (−2114.3358) = −10.594 eV.

With the second sampling of k the same atoms gave this.

```
   1 F= -.21249337E+04 E0= -.21249066E+04  d E =-.542497E-01
```

There the difference is −2124.9066 − (−2114.2715) = −10.635 eV, which is the one used, as that mesh is denser. The error bar is √(0.041² + 0.002²), which is rounded to 0.04 eV.

Against the pure elements, E_f = −10.635 − (−25.543) + (−14.159) = 0.75 ± 0.04 eV. It becomes 0.75 − (−0.23) + (−0.07) = 0.91 eV when fixed by the rival phases.

#### The As vacancy, on site As5

##### Charge 0

VASP printed this energy after each step of the relaxation, in eV, and then these last iterations.

```
   1 F= -.20989522E+04 E0= -.20989292E+04  d E =-.458395E-01
   1 F= -.20984385E+04 E0= -.20984162E+04  d E =-.209844E+04
   2 F= -.20990905E+04 E0= -.20990681E+04  d E =-.209909E+04
   3 F= -.20991869E+04 E0= -.20991664E+04  d E =-.209919E+04
   4 F= -.20991349E+04 E0= -.20991197E+04  d E =-.209913E+04
   5 F= -.20992580E+04 E0= -.20992408E+04  d E =-.209926E+04
   6 F= -.20992115E+04 E0= -.20992063E+04  d E =-.209921E+04
   7 F= -.20992876E+04 E0= -.20992786E+04  d E =-.209929E+04
   8 F= -.20992543E+04 E0= -.20992503E+04  d E =-.209925E+04
   9 F= -.20992882E+04 E0= -.20992808E+04  d E =-.209929E+04
  10 F= -.20992885E+04 E0= -.20992814E+04  d E =-.209929E+04
  11 F= -.20993001E+04 E0= -.20992937E+04  d E =-.209930E+04
  12 F= -.20992954E+04 E0= -.20992887E+04  d E =-.209930E+04
  13 F= -.20993012E+04 E0= -.20992939E+04  d E =-.209930E+04
  14 F= -.20992912E+04 E0= -.20992840E+04  d E =-.209929E+04
  15 F= -.20993024E+04 E0= -.20992958E+04  d E =-.209930E+04
  16 F= -.20992898E+04 E0= -.20992831E+04  d E =-.209929E+04
  17 F= -.20993057E+04 E0= -.20992987E+04  d E =-.209931E+04
  18 F= -.20992945E+04 E0= -.20992878E+04  d E =-.209929E+04
   1 F= -.20992945E+04 E0= -.20992878E+04  d E =-.133357E-01

       N       E                     dE             d eps       ncg     rms          rms(c)
DAV:   1    -0.209929453993E+04   -0.20993E+04   -0.28488E-04  2205   0.378E-02    0.211E-02
DAV:   2    -0.209929450821E+04    0.31722E-04   -0.20622E-04  2190   0.320E-02    0.128E-02
DAV:   3    -0.209929451014E+04   -0.19360E-05   -0.28943E-05  1800   0.104E-02    0.837E-03
DAV:   4    -0.209929451202E+04   -0.18746E-05   -0.13278E-05  1800   0.600E-03
   1 F= -.20992945E+04 E0= -.20992878E+04  d E =-.133357E-01

  free  energy   TOTEN  =     -2099.29451202 eV
  energy  without entropy=    -2099.28117631  energy(sigma->0) =    -2099.28784417
```

It started from PET-MAD's structure, slightly shaken. In 20 steps F fell by 0.34 eV, E0 ended at −2099.2878 eV, and the largest force ended at 0.213 eV/Å.

Its atoms are N 1 to 54, As 55 to 68, Se 69 to 92, Sb 93 to 104 and Ta 105 to 119. These are the relaxed atoms nearest to the defect, and any others that moved far.

| Atom | From the defect (Å) | Offset x, y, z (Å) | Moved (Å) |
|---|---|---|---|
| Sb104 | 1.78 | 0.01 −0.45 −1.72 | 0.90 |
| As66 | 2.01 | −1.62 1.17 −0.23 | 0.66 |
| As57 | 2.02 | 1.62 1.17 −0.22 | 0.64 |
| N51 | 3.49 | −1.74 −1.40 2.68 | 0.19 |
| N15 | 3.50 | 1.74 −1.41 2.69 | 0.18 |
| N12 | 3.64 | −0.07 1.50 3.32 | 0.07 |
| As63 | 3.67 | 3.67 −0.11 −0.13 | 0.20 |
| As68 | 3.67 | −3.67 −0.12 −0.14 | 0.21 |
| Se76 | 3.94 | 1.87 2.80 −2.03 | 0.09 |
| Se92 | 3.94 | −1.86 2.80 −2.04 | 0.10 |
| Se86 | 4.03 | 0.00 −4.03 0.15 | 0.07 |
| Sb95 | 4.19 | 0.00 1.69 −3.83 | 0.00 |
| N5 | 4.20 | 1.79 −2.51 2.86 | 0.05 |
| N41 | 4.21 | −1.82 −2.50 2.85 | 0.05 |
| Sb96 | 4.78 | 3.89 −0.89 −2.63 | 0.35 |
| Sb100 | 4.78 | −3.89 −0.88 −2.64 | 0.36 |

E_defect − E_perfect = −2099.2878 − (−2114.3358) = 15.048 eV.

With the second sampling of k the same atoms gave this.

```
   1 F= -.20992835E+04 E0= -.20992589E+04  d E =-.490367E-01
```

There the difference is −2099.2589 − (−2114.2715) = 15.013 eV, which is the one used, as that mesh is denser. The error bar is √(0.035² + 0.017²), which is rounded to 0.04 eV.

Against the pure elements, E_f = 15.013 + (−14.596) = 0.42 ± 0.04 eV. It becomes 0.42 + (0.15) = 0.57 eV when fixed by the rival phases.

#### The As interstitial, from void 1

##### Charge 0

VASP printed this energy after each step of the relaxation, in eV, and then these last iterations.

```
   1 F= -.21277126E+04 E0= -.21276723E+04  d E =-.805903E-01
   1 F= -.21274146E+04 E0= -.21273869E+04  d E =-.212741E+04
   2 F= -.21278487E+04 E0= -.21278129E+04  d E =-.212785E+04
   3 F= -.21278983E+04 E0= -.21278775E+04  d E =-.212790E+04
   4 F= -.21279227E+04 E0= -.21279038E+04  d E =-.212792E+04
   5 F= -.21279336E+04 E0= -.21279127E+04  d E =-.212793E+04
   6 F= -.21279594E+04 E0= -.21279441E+04  d E =-.212796E+04
   7 F= -.21279357E+04 E0= -.21279249E+04  d E =-.212794E+04
   8 F= -.21279968E+04 E0= -.21279826E+04  d E =-.212800E+04
   9 F= -.21279707E+04 E0= -.21279554E+04  d E =-.212797E+04
  10 F= -.21280076E+04 E0= -.21279936E+04  d E =-.212801E+04
  11 F= -.21280032E+04 E0= -.21279910E+04  d E =-.212800E+04
  12 F= -.21280121E+04 E0= -.21279994E+04  d E =-.212801E+04
  13 F= -.21279999E+04 E0= -.21279848E+04  d E =-.212800E+04
  14 F= -.21280155E+04 E0= -.21280025E+04  d E =-.212802E+04
  15 F= -.21280071E+04 E0= -.21279955E+04  d E =-.212801E+04
  16 F= -.21280180E+04 E0= -.21280055E+04  d E =-.212802E+04
  17 F= -.21280131E+04 E0= -.21279996E+04  d E =-.212801E+04
  18 F= -.21280198E+04 E0= -.21280070E+04  d E =-.212802E+04
  19 F= -.21280167E+04 E0= -.21280046E+04  d E =-.212802E+04
  20 F= -.21280209E+04 E0= -.21280086E+04  d E =-.212802E+04
  21 F= -.21280161E+04 E0= -.21280030E+04  d E =-.212802E+04
   1 F= -.21280162E+04 E0= -.21280031E+04  d E =-.260835E-01

       N       E                     dE             d eps       ncg     rms          rms(c)
DAV:   1    -0.212801619918E+04   -0.21280E+04   -0.20747E-04  2295   0.344E-02    0.186E-02
DAV:   2    -0.212801616851E+04    0.30669E-04   -0.10484E-04  2055   0.264E-02    0.100E-02
DAV:   3    -0.212801617043E+04   -0.19139E-05   -0.20706E-05  1860   0.797E-03    0.729E-03
DAV:   4    -0.212801617193E+04   -0.15041E-05   -0.10002E-05  1860   0.522E-03
   1 F= -.21280162E+04 E0= -.21280031E+04  d E =-.260835E-01

  free  energy   TOTEN  =     -2128.01617193 eV
  energy  without entropy=    -2127.99008846  energy(sigma->0) =    -2128.00313019
```

It started from PET-MAD's structure, slightly shaken. In 23 steps F fell by 0.30 eV, E0 ended at −2128.0031 eV, and the largest force ended at 0.108 eV/Å.

Its atoms are N 1 to 54, As 55 to 70, Se 71 to 94, Sb 95 to 106 and Ta 107 to 121. These are the relaxed atoms nearest to the defect, and any others that moved far.

| Atom | From the defect (Å) | Offset x, y, z (Å) | Moved (Å) |
|---|---|---|---|
| As70 (the defect's) | 0.00 | 0.00 0.00 0.00 |  |
| As56 | 2.55 | 0.02 −2.33 −1.03 | 0.15 |
| Sb106 | 2.66 | −2.20 1.35 −0.61 | 0.47 |
| Sb98 | 2.66 | 2.22 1.35 −0.59 | 0.46 |
| As59 | 3.41 | −1.85 2.13 1.93 | 0.22 |
| As64 | 3.43 | 1.88 2.12 1.95 | 0.22 |
| Se72 | 3.49 | 1.82 −1.91 2.29 | 0.24 |
| Se88 | 3.57 | −1.77 −2.05 2.33 | 0.38 |
| Sb95 | 3.84 | 0.07 −3.57 1.42 | 0.24 |
| Se92 | 4.10 | −1.77 −0.16 −3.70 | 0.04 |
| Se76 | 4.12 | 1.81 −0.15 −3.70 | 0.04 |
| As57 | 4.24 | 0.02 3.70 2.07 | 0.29 |
| As66 | 4.37 | −3.56 −2.29 −1.09 | 0.08 |
| As61 | 4.40 | 3.62 −2.25 −1.12 | 0.05 |

E_defect − E_perfect = −2128.0031 − (−2114.3358) = −13.667 eV.

With the second sampling of k the same atoms gave this.

```
   1 F= -.21279156E+04 E0= -.21278801E+04  d E =-.708989E-01
```

There the difference is −2127.8801 − (−2114.2715) = −13.609 eV, which is the one used, as that mesh is denser. The error bar is √(0.059² + 0.011²), which is rounded to 0.06 eV.

Against the pure elements, E_f = −13.609 − (−14.596) = 0.99 ± 0.06 eV. It becomes 0.99 − (0.15) = 0.83 eV when fixed by the rival phases.

#### The As-on-Ta antisite, on site Ta5

##### Charge 0

VASP printed this energy after each step of the relaxation, in eV, and then these last iterations.

```
   1 F= -.20767254E+04 E0= -.20767170E+04  d E =-.168340E-01
   1 F= -.20765100E+04 E0= -.20765092E+04  d E =-.207651E+04
   2 F= -.20770626E+04 E0= -.20770597E+04  d E =-.207706E+04
   3 F= -.20768541E+04 E0= -.20768537E+04  d E =-.207685E+04
   4 F= -.20771449E+04 E0= -.20771444E+04  d E =-.207714E+04
   5 F= -.20770076E+04 E0= -.20770074E+04  d E =-.207701E+04
   6 F= -.20771795E+04 E0= -.20771791E+04  d E =-.207718E+04
   7 F= -.20771743E+04 E0= -.20771741E+04  d E =-.207717E+04
   8 F= -.20771980E+04 E0= -.20771979E+04  d E =-.207720E+04
   9 F= -.20771720E+04 E0= -.20771717E+04  d E =-.207717E+04
  10 F= -.20772161E+04 E0= -.20772159E+04  d E =-.207722E+04
  11 F= -.20772120E+04 E0= -.20772118E+04  d E =-.207721E+04
  12 F= -.20772226E+04 E0= -.20772224E+04  d E =-.207722E+04
  13 F= -.20772091E+04 E0= -.20772089E+04  d E =-.207721E+04
  14 F= -.20772246E+04 E0= -.20772244E+04  d E =-.207722E+04
  15 F= -.20771985E+04 E0= -.20771982E+04  d E =-.207720E+04
  16 F= -.20772294E+04 E0= -.20772291E+04  d E =-.207723E+04
  17 F= -.20772258E+04 E0= -.20772255E+04  d E =-.207723E+04
  18 F= -.20772315E+04 E0= -.20772312E+04  d E =-.207723E+04
  19 F= -.20772281E+04 E0= -.20772279E+04  d E =-.207723E+04
  20 F= -.20772325E+04 E0= -.20772323E+04  d E =-.207723E+04
  21 F= -.20772277E+04 E0= -.20772274E+04  d E =-.207723E+04
  22 F= -.20772331E+04 E0= -.20772329E+04  d E =-.207723E+04
  23 F= -.20772269E+04 E0= -.20772267E+04  d E =-.207723E+04
   1 F= -.20772269E+04 E0= -.20772267E+04  d E =-.435147E-03

       N       E                     dE             d eps       ncg     rms          rms(c)
DAV:   1    -0.207722698408E+04   -0.20772E+04   -0.37537E-04  2715   0.442E-02    0.243E-02
DAV:   2    -0.207722693729E+04    0.46790E-04   -0.18629E-04  2220   0.316E-02    0.167E-02
DAV:   3    -0.207722694597E+04   -0.86821E-05   -0.88403E-05  1995   0.134E-02    0.949E-03
DAV:   4    -0.207722694862E+04   -0.26418E-05   -0.22299E-05  1905   0.828E-03
   1 F= -.20772269E+04 E0= -.20772267E+04  d E =-.435147E-03

  free  energy   TOTEN  =     -2077.22694862 eV
  energy  without entropy=    -2077.22651347  energy(sigma->0) =    -2077.22673104
```

It started from PET-MAD's structure, slightly shaken. In 25 steps F fell by 0.50 eV, E0 ended at −2077.2267 eV, and the largest force ended at 0.127 eV/Å.

Its atoms are N 1 to 54, As 55 to 70, Se 71 to 94, Sb 95 to 106 and Ta 107 to 120. These are the relaxed atoms nearest to the defect, and any others that moved far.

| Atom | From the defect (Å) | Offset x, y, z (Å) | Moved (Å) |
|---|---|---|---|
| As60 (the defect's) | 0.00 | 0.00 0.00 0.00 | 0.82 |
| Se82 | 2.44 | 1.90 −1.32 −0.76 | 0.38 |
| Se74 | 2.46 | −2.04 −1.15 −0.75 | 0.16 |
| N36 | 2.75 | 1.95 0.25 1.93 | 0.32 |
| N4 | 2.77 | −0.15 2.20 1.68 | 0.09 |
| Sb100 | 2.81 | 1.82 1.45 −1.58 | 0.31 |
| N18 | 2.95 | −2.19 0.25 1.96 | 0.27 |
| Ta111 | 3.16 | 1.77 −1.76 1.93 | 0.15 |
| Ta107 | 3.38 | −2.10 −1.78 1.96 | 0.16 |
| Se77 | 3.38 | −0.16 −3.26 0.90 | 0.11 |
| Sb96 | 3.54 | −2.57 1.75 −1.70 | 0.68 |
| Ta115 | 3.57 | 3.48 0.46 0.66 | 0.08 |
| Ta114 | 3.72 | 1.61 2.10 2.61 | 0.08 |
| Ta120 | 3.83 | −3.74 0.48 0.71 | 0.07 |

E_defect − E_perfect = −2077.2267 − (−2114.3358) = 37.109 eV.

With the second sampling of k the same atoms gave this.

```
   1 F= -.20770827E+04 E0= -.20770466E+04  d E =-.721098E-01
```

There the difference is −2077.0466 − (−2114.2715) = 37.225 eV, which is the one used, as that mesh is denser. The error bar is √(0.116² + 0.012²), which is rounded to 0.12 eV.

Against the pure elements, E_f = 37.225 + (−48.415) − (−14.596) = 3.41 ± 0.12 eV. It becomes 3.41 + (−3.15) − (0.15) = 0.11 eV when fixed by the rival phases.

#### The As-on-Sb antisite, on site Sb1

##### Charge 0

VASP printed this energy after each step of the relaxation, in eV, and then these last iterations.

```
   1 F= -.21027810E+04 E0= -.21027584E+04  d E =-.452535E-01
   1 F= -.21028831E+04 E0= -.21028608E+04  d E =-.210288E+04
   2 F= -.21031509E+04 E0= -.21031283E+04  d E =-.210315E+04
   3 F= -.21029686E+04 E0= -.21029475E+04  d E =-.210297E+04
   4 F= -.21032615E+04 E0= -.21032395E+04  d E =-.210326E+04
   5 F= -.21031397E+04 E0= -.21031246E+04  d E =-.210314E+04
   6 F= -.21032911E+04 E0= -.21032767E+04  d E =-.210329E+04
   7 F= -.21032618E+04 E0= -.21032550E+04  d E =-.210326E+04
   8 F= -.21033221E+04 E0= -.21033103E+04  d E =-.210332E+04
   9 F= -.21033101E+04 E0= -.21033028E+04  d E =-.210331E+04
  10 F= -.21033277E+04 E0= -.21033214E+04  d E =-.210333E+04
  11 F= -.21033162E+04 E0= -.21033080E+04  d E =-.210332E+04
  12 F= -.21033330E+04 E0= -.21033251E+04  d E =-.210333E+04
  13 F= -.21033213E+04 E0= -.21033154E+04  d E =-.210332E+04
  14 F= -.21033346E+04 E0= -.21033282E+04  d E =-.210333E+04
  15 F= -.21033178E+04 E0= -.21033097E+04  d E =-.210332E+04
  16 F= -.21033360E+04 E0= -.21033287E+04  d E =-.210334E+04
  17 F= -.21033286E+04 E0= -.21033228E+04  d E =-.210333E+04
  18 F= -.21033373E+04 E0= -.21033306E+04  d E =-.210334E+04
  19 F= -.21033341E+04 E0= -.21033269E+04  d E =-.210333E+04
   1 F= -.21033341E+04 E0= -.21033269E+04  d E =-.142959E-01

       N       E                     dE             d eps       ncg     rms          rms(c)
DAV:   1    -0.210333411015E+04   -0.21033E+04   -0.18638E-04  2280   0.305E-02    0.175E-02
DAV:   2    -0.210333409024E+04    0.19914E-04   -0.12515E-04  2100   0.253E-02    0.103E-02
DAV:   3    -0.210333408699E+04    0.32451E-05   -0.19674E-05  1860   0.802E-03    0.770E-03
DAV:   4    -0.210333408651E+04    0.48496E-06   -0.95953E-06  1860   0.450E-03
   1 F= -.21033341E+04 E0= -.21033269E+04  d E =-.142959E-01

  free  energy   TOTEN  =     -2103.33408651 eV
  energy  without entropy=    -2103.31979059  energy(sigma->0) =    -2103.32693855
```

It started from PET-MAD's structure, slightly shaken. In 21 steps F fell by 0.55 eV, E0 ended at −2103.3269 eV, and the largest force ended at 0.100 eV/Å.

Its atoms are N 1 to 54, As 55 to 70, Se 71 to 94, Sb 95 to 105 and Ta 106 to 120. These are the relaxed atoms nearest to the defect, and any others that moved far.

| Atom | From the defect (Å) | Offset x, y, z (Å) | Moved (Å) |
|---|---|---|---|
| As60 (the defect's) | 0.00 | 0.00 0.00 0.00 | 0.24 |
| Se72 | 2.39 | 1.71 1.43 0.87 | 0.14 |
| Se88 | 2.40 | −1.71 1.44 0.88 | 0.13 |
| As56 | 2.49 | 0.00 1.00 −2.28 | 0.08 |
| N6 | 3.51 | −0.17 −1.12 3.32 | 0.24 |
| Sb102 | 3.53 | −3.52 −0.25 0.13 | 0.07 |
| Sb98 | 3.54 | 3.53 −0.25 0.12 | 0.07 |
| As66 | 3.70 | −1.76 −0.50 −3.21 | 0.04 |
| As55 | 3.70 | 1.76 −0.49 −3.22 | 0.04 |
| Se78 | 3.83 | 1.76 −3.22 −1.08 | 0.02 |
| Se94 | 3.86 | −1.79 −3.24 −1.09 | 0.01 |
| N1 | 4.27 | 0.25 −0.62 4.22 | 0.14 |
| As67 | 4.35 | −3.58 0.91 −2.30 | 0.03 |
| As62 | 4.36 | 3.59 0.91 −2.30 | 0.03 |

E_defect − E_perfect = −2103.3269 − (−2114.3358) = 11.009 eV.

With the second sampling of k the same atoms gave this.

```
   1 F= -.21032532E+04 E0= -.21032167E+04  d E =-.728569E-01
```

There the difference is −2103.2168 − (−2114.2715) = 11.055 eV, which is the one used, as that mesh is denser. The error bar is √(0.046² + 0.009²), which is rounded to 0.05 eV.

Against the pure elements, E_f = 11.055 + (−25.543) − (−14.596) = 0.11 ± 0.05 eV. It becomes 0.11 + (−0.23) − (0.15) = −0.28 eV when fixed by the rival phases.

#### The As-on-Se antisite, on site Se8

##### Charge 0

VASP printed this energy after each step of the relaxation, in eV, and then these last iterations.

```
   1 F= -.21140492E+04 E0= -.21140232E+04  d E =-.521169E-01
   1 F= -.21138443E+04 E0= -.21138345E+04  d E =-.211384E+04
   2 F= -.21141764E+04 E0= -.21141588E+04  d E =-.211418E+04
   3 F= -.21141987E+04 E0= -.21141875E+04  d E =-.211420E+04
   4 F= -.21142093E+04 E0= -.21141941E+04  d E =-.211421E+04
   5 F= -.21142256E+04 E0= -.21142081E+04  d E =-.211423E+04
   6 F= -.21142306E+04 E0= -.21142179E+04  d E =-.211423E+04
   7 F= -.21142444E+04 E0= -.21142313E+04  d E =-.211424E+04
   8 F= -.21142364E+04 E0= -.21142199E+04  d E =-.211424E+04
   9 F= -.21142480E+04 E0= -.21142325E+04  d E =-.211425E+04
  10 F= -.21142473E+04 E0= -.21142348E+04  d E =-.211425E+04
  11 F= -.21142657E+04 E0= -.21142514E+04  d E =-.211427E+04
  12 F= -.21142699E+04 E0= -.21142548E+04  d E =-.211427E+04
  13 F= -.21142775E+04 E0= -.21142629E+04  d E =-.211428E+04
  14 F= -.21142786E+04 E0= -.21142647E+04  d E =-.211428E+04
  15 F= -.21142841E+04 E0= -.21142704E+04  d E =-.211428E+04
  16 F= -.21142814E+04 E0= -.21142667E+04  d E =-.211428E+04
  17 F= -.21142852E+04 E0= -.21142709E+04  d E =-.211429E+04
  18 F= -.21142798E+04 E0= -.21142665E+04  d E =-.211428E+04
  19 F= -.21142881E+04 E0= -.21142742E+04  d E =-.211429E+04
  20 F= -.21142831E+04 E0= -.21142687E+04  d E =-.211428E+04
  21 F= -.21142905E+04 E0= -.21142762E+04  d E =-.211429E+04
  22 F= -.21142851E+04 E0= -.21142713E+04  d E =-.211429E+04
  23 F= -.21142910E+04 E0= -.21142772E+04  d E =-.211429E+04
  24 F= -.21142831E+04 E0= -.21142686E+04  d E =-.211428E+04
   1 F= -.21142831E+04 E0= -.21142686E+04  d E =-.290047E-01

       N       E                     dE             d eps       ncg     rms          rms(c)
DAV:   1    -0.211428318385E+04   -0.21143E+04   -0.28781E-04  2490   0.389E-02    0.234E-02
DAV:   2    -0.211428314806E+04    0.35795E-04   -0.32548E-04  2535   0.397E-02    0.123E-02
DAV:   3    -0.211428314222E+04    0.58359E-05   -0.30379E-05  1890   0.112E-02    0.648E-03
DAV:   4    -0.211428314396E+04   -0.17350E-05   -0.63690E-06  1860   0.417E-03
   1 F= -.21142831E+04 E0= -.21142686E+04  d E =-.290047E-01

  free  energy   TOTEN  =     -2114.28314396 eV
  energy  without entropy=    -2114.25413923  energy(sigma->0) =    -2114.26864159
```

It started from PET-MAD's structure, slightly shaken. In 26 steps F fell by 0.23 eV, E0 ended at −2114.2686 eV, and the largest force ended at 0.117 eV/Å.

Its atoms are N 1 to 54, As 55 to 70, Se 71 to 93, Sb 94 to 105 and Ta 106 to 120. These are the relaxed atoms nearest to the defect, and any others that moved far.

| Atom | From the defect (Å) | Offset x, y, z (Å) | Moved (Å) |
|---|---|---|---|
| As60 (the defect's) | 0.00 | 0.00 0.00 0.00 | 0.37 |
| As57 | 2.48 | −0.01 −1.27 2.13 | 0.24 |
| Sb96 | 2.65 | −1.74 −1.06 −1.69 | 0.49 |
| Sb100 | 2.65 | 1.70 −1.09 −1.72 | 0.45 |
| As55 | 3.39 | 0.00 2.43 −2.37 | 0.02 |
| Sb98 | 3.42 | 1.85 2.69 1.02 | 0.09 |
| Sb94 | 3.43 | −1.84 2.71 1.01 | 0.08 |
| Se85 | 3.69 | 3.67 −0.28 −0.21 | 0.12 |
| Se93 | 3.72 | −3.70 −0.25 −0.16 | 0.15 |
| As65 | 3.93 | 1.74 −2.98 1.88 | 0.15 |
| As59 | 3.94 | −1.77 −2.96 1.90 | 0.18 |
| Sb97 | 4.14 | 1.61 −3.76 −0.65 | 0.28 |
| Sb105 | 4.15 | −1.69 −3.73 −0.65 | 0.27 |
| As63 | 4.31 | 3.57 −1.39 1.98 | 0.07 |

E_defect − E_perfect = −2114.2686 − (−2114.3358) = 0.067 eV.

With the second sampling of k the same atoms gave this.

```
   1 F= -.21142372E+04 E0= -.21142085E+04  d E =-.573789E-01
```

There the difference is −2114.2085 − (−2114.2715) = 0.063 eV, which is the one used, as that mesh is denser. The error bar is √(0.004² + 0.014²), which is rounded to 0.02 eV.

Against the pure elements, E_f = 0.063 − (−14.596) + (−14.159) = 0.50 ± 0.02 eV. It becomes 0.50 − (0.15) + (−0.07) = 0.27 eV when fixed by the rival phases.

#### The Se vacancy, on site Se8

##### Charge 0

VASP printed this energy after each step of the relaxation, in eV, and then these last iterations.

```
   1 F= -.20992313E+04 E0= -.20992076E+04  d E =-.474009E-01
   1 F= -.20987142E+04 E0= -.20986913E+04  d E =-.209871E+04
   2 F= -.20993906E+04 E0= -.20993678E+04  d E =-.209939E+04
   3 F= -.20993998E+04 E0= -.20993826E+04  d E =-.209940E+04
   4 F= -.20993314E+04 E0= -.20993219E+04  d E =-.209933E+04
   5 F= -.20995248E+04 E0= -.20995112E+04  d E =-.209952E+04
   6 F= -.20994983E+04 E0= -.20994908E+04  d E =-.209950E+04
   7 F= -.20995561E+04 E0= -.20995472E+04  d E =-.209956E+04
   8 F= -.20995608E+04 E0= -.20995548E+04  d E =-.209956E+04
   9 F= -.20995660E+04 E0= -.20995597E+04  d E =-.209957E+04
  10 F= -.20995654E+04 E0= -.20995576E+04  d E =-.209957E+04
  11 F= -.20995674E+04 E0= -.20995606E+04  d E =-.209957E+04
  12 F= -.20995629E+04 E0= -.20995569E+04  d E =-.209956E+04
  13 F= -.20995702E+04 E0= -.20995637E+04  d E =-.209957E+04
  14 F= -.20995652E+04 E0= -.20995574E+04  d E =-.209957E+04
  15 F= -.20995738E+04 E0= -.20995669E+04  d E =-.209957E+04
  16 F= -.20995683E+04 E0= -.20995622E+04  d E =-.209957E+04
  17 F= -.20995751E+04 E0= -.20995684E+04  d E =-.209958E+04
  18 F= -.20995655E+04 E0= -.20995579E+04  d E =-.209957E+04
  19 F= -.20995766E+04 E0= -.20995696E+04  d E =-.209958E+04
  20 F= -.20995664E+04 E0= -.20995600E+04  d E =-.209957E+04
  21 F= -.20995782E+04 E0= -.20995714E+04  d E =-.209958E+04
  22 F= -.20995748E+04 E0= -.20995678E+04  d E =-.209957E+04
   1 F= -.20995748E+04 E0= -.20995678E+04  d E =-.140117E-01

       N       E                     dE             d eps       ncg     rms          rms(c)
DAV:   1    -0.209957481832E+04   -0.20996E+04   -0.32868E-04  2400   0.471E-02    0.223E-02
DAV:   2    -0.209957478714E+04    0.31175E-04   -0.23834E-04  2235   0.361E-02    0.159E-02
DAV:   3    -0.209957477285E+04    0.14296E-04   -0.50492E-05  1800   0.124E-02    0.972E-03
DAV:   4    -0.209957477354E+04   -0.69206E-06   -0.27098E-05  1800   0.828E-03
   1 F= -.20995748E+04 E0= -.20995678E+04  d E =-.140117E-01

  free  energy   TOTEN  =     -2099.57477354 eV
  energy  without entropy=    -2099.56076186  energy(sigma->0) =    -2099.56776770
```

It started from PET-MAD's structure, slightly shaken. In 24 steps F fell by 0.34 eV, E0 ended at −2099.5678 eV, and the largest force ended at 0.132 eV/Å.

Its atoms are N 1 to 54, As 55 to 69, Se 70 to 92, Sb 93 to 104 and Ta 105 to 119. These are the relaxed atoms nearest to the defect, and any others that moved far.

| Atom | From the defect (Å) | Offset x, y, z (Å) | Moved (Å) |
|---|---|---|---|
| Sb95 | 1.74 | −1.22 −0.95 −0.81 | 1.17 |
| As57 | 2.03 | −0.24 −1.03 1.73 | 0.50 |
| Sb99 | 2.98 | 1.73 −1.24 −2.09 | 0.30 |
| Se92 | 3.43 | −3.43 0.07 0.22 | 0.27 |
| As55 | 3.48 | 0.03 2.75 −2.13 | 0.05 |
| Se84 | 3.55 | 3.55 0.06 −0.19 | 0.20 |
| As64 | 3.60 | 1.61 −2.66 1.81 | 0.29 |
| Sb97 | 3.73 | 1.74 3.08 1.18 | 0.09 |
| Sb93 | 3.76 | −1.68 3.15 1.19 | 0.14 |
| As59 | 4.07 | −1.89 −2.83 2.23 | 0.26 |
| As62 | 4.09 | 3.43 −1.00 1.99 | 0.25 |
| Sb104 | 4.21 | −2.03 −3.67 −0.33 | 0.31 |
| Sb96 | 4.24 | 1.91 −3.74 −0.60 | 0.16 |
| Se72 | 4.49 | −0.06 −2.19 −3.91 | 0.11 |

E_defect − E_perfect = −2099.5678 − (−2114.3358) = 14.768 eV.

With the second sampling of k the same atoms gave this.

```
   1 F= -.20994839E+04 E0= -.20994460E+04  d E =-.758185E-01
```

There the difference is −2099.4460 − (−2114.2715) = 14.826 eV, which is the one used, as that mesh is denser. The error bar is √(0.058² + 0.009²), which is rounded to 0.06 eV.

Against the pure elements, E_f = 14.826 + (−14.159) = 0.67 ± 0.06 eV. It becomes 0.67 + (−0.07) = 0.59 eV when fixed by the rival phases.

#### The Se interstitial, from void 1

##### Charge 0

VASP printed this energy after each step of the relaxation, in eV, and then these last iterations.

```
   1 F= -.21282918E+04 E0= -.21282663E+04  d E =-.510516E-01
   1 F= -.21278778E+04 E0= -.21278572E+04  d E =-.212788E+04
   2 F= -.21283898E+04 E0= -.21283672E+04  d E =-.212839E+04
   3 F= -.21283734E+04 E0= -.21283681E+04  d E =-.212837E+04
   4 F= -.21284352E+04 E0= -.21284288E+04  d E =-.212844E+04
   5 F= -.21283992E+04 E0= -.21283852E+04  d E =-.212840E+04
   6 F= -.21284941E+04 E0= -.21284873E+04  d E =-.212849E+04
   7 F= -.21284542E+04 E0= -.21284493E+04  d E =-.212845E+04
   8 F= -.21285057E+04 E0= -.21284999E+04  d E =-.212851E+04
   9 F= -.21284925E+04 E0= -.21284873E+04  d E =-.212849E+04
  10 F= -.21285112E+04 E0= -.21285060E+04  d E =-.212851E+04
  11 F= -.21284989E+04 E0= -.21284942E+04  d E =-.212850E+04
  12 F= -.21285172E+04 E0= -.21285121E+04  d E =-.212852E+04
  13 F= -.21284916E+04 E0= -.21284865E+04  d E =-.212849E+04
  14 F= -.21285229E+04 E0= -.21285179E+04  d E =-.212852E+04
  15 F= -.21285221E+04 E0= -.21285175E+04  d E =-.212852E+04
  16 F= -.21285266E+04 E0= -.21285218E+04  d E =-.212853E+04
  17 F= -.21285249E+04 E0= -.21285202E+04  d E =-.212852E+04
  18 F= -.21285290E+04 E0= -.21285245E+04  d E =-.212853E+04
  19 F= -.21285258E+04 E0= -.21285213E+04  d E =-.212853E+04
  20 F= -.21285309E+04 E0= -.21285264E+04  d E =-.212853E+04
  21 F= -.21285274E+04 E0= -.21285228E+04  d E =-.212853E+04
  22 F= -.21285330E+04 E0= -.21285285E+04  d E =-.212853E+04
  23 F= -.21285307E+04 E0= -.21285265E+04  d E =-.212853E+04
  24 F= -.21285343E+04 E0= -.21285300E+04  d E =-.212853E+04
   1 F= -.21285325E+04 E0= -.21285283E+04  d E =-.837286E-02

       N       E                     dE             d eps       ncg     rms          rms(c)
...
DAV:   2    -0.212856549730E+04    0.45834E+00   -0.15899E+00  4140   0.301E+00    0.163E+00
DAV:   3    -0.212853783946E+04    0.27658E-01   -0.41978E-01  3915   0.922E-01    0.854E-01
DAV:   4    -0.212853340701E+04    0.44324E-02   -0.68433E-02  4140   0.496E-01    0.485E-01
DAV:   5    -0.212853255433E+04    0.85269E-03   -0.22354E-02  3990   0.253E-01    0.209E-01
DAV:   6    -0.212853253599E+04    0.18334E-04   -0.37834E-03  3975   0.117E-01    0.139E-01
DAV:   7    -0.212853252174E+04    0.14256E-04   -0.82331E-04  3225   0.528E-02
   1 F= -.21285325E+04 E0= -.21285283E+04  d E =-.837286E-02

  free  energy   TOTEN  =     -2128.53252174 eV
  energy  without entropy=    -2128.52414888  energy(sigma->0) =    -2128.52833531
```

It started from PET-MAD's structure, slightly shaken. In 26 steps F fell by 0.24 eV, E0 ended at −2128.5283 eV, and the largest force ended at 0.068 eV/Å.

Its atoms are N 1 to 54, As 55 to 69, Se 70 to 94, Sb 95 to 106 and Ta 107 to 121. These are the relaxed atoms nearest to the defect, and any others that moved far.

| Atom | From the defect (Å) | Offset x, y, z (Å) | Moved (Å) |
|---|---|---|---|
| Se94 (the defect's) | 0.00 | 0.00 0.00 0.00 |  |
| Sb106 | 2.54 | −2.22 1.22 0.15 | 0.57 |
| Sb98 | 2.55 | 2.25 1.18 0.14 | 0.54 |
| As56 | 3.10 | 0.04 −3.01 −0.75 | 0.28 |
| Se91 | 3.72 | −1.76 −0.76 −3.19 | 0.08 |
| Se75 | 3.76 | 1.84 −0.75 −3.20 | 0.07 |
| As64 | 3.77 | 1.85 1.99 2.61 | 0.22 |
| As59 | 3.78 | −1.82 2.01 2.63 | 0.25 |
| Se71 | 3.80 | 1.80 −2.16 2.56 | 0.10 |
| Se87 | 3.91 | −1.72 −2.32 2.63 | 0.11 |
| Se72 | 4.02 | 0.02 2.46 −3.19 | 0.12 |
| Sb97 | 4.27 | −1.82 3.58 −1.45 | 0.21 |
| Sb101 | 4.28 | 1.87 3.56 −1.46 | 0.21 |
| Sb95 | 4.32 | 0.10 −3.93 1.79 | 0.09 |
| As67 | 5.89 | −3.56 3.72 2.87 | 0.31 |
| As69 | 6.33 | −5.33 2.05 2.73 | 0.32 |
| Sb105 | 6.55 | −5.32 3.69 −0.98 | 0.36 |

E_defect − E_perfect = −2128.5283 − (−2114.3358) = −14.193 eV.

With the second sampling of k the same atoms gave this.

```
   1 F= -.21283533E+04 E0= -.21283208E+04  d E =-.649902E-01
```

There the difference is −2128.3208 − (−2114.2715) = −14.049 eV, which is the one used, as that mesh is denser. The error bar is √(0.143² + 0.004²), which is rounded to 0.15 eV.

Against the pure elements, E_f = −14.049 − (−14.159) = 0.11 ± 0.15 eV. It becomes 0.11 − (−0.07) = 0.18 eV when fixed by the rival phases.

Another start, from void 6, ended at nearly the same energy.

```
1 F= -.21285300E+04 E0= -.21285254E+04  d E =-.920402E-02
```

#### The Se-on-Sb antisite, on site Sb4

##### Charge 0

VASP printed this energy after each step of the relaxation, in eV, and then these last iterations.

```
   1 F= -.21036840E+04 E0= -.21036606E+04  d E =-.468183E-01
   1 F= -.21034324E+04 E0= -.21034093E+04  d E =-.210343E+04
   2 F= -.21037333E+04 E0= -.21037101E+04  d E =-.210373E+04
   3 F= -.21036924E+04 E0= -.21036706E+04  d E =-.210369E+04
   4 F= -.21037685E+04 E0= -.21037466E+04  d E =-.210377E+04
   5 F= -.21037611E+04 E0= -.21037476E+04  d E =-.210376E+04
   6 F= -.21037684E+04 E0= -.21037595E+04  d E =-.210377E+04
   7 F= -.21037367E+04 E0= -.21037274E+04  d E =-.210374E+04
   8 F= -.21037911E+04 E0= -.21037842E+04  d E =-.210379E+04
   9 F= -.21037871E+04 E0= -.21037834E+04  d E =-.210379E+04
  10 F= -.21037934E+04 E0= -.21037869E+04  d E =-.210379E+04
  11 F= -.21037783E+04 E0= -.21037684E+04  d E =-.210378E+04
  12 F= -.21037956E+04 E0= -.21037901E+04  d E =-.210380E+04
  13 F= -.21037741E+04 E0= -.21037710E+04  d E =-.210377E+04
  14 F= -.21038086E+04 E0= -.21038019E+04  d E =-.210381E+04
  15 F= -.21037969E+04 E0= -.21037905E+04  d E =-.210380E+04
  16 F= -.21038080E+04 E0= -.21038025E+04  d E =-.210381E+04
  17 F= -.21037953E+04 E0= -.21037896E+04  d E =-.210380E+04
  18 F= -.21038112E+04 E0= -.21038051E+04  d E =-.210381E+04
  19 F= -.21038047E+04 E0= -.21037986E+04  d E =-.210380E+04
  20 F= -.21038128E+04 E0= -.21038070E+04  d E =-.210381E+04
   1 F= -.21038107E+04 E0= -.21038045E+04  d E =-.125223E-01

       N       E                     dE             d eps       ncg     rms          rms(c)
DAV:   1    -0.210398838883E+04   -0.21040E+04   -0.29653E+00  3780   0.270E+00    0.224E+00
DAV:   2    -0.210383809879E+04    0.15029E+00   -0.50037E-01  3795   0.144E+00    0.978E-01
DAV:   3    -0.210381201983E+04    0.26079E-01   -0.16235E-01  3930   0.576E-01    0.496E-01
DAV:   4    -0.210381140757E+04    0.61226E-03   -0.37961E-02  4095   0.302E-01    0.271E-01
DAV:   5    -0.210381079245E+04    0.61512E-03   -0.76430E-03  4065   0.139E-01    0.141E-01
DAV:   6    -0.210381072648E+04    0.65963E-04   -0.11060E-03  3330   0.591E-02
   1 F= -.21038107E+04 E0= -.21038045E+04  d E =-.125223E-01

  free  energy   TOTEN  =     -2103.81072648 eV
  energy  without entropy=    -2103.79820421  energy(sigma->0) =    -2103.80446535
```

It started from PET-MAD's structure, slightly shaken. In 22 steps F fell by 0.13 eV, E0 ended at −2103.8045 eV, and the largest force ended at 0.079 eV/Å.

Its atoms are N 1 to 54, As 55 to 69, Se 70 to 94, Sb 95 to 105 and Ta 106 to 120. These are the relaxed atoms nearest to the defect, and any others that moved far.

| Atom | From the defect (Å) | Offset x, y, z (Å) | Moved (Å) |
|---|---|---|---|
| Se78 (the defect's) | 0.00 | 0.00 0.00 0.00 | 0.31 |
| As64 | 2.36 | 0.00 0.49 2.31 | 0.35 |
| Sb100 | 2.64 | −0.01 2.28 −1.32 | 0.14 |
| Se75 | 3.58 | −0.01 −1.85 −3.07 | 0.02 |
| Se86 | 3.85 | 1.76 3.36 0.60 | 0.06 |
| Se77 | 3.85 | −1.79 3.35 0.60 | 0.07 |
| Sb101 | 3.86 | 3.85 −0.23 0.14 | 0.30 |
| Se81 | 3.88 | 1.83 1.26 −3.18 | 0.07 |
| Se72 | 3.88 | −1.85 1.27 −3.17 | 0.08 |
| Sb105 | 3.89 | −3.88 −0.24 0.15 | 0.31 |
| As62 | 3.89 | 1.75 2.19 2.70 | 0.14 |
| As57 | 3.90 | −1.76 2.18 2.71 | 0.14 |
| Se71 | 4.28 | −0.01 −3.31 2.70 | 0.08 |
| As61 | 4.29 | 1.78 −3.85 −0.59 | 0.07 |

E_defect − E_perfect = −2103.8045 − (−2114.3358) = 10.531 eV.

With the second sampling of k the same atoms gave this.

```
   1 F= -.21038142E+04 E0= -.21037898E+04  d E =-.488733E-01
```

There the difference is −2103.7898 − (−2114.2715) = 10.482 eV, which is the one used, as that mesh is denser. The error bar is √(0.049² + 0.005²), which is rounded to 0.05 eV.

Against the pure elements, E_f = 10.482 + (−25.543) − (−14.159) = −0.90 ± 0.05 eV. It becomes −0.90 + (−0.23) − (−0.07) = −1.06 eV when fixed by the rival phases.

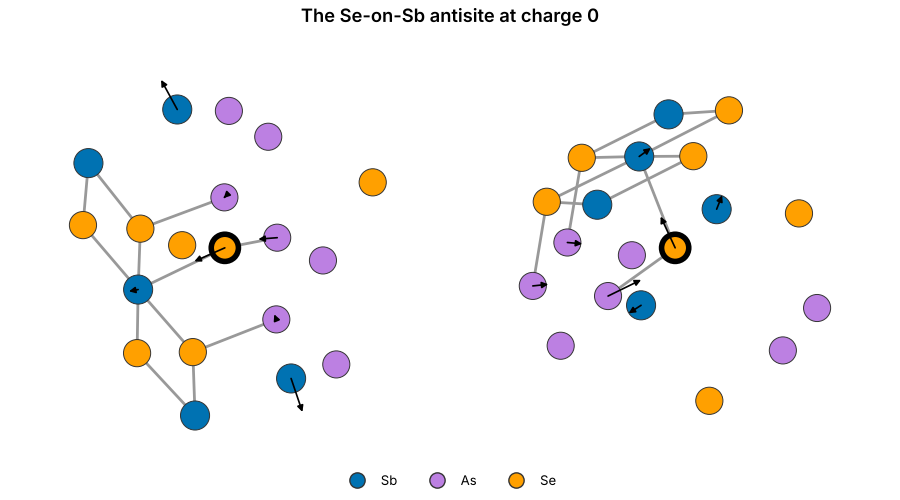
The relaxed atoms within 4.6 Å of the Se-on-Sb antisite at charge 0, in two views. The defect's own atom has a thick black ring. An arrow starts at an atom's new place and shows the move that brought it there, 3 times enlarged, where that is over 0.1 Å.

#### The Se-on-As antisite, on site As2

##### Charge 0

VASP printed this energy after each step of the relaxation, in eV, and then these last iterations.

```
   1 F= -.21137887E+04 E0= -.21137676E+04  d E =-.421235E-01
   1 F= -.21135605E+04 E0= -.21135526E+04  d E =-.211356E+04
   2 F= -.21138642E+04 E0= -.21138512E+04  d E =-.211386E+04
   3 F= -.21137530E+04 E0= -.21137392E+04  d E =-.211375E+04
   4 F= -.21138902E+04 E0= -.21138745E+04  d E =-.211389E+04
   5 F= -.21138881E+04 E0= -.21138674E+04  d E =-.211389E+04
   6 F= -.21139015E+04 E0= -.21138804E+04  d E =-.211390E+04
   7 F= -.21138946E+04 E0= -.21138728E+04  d E =-.211389E+04
   8 F= -.21139086E+04 E0= -.21138864E+04  d E =-.211391E+04
   9 F= -.21138919E+04 E0= -.21138685E+04  d E =-.211389E+04
  10 F= -.21139183E+04 E0= -.21138950E+04  d E =-.211392E+04
  11 F= -.21139091E+04 E0= -.21138866E+04  d E =-.211391E+04
  12 F= -.21139247E+04 E0= -.21139018E+04  d E =-.211392E+04
  13 F= -.21139050E+04 E0= -.21138815E+04  d E =-.211391E+04
  14 F= -.21139263E+04 E0= -.21139030E+04  d E =-.211393E+04
  15 F= -.21139048E+04 E0= -.21138827E+04  d E =-.211390E+04
  16 F= -.21139300E+04 E0= -.21139071E+04  d E =-.211393E+04
  17 F= -.21139250E+04 E0= -.21139021E+04  d E =-.211393E+04
  18 F= -.21139305E+04 E0= -.21139075E+04  d E =-.211393E+04
  19 F= -.21139225E+04 E0= -.21138997E+04  d E =-.211392E+04
   1 F= -.21139225E+04 E0= -.21138997E+04  d E =-.457262E-01

       N       E                     dE             d eps       ncg     rms          rms(c)
DAV:   1    -0.211392255788E+04   -0.21139E+04   -0.12620E-04  2145   0.256E-02    0.145E-02
DAV:   2    -0.211392255448E+04    0.34008E-05   -0.18335E-04  2100   0.235E-02    0.132E-02
DAV:   3    -0.211392253707E+04    0.17410E-04   -0.59233E-05  1860   0.933E-03    0.653E-03
DAV:   4    -0.211392254239E+04   -0.53247E-05   -0.65534E-06  1860   0.419E-03
   1 F= -.21139225E+04 E0= -.21138997E+04  d E =-.457262E-01

  free  energy   TOTEN  =     -2113.92254239 eV
  energy  without entropy=    -2113.87681619  energy(sigma->0) =    -2113.89967929
```

It started from PET-MAD's structure, slightly shaken. In 21 steps F fell by 0.13 eV, E0 ended at −2113.8997 eV, and the largest force ended at 0.190 eV/Å.

Its atoms are N 1 to 54, As 55 to 68, Se 69 to 93, Sb 94 to 105 and Ta 106 to 120. These are the relaxed atoms nearest to the defect, and any others that moved far.

| Atom | From the defect (Å) | Offset x, y, z (Å) | Moved (Å) |
|---|---|---|---|
| Se69 (the defect's) | 0.00 | 0.00 0.00 0.00 | 0.21 |
| As64 | 2.52 | −1.85 −1.36 −1.03 | 0.20 |
| As55 | 2.52 | 1.86 −1.36 −1.02 | 0.20 |
| Sb94 | 2.74 | 0.01 −0.98 2.55 | 0.09 |
| As65 | 3.55 | −3.55 0.12 0.02 | 0.10 |
| As60 | 3.56 | 3.56 0.12 0.01 | 0.09 |
| As67 | 3.60 | −1.77 −0.08 −3.13 | 0.06 |
| As57 | 3.60 | 1.78 −0.08 −3.12 | 0.05 |
| Se91 | 3.78 | −1.78 2.25 −2.46 | 0.02 |
| Se75 | 3.79 | 1.78 2.26 −2.46 | 0.02 |
| Se87 | 3.82 | −1.79 0.63 3.31 | 0.11 |
| Se71 | 3.82 | 1.79 0.69 3.30 | 0.06 |
| Se74 | 4.36 | 0.00 −2.85 −3.31 | 0.02 |
| Sb97 | 4.39 | 2.01 3.83 0.77 | 0.23 |

E_defect − E_perfect = −2113.8997 − (−2114.3358) = 0.436 eV.

With the second sampling of k the same atoms gave this.

```
   1 F= -.21139169E+04 E0= -.21138819E+04  d E =-.699963E-01
```

There the difference is −2113.8819 − (−2114.2715) = 0.390 eV, which is the one used, as that mesh is denser. The error bar is √(0.046² + 0.014²), which is rounded to 0.05 eV.

Against the pure elements, E_f = 0.390 + (−14.596) − (−14.159) = −0.05 ± 0.05 eV. It becomes −0.05 + (0.15) − (−0.07) = 0.18 eV when fixed by the rival phases.

#### The Se-on-N antisite, on site N7

##### Charge 0

VASP printed this energy after each step of the relaxation, in eV, and then these last iterations.

```
   1 F= -.21175498E+04 E0= -.21175298E+04  d E =-.400422E-01
   1 F= -.21176408E+04 E0= -.21176243E+04  d E =-.211764E+04
   2 F= -.21182017E+04 E0= -.21181875E+04  d E =-.211820E+04
   3 F= -.21179766E+04 E0= -.21179564E+04  d E =-.211798E+04
   4 F= -.21183747E+04 E0= -.21183570E+04  d E =-.211837E+04
   5 F= -.21184367E+04 E0= -.21184170E+04  d E =-.211844E+04
   6 F= -.21184495E+04 E0= -.21184285E+04  d E =-.211845E+04
   7 F= -.21184823E+04 E0= -.21184604E+04  d E =-.211848E+04
   8 F= -.21184651E+04 E0= -.21184440E+04  d E =-.211847E+04
   9 F= -.21184923E+04 E0= -.21184714E+04  d E =-.211849E+04
  10 F= -.21184758E+04 E0= -.21184541E+04  d E =-.211848E+04
  11 F= -.21185129E+04 E0= -.21184912E+04  d E =-.211851E+04
  12 F= -.21184911E+04 E0= -.21184706E+04  d E =-.211849E+04
  13 F= -.21185218E+04 E0= -.21185003E+04  d E =-.211852E+04
  14 F= -.21185277E+04 E0= -.21185066E+04  d E =-.211853E+04
  15 F= -.21185299E+04 E0= -.21185090E+04  d E =-.211853E+04
  16 F= -.21185348E+04 E0= -.21185139E+04  d E =-.211853E+04
  17 F= -.21185345E+04 E0= -.21185136E+04  d E =-.211853E+04
  18 F= -.21185383E+04 E0= -.21185175E+04  d E =-.211854E+04
  19 F= -.21185347E+04 E0= -.21185138E+04  d E =-.211853E+04
  20 F= -.21185397E+04 E0= -.21185188E+04  d E =-.211854E+04
  21 F= -.21185367E+04 E0= -.21185159E+04  d E =-.211854E+04
  22 F= -.21185419E+04 E0= -.21185210E+04  d E =-.211854E+04
  23 F= -.21185402E+04 E0= -.21185194E+04  d E =-.211854E+04
  24 F= -.21185430E+04 E0= -.21185223E+04  d E =-.211854E+04
   1 F= -.21185423E+04 E0= -.21185215E+04  d E =-.416126E-01

       N       E                     dE             d eps       ncg     rms          rms(c)
...
DAV:   2    -0.211858507586E+04    0.17599E+00   -0.79140E-01  3915   0.173E+00    0.117E+00
DAV:   3    -0.211855344308E+04    0.31633E-01   -0.34407E-01  4125   0.844E-01    0.703E-01
DAV:   4    -0.211854258273E+04    0.10860E-01   -0.13697E-01  3855   0.509E-01    0.401E-01
DAV:   5    -0.211854257773E+04    0.50079E-05   -0.24588E-02  3825   0.227E-01    0.245E-01
DAV:   6    -0.211854247994E+04    0.97781E-04   -0.48276E-03  3945   0.101E-01    0.148E-01
DAV:   7    -0.211854233708E+04    0.14286E-03   -0.87183E-04  3135   0.532E-02
   1 F= -.21185423E+04 E0= -.21185215E+04  d E =-.416126E-01

  free  energy   TOTEN  =     -2118.54233708 eV
  energy  without entropy=    -2118.50072449  energy(sigma->0) =    -2118.52153079
```

It started from PET-MAD's structure, slightly shaken. In 26 steps F fell by 0.99 eV, E0 ended at −2118.5215 eV, and the largest force ended at 0.044 eV/Å.

Its atoms are N 1 to 53, As 54 to 68, Se 69 to 93, Sb 94 to 105 and Ta 106 to 120. These are the relaxed atoms nearest to the defect, and any others that moved far.

| Atom | From the defect (Å) | Offset x, y, z (Å) | Moved (Å) |
|---|---|---|---|
| Se69 (the defect's) | 0.00 | 0.00 0.00 0.00 | 1.11 |
| Ta108 | 2.55 | 0.00 −2.55 −0.06 | 0.57 |
| Ta112 | 2.64 | 1.83 −0.18 1.90 | 0.13 |
| Ta107 | 2.65 | −1.83 −0.18 1.91 | 0.12 |
| Se76 | 2.89 | −1.87 2.11 0.65 | 0.13 |
| N8 | 2.90 | −1.64 −2.11 1.13 | 0.22 |
| N26 | 2.90 | 1.64 −2.12 1.12 | 0.21 |
| Se84 | 2.90 | 1.88 2.12 0.63 | 0.14 |
| Se70 | 3.29 | −1.89 −1.89 −1.92 | 0.28 |
| Se78 | 3.30 | 1.89 −1.90 −1.92 | 0.29 |
| N2 | 3.48 | −0.13 1.50 −3.13 | 0.75 |
| Se82 | 3.54 | 0.01 1.28 3.30 | 0.22 |
| N24 | 3.71 | 3.56 −0.35 0.98 | 0.10 |
| N42 | 3.71 | −3.56 −0.35 0.99 | 0.09 |
| N16 | 5.03 | −3.27 1.65 −3.45 | 0.42 |
| Sb100 | 6.45 | 0.00 −0.59 6.43 | 0.30 |

E_defect − E_perfect = −2118.5215 − (−2114.3358) = −4.186 eV.

With the second sampling of k the same atoms gave this.

```
   1 F= -.21184808E+04 E0= -.21184440E+04  d E =-.736802E-01
```

There the difference is −2118.4440 − (−2114.2715) = −4.172 eV, which is the one used, as that mesh is denser. The error bar is √(0.013² + 0.002²), which is rounded to 0.02 eV.

Against the pure elements, E_f = −4.172 − (−14.159) + (−8.919) = 1.07 ± 0.02 eV. It becomes 1.07 − (−0.07) + (0.15) = 1.29 eV when fixed by the rival phases.

#### The N vacancy, on site N9

##### Charge 0

VASP printed this energy after each step of the relaxation, in eV, and then these last iterations.

```
   1 F= -.21033361E+04 E0= -.21032828E+04  d E =-.106549E+00
   1 F= -.21026017E+04 E0= -.21025634E+04  d E =-.210260E+04
   2 F= -.21036905E+04 E0= -.21036492E+04  d E =-.210369E+04
   3 F= -.21031980E+04 E0= -.21031569E+04  d E =-.210320E+04
   4 F= -.21038133E+04 E0= -.21037733E+04  d E =-.210381E+04
   5 F= -.21038414E+04 E0= -.21037994E+04  d E =-.210384E+04
   6 F= -.21039444E+04 E0= -.21039050E+04  d E =-.210394E+04
   7 F= -.21040855E+04 E0= -.21040748E+04  d E =-.210409E+04
   8 F= -.21040215E+04 E0= -.21040139E+04  d E =-.210402E+04
   9 F= -.21042006E+04 E0= -.21041885E+04  d E =-.210420E+04
  10 F= -.21041726E+04 E0= -.21041585E+04  d E =-.210417E+04
  11 F= -.21042474E+04 E0= -.21042340E+04  d E =-.210425E+04
  12 F= -.21042354E+04 E0= -.21042221E+04  d E =-.210424E+04
  13 F= -.21042652E+04 E0= -.21042501E+04  d E =-.210427E+04
  14 F= -.21042416E+04 E0= -.21042244E+04  d E =-.210424E+04
  15 F= -.21042754E+04 E0= -.21042596E+04  d E =-.210428E+04
  16 F= -.21042793E+04 E0= -.21042622E+04  d E =-.210428E+04
  17 F= -.21042801E+04 E0= -.21042620E+04  d E =-.210428E+04
  18 F= -.21042832E+04 E0= -.21042647E+04  d E =-.210428E+04
  19 F= -.21042815E+04 E0= -.21042625E+04  d E =-.210428E+04
  20 F= -.21042851E+04 E0= -.21042665E+04  d E =-.210429E+04
  21 F= -.21042811E+04 E0= -.21042615E+04  d E =-.210428E+04
  22 F= -.21042862E+04 E0= -.21042666E+04  d E =-.210429E+04
  23 F= -.21042804E+04 E0= -.21042614E+04  d E =-.210428E+04
  24 F= -.21042875E+04 E0= -.21042679E+04  d E =-.210429E+04
  25 F= -.21042843E+04 E0= -.21042646E+04  d E =-.210428E+04
   1 F= -.21042881E+04 E0= -.21042686E+04  d E =-.390423E-01

       N       E                     dE             d eps       ncg     rms          rms(c)
...
DAV:   2    -0.210434762678E+04    0.13041E+00   -0.12387E+00  3795   0.173E+00    0.110E+00
DAV:   3    -0.210429193693E+04    0.55690E-01   -0.26950E-01  3915   0.970E-01    0.598E-01
DAV:   4    -0.210428851604E+04    0.34209E-02   -0.93543E-02  3630   0.407E-01    0.303E-01
DAV:   5    -0.210428842157E+04    0.94470E-04   -0.12396E-02  3960   0.176E-01    0.204E-01
DAV:   6    -0.210428824292E+04    0.17864E-03   -0.32520E-03  3555   0.939E-02    0.112E-01
DAV:   7    -0.210428811429E+04    0.12864E-03   -0.11442E-03  3045   0.605E-02
   1 F= -.21042881E+04 E0= -.21042686E+04  d E =-.390423E-01

  free  energy   TOTEN  =     -2104.28811429 eV
  energy  without entropy=    -2104.24907194  energy(sigma->0) =    -2104.26859311
```

It started from PET-MAD's structure, slightly shaken. In 27 steps F fell by 0.95 eV, E0 ended at −2104.2686 eV, and the largest force ended at 0.027 eV/Å.

Its atoms are N 1 to 53, As 54 to 68, Se 69 to 92, Sb 93 to 104 and Ta 105 to 119. These are the relaxed atoms nearest to the defect, and any others that moved far.

| Atom | From the defect (Å) | Offset x, y, z (Å) | Moved (Å) |
|---|---|---|---|
| Ta107 | 2.04 | 1.74 −0.04 −1.07 | 0.09 |
| Ta117 | 2.05 | −1.74 −0.05 −1.08 | 0.10 |
| Ta106 | 2.16 | 0.00 2.01 0.79 | 0.08 |
| Ta108 | 2.21 | −0.01 −1.89 1.15 | 0.07 |
| N42 | 2.35 | −1.67 1.64 −0.14 | 0.20 |
| N7 | 2.35 | 1.67 1.65 −0.14 | 0.20 |
| N4 | 2.37 | 1.70 −1.64 0.17 | 0.11 |
| N39 | 2.38 | −1.72 −1.64 0.16 | 0.10 |
| Se71 | 2.74 | −0.03 0.25 2.73 | 0.15 |
| Se69 | 3.01 | 0.01 0.47 −2.98 | 0.10 |
| N26 | 3.55 | 3.55 −0.01 −0.02 | 0.02 |
| N44 | 3.56 | −3.56 −0.02 −0.06 | 0.06 |
| Sb94 | 3.75 | −0.01 −2.30 −2.97 | 0.06 |
| N17 | 3.76 | −0.01 −3.74 0.41 | 0.04 |

E_defect − E_perfect = −2104.2686 − (−2114.3358) = 10.067 eV.

With the second sampling of k the same atoms gave this.

```
   1 F= -.21041793E+04 E0= -.21041300E+04  d E =-.985612E-01
```

There the difference is −2104.1300 − (−2114.2715) = 10.142 eV, which is the one used, as that mesh is denser. The error bar is √(0.074² + 0.001²), which is rounded to 0.08 eV.

Against the pure elements, E_f = 10.142 + (−8.919) = 1.22 ± 0.08 eV. It becomes 1.22 + (0.15) = 1.38 eV when fixed by the rival phases.

#### The N interstitial, from void 7

##### Charge 0

VASP printed this energy after each step of the relaxation, in eV, and then these last iterations.

```
   1 F= -.21221039E+04 E0= -.21220788E+04  d E =-.501380E-01
   1 F= -.21228554E+04 E0= -.21228391E+04  d E =-.212286E+04
   2 F= -.21231677E+04 E0= -.21231502E+04  d E =-.212317E+04
   3 F= -.21233684E+04 E0= -.21233555E+04  d E =-.212337E+04
   4 F= -.21234169E+04 E0= -.21234088E+04  d E =-.212342E+04
   5 F= -.21234646E+04 E0= -.21234553E+04  d E =-.212346E+04
   6 F= -.21233575E+04 E0= -.21233407E+04  d E =-.212336E+04
   7 F= -.21235896E+04 E0= -.21235783E+04  d E =-.212359E+04
   8 F= -.21235789E+04 E0= -.21235627E+04  d E =-.212358E+04
   9 F= -.21236280E+04 E0= -.21236126E+04  d E =-.212363E+04
  10 F= -.21235619E+04 E0= -.21235452E+04  d E =-.212356E+04
  11 F= -.21236580E+04 E0= -.21236421E+04  d E =-.212366E+04
  12 F= -.21236443E+04 E0= -.21236254E+04  d E =-.212364E+04
  13 F= -.21236660E+04 E0= -.21236464E+04  d E =-.212367E+04
  14 F= -.21236408E+04 E0= -.21236227E+04  d E =-.212364E+04
  15 F= -.21236752E+04 E0= -.21236561E+04  d E =-.212368E+04
  16 F= -.21236730E+04 E0= -.21236534E+04  d E =-.212367E+04
  17 F= -.21236806E+04 E0= -.21236604E+04  d E =-.212368E+04
  18 F= -.21236804E+04 E0= -.21236602E+04  d E =-.212368E+04
  19 F= -.21236876E+04 E0= -.21236672E+04  d E =-.212369E+04
  20 F= -.21236816E+04 E0= -.21236608E+04  d E =-.212368E+04
  21 F= -.21236913E+04 E0= -.21236702E+04  d E =-.212369E+04
  22 F= -.21236856E+04 E0= -.21236645E+04  d E =-.212369E+04
  23 F= -.21236988E+04 E0= -.21236777E+04  d E =-.212370E+04
  24 F= -.21236925E+04 E0= -.21236710E+04  d E =-.212369E+04
  25 F= -.21237022E+04 E0= -.21236807E+04  d E =-.212370E+04
  26 F= -.21236967E+04 E0= -.21236756E+04  d E =-.212370E+04
  27 F= -.21237038E+04 E0= -.21236824E+04  d E =-.212370E+04
  28 F= -.21237018E+04 E0= -.21236802E+04  d E =-.212370E+04
  29 F= -.21237047E+04 E0= -.21236832E+04  d E =-.212370E+04
   1 F= -.21237033E+04 E0= -.21236817E+04  d E =-.431369E-01

       N       E                     dE             d eps       ncg     rms          rms(c)
...
DAV:   2    -0.212374943354E+04    0.18093E+00   -0.59885E-01  3765   0.171E+00    0.139E+00
DAV:   3    -0.212371922739E+04    0.30206E-01   -0.24125E-01  4155   0.914E-01    0.869E-01
DAV:   4    -0.212370378938E+04    0.15438E-01   -0.83586E-02  3975   0.571E-01    0.461E-01
DAV:   5    -0.212370346092E+04    0.32846E-03   -0.27953E-02  3945   0.272E-01    0.261E-01
DAV:   6    -0.212370348972E+04   -0.28794E-04   -0.77160E-03  3885   0.123E-01    0.149E-01
DAV:   7    -0.212370325225E+04    0.23746E-03   -0.88689E-04  3195   0.527E-02
   1 F= -.21237033E+04 E0= -.21236817E+04  d E =-.431369E-01

  free  energy   TOTEN  =     -2123.70325225 eV
  energy  without entropy=    -2123.66011536  energy(sigma->0) =    -2123.68168381
```

It started from PET-MAD's structure, slightly shaken. In 31 steps F fell by 1.60 eV, E0 ended at −2123.6817 eV, and the largest force ended at 0.064 eV/Å.

Its atoms are N 1 to 55, As 56 to 70, Se 71 to 94, Sb 95 to 106 and Ta 107 to 121. These are the relaxed atoms nearest to the defect, and any others that moved far.

| Atom | From the defect (Å) | Offset x, y, z (Å) | Moved (Å) |
|---|---|---|---|
| N55 (the defect's) | 0.00 | 0.00 0.00 0.00 |  |
| Ta111 | 2.07 | 0.00 −1.42 1.51 | 0.20 |
| Sb100 | 2.17 | 1.91 −0.11 −1.04 | 0.29 |
| Sb96 | 2.18 | −1.91 −0.11 −1.04 | 0.27 |
| Ta109 | 2.24 | 0.00 1.92 1.15 | 0.20 |
| N4 | 2.57 | 0.00 0.37 2.55 | 0.22 |
| Se71 | 3.25 | −1.84 2.55 −0.83 | 0.07 |
| Se79 | 3.25 | 1.83 2.55 −0.83 | 0.09 |
| Se82 | 3.35 | 1.74 −2.86 0.02 | 0.11 |
| Se74 | 3.35 | −1.74 −2.86 0.03 | 0.13 |
| N27 | 3.45 | 1.76 2.05 2.15 | 0.07 |
| N9 | 3.45 | −1.77 2.05 2.15 | 0.08 |
| N36 | 3.51 | 1.81 −1.56 2.58 | 0.07 |
| N18 | 3.51 | −1.81 −1.56 2.58 | 0.04 |

E_defect − E_perfect = −2123.6817 − (−2114.3358) = −9.346 eV.

With the second sampling of k the same atoms gave this.

```
   1 F= -.21236589E+04 E0= -.21236282E+04  d E =-.613573E-01
```

There the difference is −2123.6282 − (−2114.2715) = −9.357 eV, which is the one used, as that mesh is denser. The error bar is √(0.011² + 0.004²), which is rounded to 0.01 eV.

Against the pure elements, E_f = −9.357 − (−8.919) = −0.44 ± 0.01 eV. It becomes −0.44 − (0.15) = −0.59 eV when fixed by the rival phases.

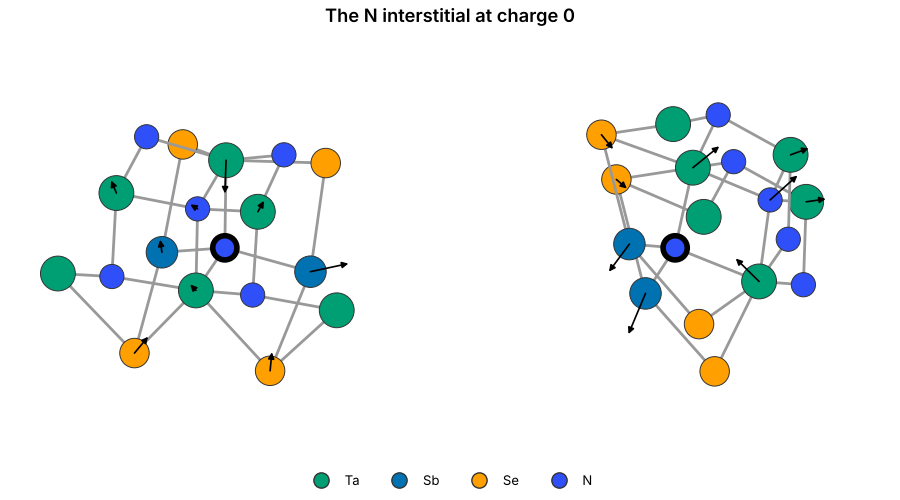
The relaxed atoms within 4.2 Å of the N interstitial at charge 0, in two views. The defect's own atom has a thick black ring. An arrow starts at an atom's new place and shows the move that brought it there, 4 times enlarged, where that is over 0.1 Å.

##### Charge 0, another start, from void 1

VASP printed this energy after each step of the relaxation, in eV, and then these last iterations.

```
   1 F= -.21210896E+04 E0= -.21210544E+04  d E =-.704542E-01
   1 F= -.21208064E+04 E0= -.21207872E+04  d E =-.212081E+04
   2 F= -.21211501E+04 E0= -.21211269E+04  d E =-.212115E+04
   3 F= -.21211389E+04 E0= -.21211182E+04  d E =-.212114E+04
   4 F= -.21211922E+04 E0= -.21211680E+04  d E =-.212119E+04
   5 F= -.21211622E+04 E0= -.21211372E+04  d E =-.212116E+04
   6 F= -.21212107E+04 E0= -.21211869E+04  d E =-.212121E+04
   7 F= -.21212168E+04 E0= -.21211939E+04  d E =-.212122E+04
   8 F= -.21212156E+04 E0= -.21211920E+04  d E =-.212122E+04
   9 F= -.21212195E+04 E0= -.21211962E+04  d E =-.212122E+04
  10 F= -.21212177E+04 E0= -.21211943E+04  d E =-.212122E+04
  11 F= -.21212210E+04 E0= -.21211973E+04  d E =-.212122E+04
  12 F= -.21212173E+04 E0= -.21211937E+04  d E =-.212122E+04
  13 F= -.21212217E+04 E0= -.21211980E+04  d E =-.212122E+04
  14 F= -.21212170E+04 E0= -.21211937E+04  d E =-.212122E+04
   1 F= -.21212171E+04 E0= -.21211937E+04  d E =-.467511E-01

       N       E                     dE             d eps       ncg     rms          rms(c)
DAV:   1    -0.212121709400E+04   -0.21212E+04   -0.19192E-04  2355   0.308E-02    0.215E-02
DAV:   2    -0.212121706564E+04    0.28358E-04   -0.13493E-04  2280   0.292E-02    0.982E-03
DAV:   3    -0.212121706210E+04    0.35348E-05   -0.22338E-05  1860   0.939E-03    0.659E-03
DAV:   4    -0.212121706280E+04   -0.69455E-06   -0.78984E-06  1860   0.426E-03
   1 F= -.21212171E+04 E0= -.21211937E+04  d E =-.467511E-01

  free  energy   TOTEN  =     -2121.21706280 eV
  energy  without entropy=    -2121.17031169  energy(sigma->0) =    -2121.19368724
```

It started from PET-OMat's structure, slightly shaken. In 16 steps F fell by 0.13 eV, E0 ended at −2121.1937 eV, and the largest force ended at 0.172 eV/Å.

Its atoms are N 1 to 55, As 56 to 70, Se 71 to 94, Sb 95 to 106 and Ta 107 to 121. These are the relaxed atoms nearest to the defect, and any others that moved far.

| Atom | From the defect (Å) | Offset x, y, z (Å) | Moved (Å) |
|---|---|---|---|
| N55 (the defect's) | 0.00 | 0.00 0.00 0.00 |  |
| Sb98 | 1.98 | 1.82 0.77 0.17 | 0.11 |
| Sb106 | 1.98 | −1.82 0.77 0.16 | 0.09 |
| As57 | 2.94 | 0.00 −2.85 −0.70 | 0.09 |
| As65 | 3.63 | 1.76 1.70 2.68 | 0.13 |
| As60 | 3.63 | −1.78 1.70 2.67 | 0.12 |
| Se76 | 3.72 | 1.79 −0.84 −3.14 | 0.01 |
| Se92 | 3.72 | −1.79 −0.84 −3.15 | 0.01 |
| Se72 | 3.90 | 1.79 −2.28 2.61 | 0.12 |
| Se88 | 3.90 | −1.80 −2.28 2.61 | 0.13 |
| Se73 | 3.99 | 0.00 2.27 −3.28 | 0.01 |
| Sb97 | 4.00 | −1.77 3.37 −1.21 | 0.07 |
| Sb101 | 4.01 | 1.77 3.39 −1.19 | 0.09 |
| Sb95 | 4.29 | −0.01 −3.90 1.77 | 0.14 |

E_defect − E_perfect = −2121.1937 − (−2114.3358) = −6.858 eV.

With the second sampling of k the same atoms gave this.

```
   1 F= -.21211824E+04 E0= -.21211472E+04  d E =-.703161E-01
```

There the difference is −2121.1472 − (−2114.2715) = −6.876 eV, which is the one used, as that mesh is denser. The error bar is √(0.018² + 0.011²), which is rounded to 0.02 eV.

Against the pure elements, E_f = −6.876 − (−8.919) = 2.04 ± 0.02 eV. It becomes 2.04 − (0.15) = 1.89 eV when fixed by the rival phases. The first start shown for this charge has a formation energy lower by 2.481 eV, and that one counts.

#### The N-on-Se antisite, on site Se7

##### Charge 0

VASP printed this energy after each step of the relaxation, in eV, and then these last iterations.

```
   1 F= -.21079552E+04 E0= -.21079327E+04  d E =-.449878E-01
   1 F= -.21075642E+04 E0= -.21075613E+04  d E =-.210756E+04
   2 F= -.21081705E+04 E0= -.21081559E+04  d E =-.210817E+04
   3 F= -.21079339E+04 E0= -.21079291E+04  d E =-.210793E+04
   4 F= -.21082252E+04 E0= -.21082145E+04  d E =-.210823E+04
   5 F= -.21081749E+04 E0= -.21081658E+04  d E =-.210817E+04
   6 F= -.21082442E+04 E0= -.21082350E+04  d E =-.210824E+04
   7 F= -.21082317E+04 E0= -.21082212E+04  d E =-.210823E+04
   8 F= -.21082469E+04 E0= -.21082356E+04  d E =-.210825E+04
   9 F= -.21082238E+04 E0= -.21082141E+04  d E =-.210822E+04
  10 F= -.21082514E+04 E0= -.21082412E+04  d E =-.210825E+04
  11 F= -.21082471E+04 E0= -.21082359E+04  d E =-.210825E+04
  12 F= -.21082533E+04 E0= -.21082422E+04  d E =-.210825E+04
  13 F= -.21082480E+04 E0= -.21082369E+04  d E =-.210825E+04
  14 F= -.21082557E+04 E0= -.21082440E+04  d E =-.210826E+04
  15 F= -.21082487E+04 E0= -.21082369E+04  d E =-.210825E+04
  16 F= -.21082598E+04 E0= -.21082483E+04  d E =-.210826E+04
  17 F= -.21082532E+04 E0= -.21082404E+04  d E =-.210825E+04
  18 F= -.21082626E+04 E0= -.21082502E+04  d E =-.210826E+04
  19 F= -.21082478E+04 E0= -.21082365E+04  d E =-.210825E+04
  20 F= -.21082658E+04 E0= -.21082533E+04  d E =-.210827E+04
  21 F= -.21082586E+04 E0= -.21082455E+04  d E =-.210826E+04
  22 F= -.21082686E+04 E0= -.21082560E+04  d E =-.210827E+04
  23 F= -.21082665E+04 E0= -.21082534E+04  d E =-.210827E+04
  24 F= -.21082711E+04 E0= -.21082582E+04  d E =-.210827E+04
  25 F= -.21082699E+04 E0= -.21082568E+04  d E =-.210827E+04
  26 F= -.21082738E+04 E0= -.21082605E+04  d E =-.210827E+04
  27 F= -.21082727E+04 E0= -.21082593E+04  d E =-.210827E+04
  28 F= -.21082754E+04 E0= -.21082617E+04  d E =-.210828E+04
   1 F= -.21082748E+04 E0= -.21082609E+04  d E =-.278926E-01

       N       E                     dE             d eps       ncg     rms          rms(c)
...
DAV:   2    -0.210831345397E+04    0.16100E+00   -0.51601E-01  3585   0.143E+00    0.124E+00
DAV:   3    -0.210827603708E+04    0.37417E-01   -0.20977E-01  3810   0.711E-01    0.582E-01
DAV:   4    -0.210827544727E+04    0.58980E-03   -0.53914E-02  3975   0.376E-01    0.353E-01
DAV:   5    -0.210827492334E+04    0.52393E-03   -0.10210E-02  4110   0.173E-01    0.197E-01
DAV:   6    -0.210827491679E+04    0.65525E-05   -0.27059E-03  4065   0.851E-02    0.119E-01
DAV:   7    -0.210827483389E+04    0.82899E-04   -0.65384E-04  2670   0.440E-02
   1 F= -.21082748E+04 E0= -.21082609E+04  d E =-.278926E-01

  free  energy   TOTEN  =     -2108.27483389 eV
  energy  without entropy=    -2108.24694126  energy(sigma->0) =    -2108.26088757
```

It started from PET-MAD's structure, slightly shaken. In 30 steps F fell by 0.32 eV, E0 ended at −2108.2609 eV, and the largest force ended at 0.050 eV/Å.

Its atoms are N 1 to 55, As 56 to 70, Se 71 to 93, Sb 94 to 105 and Ta 106 to 120. These are the relaxed atoms nearest to the defect, and any others that moved far.

| Atom | From the defect (Å) | Offset x, y, z (Å) | Moved (Å) |
|---|---|---|---|
| N19 (the defect's) | 0.00 | 0.00 0.00 0.00 | 0.66 |
| Ta107 | 1.93 | −0.02 −1.83 0.61 | 0.58 |
| Ta106 | 2.06 | −1.54 1.26 0.52 | 0.26 |
| Ta111 | 2.15 | 1.63 1.30 0.51 | 0.15 |
| N44 | 3.04 | −1.78 −2.45 −0.17 | 0.12 |
| N7 | 3.04 | 1.73 −2.49 −0.15 | 0.09 |
| Se82 | 3.06 | 1.83 −0.80 2.32 | 0.10 |
| Se75 | 3.09 | −1.83 −0.82 2.34 | 0.10 |
| As59 | 3.27 | 0.01 2.02 2.57 | 0.13 |
| Se81 | 3.29 | 1.71 1.91 −2.06 | 0.15 |
| Se74 | 3.32 | −1.73 1.92 −2.08 | 0.13 |
| Se84 | 3.57 | 3.51 −0.22 −0.58 | 0.06 |
| Se92 | 3.58 | −3.55 −0.13 −0.49 | 0.16 |
| Ta110 | 3.64 | 0.00 3.55 −0.81 | 0.05 |
| Sb104 | 8.01 | 5.32 −2.82 5.27 | 0.36 |

E_defect − E_perfect = −2108.2609 − (−2114.3358) = 6.075 eV.

With the second sampling of k the same atoms gave this.

```
   1 F= -.21082296E+04 E0= -.21081942E+04  d E =-.708154E-01
```

There the difference is −2108.1942 − (−2114.2715) = 6.077 eV, which is the one used, as that mesh is denser. The error bar is √(0.003² + 0.002²), which is rounded to 0.01 eV.

Against the pure elements, E_f = 6.077 + (−14.159) − (−8.919) = 0.84 ± 0.01 eV. It becomes 0.84 + (−0.07) − (0.15) = 0.61 eV when fixed by the rival phases.

### All the formation energies

| Defect | fixed by the rival phases (eV) | Error bar (eV) |
|---|---|---|
| Ta vacancy | −0.21 | 0.16 |
| Ta interstitial | 3.85 | 0.08 |
| Ta-on-Sb antisite | 3.24 | 0.03 |
| Ta-on-As antisite | 3.24 | 0.13 |
| Sb vacancy | 0.04 | 0.06 |
| Sb interstitial | 1.16 | 0.04 |
| Sb-on-Ta antisite | 0.40 | 0.04 |
| Sb-on-As antisite | 0.40 | 0.05 |
| Sb-on-Se antisite | 0.91 | 0.04 |
| As vacancy | 0.57 | 0.04 |
| As interstitial | 0.83 | 0.06 |
| As-on-Ta antisite | 0.11 | 0.12 |
| As-on-Sb antisite | −0.28 | 0.05 |
| As-on-Se antisite | 0.27 | 0.02 |
| Se vacancy | 0.59 | 0.06 |
| Se interstitial | 0.18 | 0.15 |
| Se-on-Sb antisite | −1.06 | 0.05 |
| Se-on-As antisite | 0.18 | 0.05 |
| Se-on-N antisite | 1.29 | 0.02 |
| N vacancy | 1.38 | 0.08 |
| N interstitial | −0.59 | 0.01 |
| N-on-Se antisite | 0.61 | 0.01 |

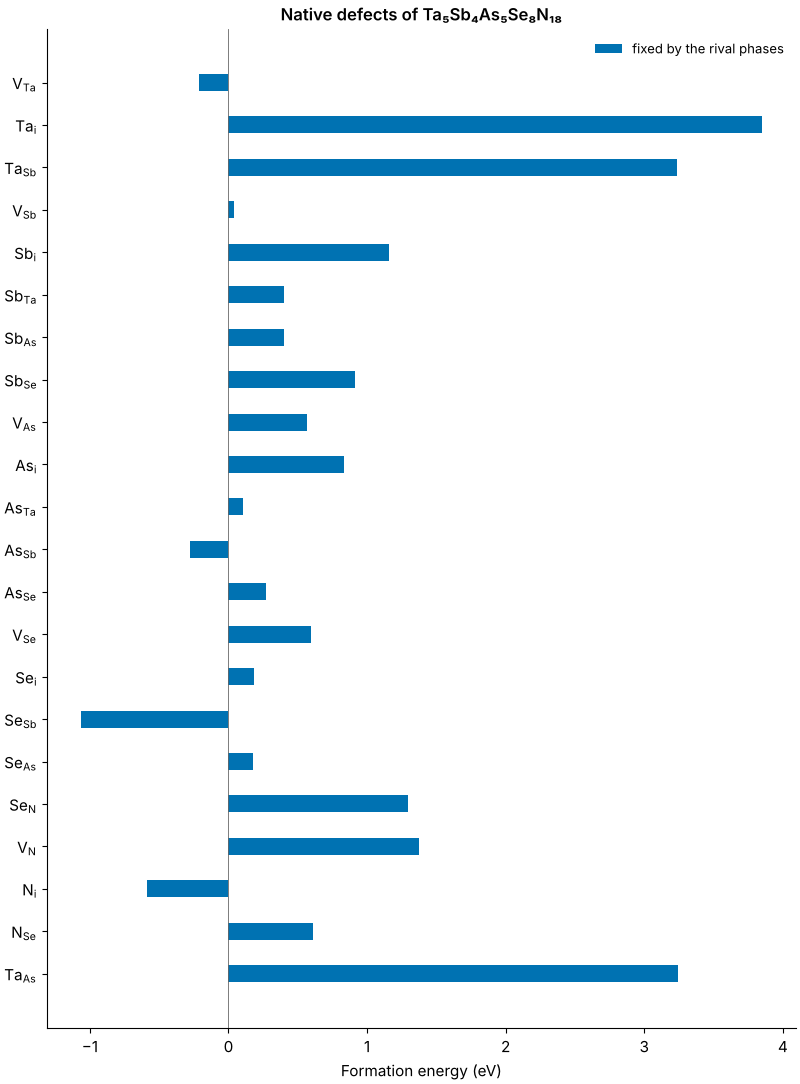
Each defect's formation energy at the chemical potentials that the neighbouring phases fix. V is a vacancy. A subscript i marks an interstitial. A pair of elements is an atom of the first on a site of the second.

### Disorder that keeps the composition

A set of defects that keeps the composition has an energy that depends on no chemical potential. Its members are far apart. In its error bar their changes with k add with their signs.

| Set | Defects | Their E_f against the pure elements (eV) | Sum (eV) | For each defect (eV) |
|---|---|---|---|---|
| Sb–Se exchange | Sb-on-Se antisite, Se-on-Sb antisite | (0.75) + (−0.90) | −0.15 ± 0.10 | −0.08 |
| Sb–As exchange | Sb-on-As antisite, As-on-Sb antisite | (0.01) + (0.11) | 0.12 ± 0.10 | 0.06 |
| As–Se exchange | As-on-Se antisite, Se-on-As antisite | (0.50) + (−0.05) | 0.45 ± 0.06 | 0.23 |
| Se Frenkel pair | Se vacancy, Se interstitial | (0.67) + (0.11) | 0.78 ± 0.21 | 0.39 |
| N Frenkel pair | N vacancy, N interstitial | (1.22) + (−0.44) | 0.78 ± 0.07 | 0.39 |
| Sb Frenkel pair | Sb vacancy, Sb interstitial | (0.27) + (0.92) | 1.19 ± 0.10 | 0.60 |
| As Frenkel pair | As vacancy, As interstitial | (0.42) + (0.99) | 1.40 ± 0.04 | 0.70 |
| Schottky set | 5 × As vacancy, 18 × N vacancy, 4 × Sb vacancy, 8 × Se vacancy, 5 × Ta vacancy | 5 × (0.42) + 18 × (1.22) + 4 × (0.27) + 8 × (0.67) + 5 × (2.93), with 40 atoms returned to the crystal at −0.343 each | 31.45 ± 1.52 | 0.79 |
| Se–N exchange | Se-on-N antisite, N-on-Se antisite | (1.07) + (0.84) | 1.90 ± 0.02 | 0.95 |
| Ta–As exchange | Ta-on-As antisite, As-on-Ta antisite | (−0.06) + (3.41) | 3.35 ± 0.02 | 1.67 |
| Ta Frenkel pair | Ta vacancy, Ta interstitial | (2.93) + (0.70) | 3.64 ± 0.22 | 1.82 |
| Ta–Sb exchange | Ta-on-Sb antisite, Sb-on-Ta antisite | (0.33) + (3.31) | 3.64 ± 0.02 | 1.82 |

### Limits

The supercell has 120 atoms, and no larger one was tried. Each kind was calculated on one site, from one start, except for the few that were started again, where the lowest formation energy counts. Clusters and impurities are left out, so the cheapest defect is only that among defects of single atoms. The crystal has covalent As–As, As–Se and N–N bonds, so a defect of a whole bonded group, which wasn't tried, could be cheaper. Of the 22 states that count, 1 hadn't finished relaxing. In 10 of the others the energy had nearly stopped falling, but a force of over 0.1 eV/Å was left. The error bars cover the k-points, and the unfinished relaxation, and leave out the cell's size, the functional and any lower minimum that no start found.
